# Simulated properties of KV12Ag2Au9O36, polymorph S420 (part 3 of 4)

The nominal charges in KV12Ag2Au9O36 are K +1, V +5, Ag +1, Au +1 and O -2. A structure search gave the polymorphs and their orderings their names. “The learned potential” is the interatomic potential of that search. PET-MAD and PET-OMat are open learned potentials, and are named wherever they're used. Our DFT code, like VASP, is a plane-wave DFT code. These logs supplement a report on the compound, whose other calculations supply the inputs that aren't derived here.

## Molecular dynamics of KV12Ag2Au9O36, polymorph S420

Classical molecular dynamics in a learned interatomic potential, by velocity Verlet with stochastic rescaling of the velocities and of the cell, which sample the constant-temperature, constant-pressure ensemble. It asks whether the structure survives heat, where it melts, and how its atoms move. The nuclei are classical, which overstates the heat capacity and the expansion of light or stiffly bound atoms near room temperature, and understates their motion. The potential has no explicit electrons. The runs last tens of picoseconds in small boxes, so surviving them shows that nothing happens quickly, and says nothing of slow decomposition.

### The box

Relaxed again in the learned potential, the cell has 60 atoms, with a = 8.893, b = 9.470 and c = 13.343 Å, α = 71.6°, β = 89.7° and γ = 62.1°. Its volume is 15.476 Å³ per atom, 1.3% more than in r²SCAN+rVV10. This is the smallest cell with its shortest edges, and all directions below refer to it.

| Atom | Element | x | y | z |
| --- | --- | --- | --- | --- |
| 1 | O | 0.0828 | 0.0826 | 0.1202 |
| 2 | O | 0.1476 | 0.2496 | 0.2263 |
| 3 | O | 0.7058 | 0.4132 | 0.9203 |
| 4 | O | 0.9677 | 0.0687 | 0.3195 |
| 5 | O | 0.3780 | 0.7425 | 0.7634 |
| 6 | O | 0.8066 | 0.3798 | 0.1338 |
| 7 | O | 0.0234 | 0.9391 | 0.6889 |
| 8 | O | 0.7650 | 0.9089 | 0.3960 |
| 9 | O | 0.1775 | 0.5988 | 0.8473 |
| 10 | O | 0.1767 | 0.8768 | 0.8971 |
| 11 | O | 0.6583 | 0.1321 | 0.6168 |
| 12 | O | 0.1164 | 0.5636 | 0.0617 |
| 13 | O | 0.7283 | 0.7738 | 0.7528 |
| 14 | O | 0.8389 | 0.8767 | 0.8866 |
| 15 | O | 0.3321 | 0.1153 | 0.5984 |
| 16 | O | 0.6416 | 0.7140 | 0.9567 |
| 17 | O | 0.0486 | 0.4628 | 0.4527 |
| 18 | O | 0.4739 | 0.0594 | 0.8041 |
| 19 | O | 0.6930 | 0.6244 | 0.3702 |
| 20 | O | 0.4619 | 0.5308 | 0.0335 |
| 21 | O | 0.8591 | 0.2952 | 0.5371 |
| 22 | O | 0.8256 | 0.5815 | 0.5797 |
| 23 | O | 0.3646 | 0.7433 | 0.2602 |
| 24 | O | 0.7901 | 0.2219 | 0.7465 |
| 25 | O | 0.3842 | 0.4537 | 0.4417 |
| 26 | O | 0.4676 | 0.5623 | 0.5847 |
| 27 | O | 0.0074 | 0.7817 | 0.2808 |
| 28 | O | 0.2799 | 0.4006 | 0.6524 |
| 29 | O | 0.7240 | 0.1029 | 0.1058 |
| 30 | O | 0.1193 | 0.7379 | 0.4914 |
| 31 | O | 0.3660 | 0.2740 | 0.0167 |
| 32 | O | 0.1132 | 0.2071 | 0.7323 |
| 33 | O | 0.5290 | 0.9409 | 0.1865 |
| 34 | O | 0.4921 | 0.2298 | 0.2257 |
| 35 | O | 0.0019 | 0.4294 | 0.9534 |
| 36 | O | 0.3928 | 0.9078 | 0.3800 |
| 37 | K | 0.4977 | 0.3637 | 0.8167 |
| 38 | V | 0.0015 | 0.1942 | 0.1987 |
| 39 | V | 0.9645 | 0.8739 | 0.3708 |
| 40 | V | 0.1904 | 0.7958 | 0.8019 |
| 41 | V | 0.8334 | 0.1489 | 0.6505 |
| 42 | V | 0.6721 | 0.8546 | 0.8478 |
| 43 | V | 0.6593 | 0.5055 | 0.0076 |
| 44 | V | 0.8556 | 0.4925 | 0.4881 |
| 45 | V | 0.4957 | 0.8043 | 0.3001 |
| 46 | V | 0.3183 | 0.5361 | 0.5367 |
| 47 | V | 0.3003 | 0.1930 | 0.6954 |
| 48 | V | 0.5271 | 0.1387 | 0.1353 |
| 49 | V | 0.1640 | 0.4687 | 0.9732 |
| 50 | Ag | 0.5755 | 0.7080 | 0.6479 |
| 51 | Ag | 0.9732 | 0.6853 | 0.6638 |
| 52 | Au | 0.3620 | 0.0213 | 0.4840 |
| 53 | Au | 0.7065 | 0.0241 | 0.5048 |
| 54 | Au | 0.0643 | 0.6722 | 0.1716 |
| 55 | Au | 0.0962 | 0.3592 | 0.3376 |
| 56 | Au | 0.4123 | 0.6367 | 0.1477 |
| 57 | Au | 0.4389 | 0.3429 | 0.3334 |
| 58 | Au | 0.7890 | 0.9822 | 0.0000 |
| 59 | Au | 0.0551 | 0.3149 | 0.8443 |
| 60 | Au | 0.1293 | 0.9791 | 0.0088 |

It was repeated 2×2×1 times, which gives 240 atoms and a box 12.5 Å wide at its narrowest. The time step was 2 fs, set by the lightest atom.

### Heating until it flows

Three independent runs began at 100 K and were heated at 20 K/ps at zero pressure, with the cell free to change size and shape. The first run's table has every element. Each row is a mean over 2 ps. An element's order is the projection of its 20 strongest Bragg amplitudes on those of the crystal at rest, Re Σ F(hkl) F₀(hkl)* / Σ |F₀(hkl)|². Vibration lowers it gently, and melting takes it to 0. Its move is the mean squared shift, in Å², of its atoms' mean positions since two rows before. The order counts as lost from where its mean over the atoms stays under 0.25, which sliding layers or turning groups can bring about too. The box flows from where every element's move stays over 1.5 Å².

| T (K) | Enthalpy (meV/atom) | V (Å³/atom) | O order | K order | V order | Ag order | Au order | Mean order | O move | K move | V move | Ag move | Au move |
| --- | --- | --- | --- | --- | --- | --- | --- | --- | --- | --- | --- | --- | --- |
| 120 | 0.0 | 15.518 | 0.97 | 0.99 | 0.99 | 0.98 | 0.99 | 0.98 | 0.00 | 0.00 | 0.00 | 0.00 | 0.00 |
| 160 | 10.7 | 15.580 | 0.96 | 0.99 | 0.98 | 0.97 | 0.98 | 0.97 | 0.00 | 0.00 | 0.00 | 0.00 | 0.00 |
| 200 | 19.2 | 15.586 | 0.95 | 0.99 | 0.98 | 0.97 | 0.98 | 0.96 | 0.00 | 0.00 | 0.00 | 0.00 | 0.00 |
| 240 | 30.9 | 15.602 | 0.93 | 0.99 | 0.98 | 0.97 | 0.97 | 0.95 | 0.00 | 0.00 | 0.00 | 0.00 | 0.00 |
| 280 | 43.5 | 15.693 | 0.92 | 0.99 | 0.96 | 0.97 | 0.97 | 0.94 | 0.00 | 0.00 | 0.00 | 0.01 | 0.00 |
| 320 | 55.2 | 15.742 | 0.92 | 0.99 | 0.97 | 0.96 | 0.97 | 0.94 | 0.00 | 0.00 | 0.00 | 0.02 | 0.01 |
| 360 | 61.5 | 15.712 | 0.90 | 0.99 | 0.96 | 0.94 | 0.97 | 0.92 | 0.00 | 0.00 | 0.00 | 0.02 | 0.00 |
| 400 | 75.2 | 15.688 | 0.89 | 0.98 | 0.95 | 0.89 | 0.96 | 0.91 | 0.00 | 0.01 | 0.00 | 0.06 | 0.01 |
| 440 | 82.7 | 15.756 | 0.88 | 0.98 | 0.95 | 0.92 | 0.96 | 0.91 | 0.01 | 0.01 | 0.00 | 0.03 | 0.01 |
| 480 | 92.1 | 15.805 | 0.85 | 0.98 | 0.93 | 0.90 | 0.95 | 0.89 | 0.01 | 0.01 | 0.00 | 0.08 | 0.01 |
| 520 | 104.4 | 15.783 | 0.85 | 0.97 | 0.94 | 0.88 | 0.94 | 0.89 | 0.01 | 0.01 | 0.00 | 0.06 | 0.01 |
| 560 | 113.8 | 15.807 | 0.85 | 0.98 | 0.94 | 0.86 | 0.95 | 0.88 | 0.01 | 0.01 | 0.00 | 0.13 | 0.01 |
| 600 | 127.4 | 15.823 | 0.82 | 0.98 | 0.91 | 0.88 | 0.94 | 0.86 | 0.01 | 0.01 | 0.01 | 0.08 | 0.00 |
| 640 | 135.8 | 15.870 | 0.84 | 0.98 | 0.93 | 0.89 | 0.94 | 0.87 | 0.01 | 0.01 | 0.00 | 0.08 | 0.01 |
| 680 | 153.5 | 16.028 | 0.77 | 0.97 | 0.89 | 0.86 | 0.92 | 0.82 | 0.02 | 0.01 | 0.02 | 0.07 | 0.01 |
| 720 | 159.1 | 15.889 | 0.77 | 0.97 | 0.89 | 0.85 | 0.91 | 0.82 | 0.01 | 0.01 | 0.01 | 0.05 | 0.01 |
| 760 | 173.5 | 15.953 | 0.77 | 0.96 | 0.89 | 0.82 | 0.90 | 0.82 | 0.02 | 0.02 | 0.01 | 0.10 | 0.01 |
| 800 | 182.1 | 16.129 | 0.75 | 0.96 | 0.88 | 0.86 | 0.90 | 0.80 | 0.02 | 0.01 | 0.01 | 0.04 | 0.02 |
| 840 | 196.5 | 15.926 | 0.75 | 0.96 | 0.88 | 0.87 | 0.87 | 0.80 | 0.02 | 0.02 | 0.01 | 0.05 | 0.07 |
| 880 | 208.9 | 15.949 | 0.74 | 0.95 | 0.88 | 0.84 | 0.86 | 0.79 | 0.04 | 0.01 | 0.03 | 0.07 | 0.07 |
| 920 | 214.1 | 16.066 | 0.75 | 0.95 | 0.88 | 0.89 | 0.88 | 0.81 | 0.03 | 0.01 | 0.02 | 0.07 | 0.04 |
| 960 | 216.6 | 16.172 | 0.79 | 0.96 | 0.91 | 0.84 | 0.89 | 0.84 | 0.03 | 0.00 | 0.02 | 0.07 | 0.07 |
| 1000 | 235.1 | 15.979 | 0.74 | 0.96 | 0.88 | 0.84 | 0.88 | 0.80 | 0.02 | 0.01 | 0.01 | 0.03 | 0.02 |
| 1040 | 250.0 | 16.316 | 0.72 | 0.95 | 0.87 | 0.81 | 0.84 | 0.78 | 0.03 | 0.01 | 0.01 | 0.08 | 0.02 |
| 1080 | 265.8 | 16.193 | 0.69 | 0.94 | 0.85 | 0.79 | 0.82 | 0.75 | 0.02 | 0.02 | 0.01 | 0.11 | 0.03 |
| 1120 | 270.8 | 16.352 | 0.70 | 0.80 | 0.85 | 0.71 | 0.84 | 0.75 | 0.03 | 0.71 | 0.02 | 2.42 | 0.06 |
| 1160 | 287.7 | 16.413 | 0.65 | 0.83 | 0.81 | 0.59 | 0.76 | 0.70 | 0.12 | 0.62 | 0.09 | 12.74 | 0.19 |
| 1200 | 290.7 | 16.296 | 0.61 | 0.92 | 0.79 | 0.60 | 0.72 | 0.67 | 0.08 | 0.46 | 0.04 | 7.20 | 0.18 |
| 1240 | 315.6 | 16.383 | 0.61 | 0.78 | 0.82 | 0.66 | 0.71 | 0.67 | 0.14 | 0.21 | 0.10 | 3.52 | 0.15 |
| 1280 | 346.6 | 16.311 | 0.57 | 0.73 | 0.78 | 0.64 | 0.61 | 0.62 | 0.19 | 1.12 | 0.11 | 1.36 | 0.50 |
| 1320 | 342.2 | 16.104 | 0.55 | 0.72 | 0.75 | 0.54 | 0.56 | 0.59 | 0.13 | 0.19 | 0.08 | 1.41 | 0.76 |
| 1360 | 360.9 | 16.261 | 0.45 | 0.72 | 0.67 | 0.54 | 0.52 | 0.51 | 0.47 | 0.12 | 0.23 | 1.97 | 1.28 |
| 1400 | 386.5 | 16.499 | 0.41 | 0.69 | 0.64 | 0.39 | 0.41 | 0.46 | 0.31 | 0.32 | 0.16 | 1.72 | 1.37 |
| 1440 | 403.3 | 17.046 | 0.30 | 0.62 | 0.52 | 0.22 | 0.38 | 0.36 | 0.67 | 0.78 | 0.27 | 3.27 | 1.70 |
| 1480 | 429.1 | 17.451 | 0.09 | 0.48 | 0.26 | 0.07 | 0.12 | 0.13 | 1.89 | 1.83 | 1.18 | 7.31 | 2.74 |
| 1520 | 455.8 | 18.110 | 0.07 | 0.44 | 0.16 | 0.05 | 0.05 | 0.09 | 2.19 | 1.36 | 1.37 | 4.94 | 4.30 |
| 1560 | 481.3 | 18.809 | 0.03 | 0.23 | 0.11 | 0.04 | 0.03 | 0.05 | 2.98 | 2.45 | 1.69 | 10.10 | 5.66 |
| 1600 | 501.2 | 18.649 | 0.01 | 0.20 | 0.06 | 0.01 | 0.08 | 0.03 | 4.76 | 9.59 | 2.61 | 12.83 | 7.23 |
| 1640 | 496.8 | 18.342 | 0.00 | 0.27 | 0.03 | -0.04 | 0.03 | 0.01 | 4.61 | 17.30 | 3.01 | 27.24 | 7.71 |
| 1680 | 512.0 | 18.506 | -0.01 | 0.08 | 0.02 | 0.01 | 0.02 | 0.00 | 5.27 | 22.64 | 3.47 | 18.63 | 6.04 |
| 1720 | 528.5 | 18.338 | -0.01 | 0.03 | 0.01 | -0.01 | 0.01 | -0.01 | 3.97 | 14.51 | 2.71 | 19.37 | 8.51 |
| 1760 | 539.1 | 18.348 | 0.00 | 0.03 | -0.01 | 0.01 | 0.00 | 0.00 | 3.98 | 6.45 | 2.39 | 20.51 | 7.48 |
| 1800 | 566.0 | 17.939 | 0.00 | -0.01 | 0.02 | -0.04 | 0.01 | 0.00 | 5.15 | 10.40 | 2.86 | 29.99 | 8.52 |
| 1840 | 576.8 | 18.391 | 0.00 | 0.14 | 0.02 | 0.05 | -0.01 | 0.01 | 7.43 | 32.17 | 4.92 | 37.07 | 8.63 |

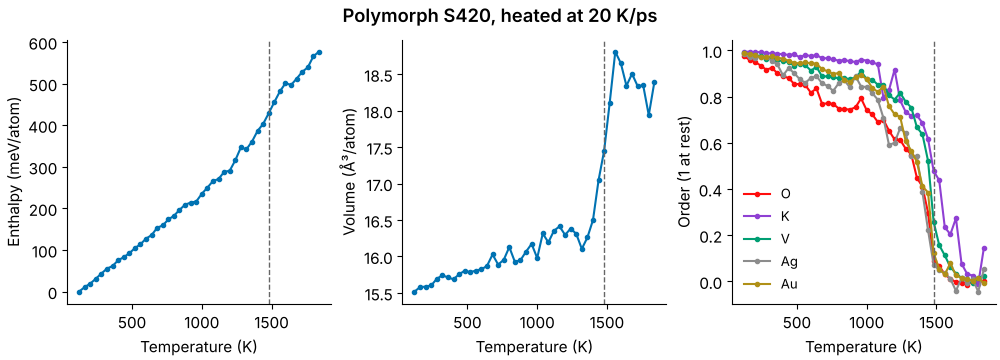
The enthalpy (from the first point), volume and each element's order as polymorph S420 is heated at 20 K/ps in the learned potential. The dashed line, at 1480 K, is where the order's mean over the atoms falls under 0.25 for good.

Heated at 20 K/ps, the crystal lost its order at about 1480 K, and all its atoms flowed from about 1560 K. A perfect crystal with no surface superheats at this rate, so it would melt below where it flowed.

Another run, with the order's mean over the atoms, and the least move among the elements:

| T (K) | Enthalpy (meV/atom) | V (Å³/atom) | Mean order | Move |
| --- | --- | --- | --- | --- |
| 120 | 0.0 | 15.518 | 0.97 | 0.00 |
| 160 | 9.2 | 15.550 | 0.97 | 0.00 |
| 200 | 22.1 | 15.567 | 0.96 | 0.00 |
| 240 | 32.7 | 15.722 | 0.97 | 0.00 |
| 280 | 40.8 | 15.585 | 0.95 | 0.00 |
| 320 | 50.5 | 15.660 | 0.94 | 0.00 |
| 360 | 58.5 | 15.593 | 0.93 | 0.00 |
| 400 | 70.0 | 15.808 | 0.92 | 0.00 |
| 440 | 82.4 | 15.842 | 0.90 | 0.00 |
| 480 | 93.1 | 15.904 | 0.90 | 0.00 |
| 520 | 106.9 | 15.943 | 0.89 | 0.01 |
| 560 | 117.0 | 15.969 | 0.90 | 0.00 |
| 600 | 127.9 | 15.941 | 0.87 | 0.01 |
| 640 | 134.5 | 15.842 | 0.87 | 0.00 |
| 680 | 146.7 | 15.817 | 0.86 | 0.01 |
| 720 | 160.6 | 15.828 | 0.85 | 0.01 |
| 760 | 171.1 | 15.844 | 0.84 | 0.01 |
| 800 | 180.7 | 16.015 | 0.82 | 0.01 |
| 840 | 194.3 | 16.233 | 0.82 | 0.01 |
| 880 | 205.3 | 16.223 | 0.82 | 0.01 |
| 920 | 219.2 | 16.173 | 0.79 | 0.01 |
| 960 | 236.8 | 16.171 | 0.79 | 0.02 |
| 1000 | 241.1 | 16.184 | 0.79 | 0.01 |
| 1040 | 243.1 | 15.957 | 0.76 | 0.02 |
| 1080 | 258.9 | 16.114 | 0.74 | 0.03 |
| 1120 | 268.3 | 16.177 | 0.75 | 0.02 |
| 1160 | 277.1 | 16.235 | 0.75 | 0.02 |
| 1200 | 291.0 | 16.218 | 0.74 | 0.02 |
| 1240 | 311.7 | 16.343 | 0.70 | 0.09 |
| 1280 | 328.6 | 16.515 | 0.71 | 0.10 |
| 1320 | 317.9 | 16.301 | 0.71 | 0.09 |
| 1360 | 338.8 | 16.389 | 0.67 | 0.06 |
| 1400 | 357.9 | 16.454 | 0.53 | 0.26 |
| 1440 | 401.9 | 16.749 | 0.32 | 0.68 |
| 1480 | 425.4 | 16.972 | 0.26 | 0.50 |
| 1520 | 448.6 | 17.802 | 0.19 | 0.79 |
| 1560 | 456.7 | 18.802 | 0.06 | 2.27 |
| 1600 | 476.7 | 17.985 | 0.02 | 2.57 |
| 1640 | 490.0 | 18.438 | 0.02 | 2.51 |
| 1680 | 538.5 | 18.816 | 0.00 | 3.57 |
| 1720 | 547.7 | 19.675 | 0.00 | 4.09 |

Another run, with the order's mean over the atoms, and the least move among the elements:

| T (K) | Enthalpy (meV/atom) | V (Å³/atom) | Mean order | Move |
| --- | --- | --- | --- | --- |
| 120 | 0.0 | 15.513 | 0.98 | 0.00 |
| 160 | 9.2 | 15.531 | 0.97 | 0.00 |
| 200 | 21.5 | 15.580 | 0.96 | 0.00 |
| 240 | 29.7 | 15.632 | 0.95 | 0.00 |
| 280 | 41.1 | 15.621 | 0.94 | 0.00 |
| 320 | 51.3 | 15.727 | 0.92 | 0.00 |
| 360 | 60.8 | 15.718 | 0.93 | 0.00 |
| 400 | 74.3 | 15.668 | 0.92 | 0.00 |
| 440 | 82.3 | 15.835 | 0.91 | 0.00 |
| 480 | 97.8 | 15.800 | 0.88 | 0.01 |
| 520 | 107.4 | 15.815 | 0.89 | 0.00 |
| 560 | 112.5 | 15.854 | 0.89 | 0.00 |
| 600 | 121.4 | 15.886 | 0.89 | 0.00 |
| 640 | 132.8 | 15.896 | 0.86 | 0.00 |
| 680 | 146.7 | 15.993 | 0.83 | 0.01 |
| 720 | 159.5 | 16.031 | 0.84 | 0.00 |
| 760 | 160.0 | 16.095 | 0.82 | 0.01 |
| 800 | 182.6 | 16.175 | 0.80 | 0.01 |
| 840 | 187.4 | 16.205 | 0.81 | 0.02 |
| 880 | 210.2 | 16.182 | 0.77 | 0.01 |
| 920 | 212.6 | 16.372 | 0.79 | 0.04 |
| 960 | 223.8 | 16.208 | 0.78 | 0.02 |
| 1000 | 239.6 | 16.334 | 0.79 | 0.03 |
| 1040 | 241.9 | 16.022 | 0.77 | 0.02 |
| 1080 | 259.2 | 16.280 | 0.75 | 0.02 |
| 1120 | 266.1 | 16.254 | 0.74 | 0.02 |
| 1160 | 278.0 | 16.249 | 0.76 | 0.02 |
| 1200 | 294.8 | 16.296 | 0.73 | 0.02 |
| 1240 | 302.1 | 16.381 | 0.70 | 0.03 |
| 1280 | 308.5 | 16.377 | 0.72 | 0.03 |
| 1320 | 345.9 | 16.831 | 0.63 | 0.08 |
| 1360 | 362.1 | 17.281 | 0.59 | 0.04 |
| 1400 | 366.0 | 17.015 | 0.54 | 0.21 |
| 1440 | 376.9 | 17.048 | 0.50 | 0.23 |
| 1480 | 405.9 | 17.170 | 0.44 | 0.25 |
| 1520 | 434.7 | 17.327 | 0.33 | 0.48 |
| 1560 | 444.4 | 17.638 | 0.18 | 1.18 |
| 1600 | 459.0 | 17.836 | 0.12 | 1.12 |
| 1640 | 500.7 | 18.027 | 0.07 | 1.48 |
| 1680 | 513.1 | 18.359 | 0.08 | 2.02 |
| 1720 | 529.3 | 18.560 | 0.03 | 3.59 |
| 1760 | 529.0 | 18.709 | 0.03 | 4.09 |
| 1800 | 552.7 | 19.238 | 0.01 | 4.59 |
| 1840 | 573.5 | 19.343 | 0.01 | 5.61 |
| 1880 | 578.7 | 19.487 | 0.01 | 4.43 |

Read in the same way, the runs give:

| Run | Order lost (K) | Flows (K) |
| --- | --- | --- |
| 1 | 1480 | 1560 |
| 2 | 1520 | 1560 |
| 3 | 1560 | 1680 |

Over 3 independent heating runs the order was lost at 1520 ± 23 K. That error is the runs' scatter, and leaves out the potential's own. It is the standard error of the mean, or half the step between rows if that is larger.

### The crystal beside its own melt

A second copy of the box was melted, and cooled to 1160 K. That melt and the crystal were each followed there for 8 ps at zero pressure. The enthalpy is from the crystal at rest. Errors are from five blocks, and are doubled, since blocks so short are correlated.

|  | Enthalpy (meV/atom) | V (Å³/atom) |
| --- | --- | --- |
| Crystal | 326.0 ± 6.1 | 16.502 ± 0.191 |
| Melt | 381.7 ± 5.8 | 17.631 ± 0.092 |

So the heat of melting at that temperature is 381.7 − 326.0 = 56 ± 8 meV per atom, and the volume changes by 17.631/16.502 − 1 = 7%. A melt that is thick at that temperature may not have had time to settle, which those errors leave out.

A surface takes away the barrier to melting, so such a melt was stacked on a slab of the crystal 32.0 Å thick, cut across the a axis where that leaves the least dipole. That gave 720 atoms, 50.9 Å long, with two interfaces of 246 Å². Copies settled for 4 ps at each temperature and then ran for 40 ps at zero pressure. Melting takes up heat and freezing gives it out, so the enthalpy shows which side grows. The table has it in meV per atom, from the mean of each run's first three values.

| Time (ps) | 940 K | 1060 K | 1180 K | 1290 K | 1410 K | 1530 K |
| --- | --- | --- | --- | --- | --- | --- |
| 1 | 4.8 | 5.8 | 5.8 | -5.4 | 0.1 | -3.8 |
| 3 | -1.5 | -0.5 | -4.3 | 0.4 | -1.1 | -2.1 |
| 5 | -3.3 | -5.3 | -1.5 | 5.0 | 1.1 | 5.9 |
| 7 | -0.4 | -8.7 | -1.8 | 2.2 | 4.2 | 3.5 |
| 9 | -1.3 | -10.0 | -6.7 | -1.6 | 13.3 | 11.7 |
| 11 | -6.3 | -5.1 | -0.5 | -7.6 | 12.2 | 14.9 |
| 13 | -0.6 | -5.6 | -4.0 | -0.8 | 13.6 | 1.5 |
| 15 | -5.4 | 1.8 | -8.7 | -3.2 | 9.2 | 10.1 |
| 17 | -6.0 | -6.0 | -9.5 | -5.9 | 8.8 | -0.8 |
| 19 | -3.0 | -7.6 | -10.5 | -3.9 | 4.4 | 12.6 |
| 21 | -0.7 | -10.4 | 7.1 | 10.3 | 10.6 | 3.5 |
| 23 | -0.5 | -10.9 | 7.2 | 11.9 | 14.2 | 3.7 |
| 25 | 0.1 | -4.5 | 10.9 | 0.8 | 12.2 | 7.4 |
| 27 | -0.9 | 2.2 | 15.8 | 6.0 | 12.6 | 8.4 |
| 29 | -2.8 | 3.7 | 13.7 | 15.7 | 10.2 | 19.0 |
| 31 | -6.5 | -2.4 | 14.4 | 8.5 | -2.6 | 5.2 |
| 33 | -0.7 | 0.2 | 9.3 | 11.9 | 12.7 | -3.4 |
| 35 | -11.4 | -1.4 | 11.1 | 4.4 | 4.7 | 7.2 |
| 37 | -4.4 | 0.7 | 6.4 | 6.5 | 3.8 | 8.2 |
| 39 | -6.6 | -3.8 | 14.4 | 16.2 | 7.0 | 16.3 |

The mean of the last three values, over the heat of melting of 56 meV per atom, is the run's rise, which is about the share of the box that melted between those times. It misses what melted sooner, so it can be small in a hot run whose slab has gone. Its error is from the scatter between successive values, taken 1.6 times since they are correlated. The table also gives the share of each element's atoms in the slab that ended within 1.5 Å of where they began, and the share of the melt's atoms within 0.7 Å of the crystal's lattice, carried on beyond its faces, at the start and at the end. A run melts if its rise is over 6% and over twice its error. If instead no element kept 30% of its places, its slab counts as gone, by melting while it settled, provided that a colder run melted. Otherwise it has only left its places, as sliding would do too. It grows if half the melt ends on the lattice, or if the enthalpy fell by 6% and the share on the lattice rose by 10 points, since a cold melt also gives out heat by relaxing.

| T (K) | Rise (%) | O kept (%) | K kept (%) | V kept (%) | Ag kept (%) | Au kept (%) | Melt on the lattice (%) | Verdict |
| --- | --- | --- | --- | --- | --- | --- | --- | --- |
| 940 | -13 ± 7 | 86 | 50 | 88 | 56 | 81 | 3 to 3 | steady |
| 1060 | -3 ± 7 | 85 | 75 | 90 | 50 | 75 | 7 to 3 | steady |
| 1180 | 19 ± 10 | 42 | 38 | 48 | 25 | 32 | 5 to 2 | steady |
| 1290 | 16 ± 11 | 9 | 12 | 15 | 0 | 8 | 2 to 3 | left its places |
| 1410 | 9 ± 10 | 1 | 0 | 1 | 0 | 0 | 3 to 4 | left its places |
| 1530 | 19 ± 14 | 0 | 0 | 1 | 0 | 3 | 5 to 3 | left its places |

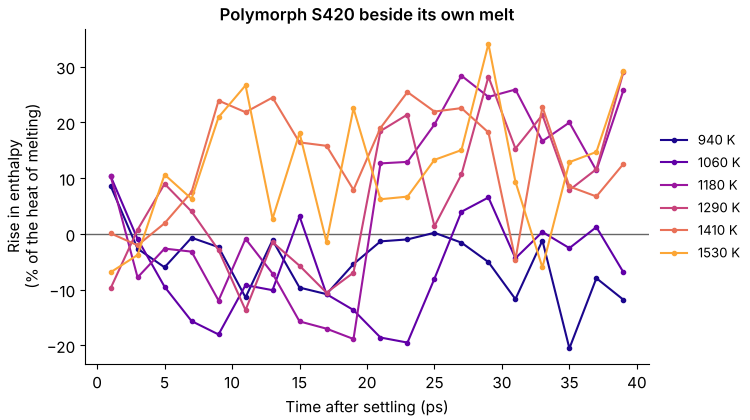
The enthalpy of a box of polymorph S420 and its melt against time, at 6 temperatures, from each run's start and as a share of the heat of melting. A rising line is melting, and a falling one is growth or a relaxing melt. A level line is a slab that neither melts nor grows, or one that has already gone.

Beside its own melt the slab's atoms left their places from 1290 K, but with no clear rise in the enthalpy. That may be melting, sliding or a change of structure, so the test gave no firm bound. A complex crystal grows far more slowly than it melts, and a slab this thin can melt a little below the bulk. This is melting to a liquid of the same composition, and a real sample may first split into other compounds, which takes longer than any of these runs.

### Runs at fixed temperatures

Independent runs began from the crystal at rest. Each settled for 10 ps and was measured for 20 ps at zero pressure, and then ran for 20 ps in its mean cell with a weak thermostat, so that the vibrations are undisturbed. The temperatures were chosen from the runs above. The enthalpy is measured from the crystal at rest, and errors are from five blocks.

| T set (K) | T found (K) | Enthalpy (meV/atom) | V (Å³/atom) | a (Å) | b (Å) | c (Å) | α (°) | β (°) | γ (°) |
| --- | --- | --- | --- | --- | --- | --- | --- | --- | --- |
| 300 | 298 | 78.1 ± 0.9 | 15.649 ± 0.022 | 8.974 ± 0.022 | 9.457 ± 0.034 | 13.393 ± 0.023 | 72.07 ± 0.12 | 90.76 ± 0.29 | 62.13 ± 0.26 |
| 500 | 505 | 133.0 ± 1.5 | 15.885 ± 0.012 | 9.167 ± 0.018 | 9.459 ± 0.025 | 13.364 ± 0.036 | 72.19 ± 0.20 | 90.27 ± 0.21 | 61.47 ± 0.34 |
| 700 | 696 | 183.5 ± 0.9 | 15.868 ± 0.030 | 9.067 ± 0.018 | 9.533 ± 0.029 | 13.332 ± 0.037 | 71.89 ± 0.16 | 90.27 ± 0.24 | 62.10 ± 0.21 |
| 875 | 880 | 233.7 ± 3.0 | 15.966 ± 0.048 | 9.087 ± 0.042 | 9.619 ± 0.064 | 13.399 ± 0.025 | 71.26 ± 0.38 | 89.47 ± 0.98 | 61.41 ± 0.58 |
| 1075 | 1083 | 295.5 ± 3.4 | 16.340 ± 0.062 | 9.505 ± 0.019 | 9.458 ± 0.019 | 13.377 ± 0.045 | 72.86 ± 0.24 | 91.48 ± 0.69 | 60.72 ± 0.53 |

A run that is still changing shows a drift. These are successive tenths of each measured stretch, as the enthalpy in meV per atom and V in Å³ per atom.

| Tenth | 300 K | 500 K | 700 K | 875 K | 1075 K |
| --- | --- | --- | --- | --- | --- |
| 1 | 76.5, 15.520 | 129.1, 15.859 | 192.9, 16.036 | 240.5, 15.888 | 299.4, 16.529 |
| 2 | 77.9, 15.652 | 136.2, 15.885 | 181.3, 15.878 | 235.1, 15.949 | 290.5, 16.391 |
| 3 | 79.8, 15.679 | 131.7, 15.853 | 180.1, 15.795 | 233.2, 15.813 | 305.6, 16.558 |
| 4 | 79.3, 15.753 | 131.6, 15.931 | 184.6, 15.814 | 232.8, 15.896 | 310.2, 16.446 |
| 5 | 79.4, 15.669 | 130.8, 15.769 | 184.0, 16.040 | 236.4, 16.052 | 293.1, 16.349 |
| 6 | 77.8, 15.667 | 128.1, 15.924 | 181.3, 15.800 | 234.2, 16.038 | 286.3, 16.300 |
| 7 | 76.2, 15.650 | 126.6, 15.856 | 184.2, 15.835 | 221.8, 15.961 | 289.8, 16.287 |
| 8 | 73.7, 15.657 | 138.9, 15.961 | 179.5, 15.814 | 223.4, 15.843 | 287.9, 16.109 |
| 9 | 79.8, 15.605 | 137.0, 15.992 | 180.2, 15.901 | 235.4, 15.993 | 292.0, 16.097 |
| 10 | 80.2, 15.638 | 140.0, 15.824 | 187.4, 15.766 | 243.7, 16.230 | 300.1, 16.332 |

Straight lines were put through the runs at 300, 500, 700, 875 and 1075 K. They take the two coldest runs, and further ones for as long as the framework stands, no element diffuses and the relaxed frame stays within 3 meV per atom of the coldest's (below). A line's slope is Σ (T − T̄) y / Σ (T − T̄)², where T is the temperature found and Σ (T − T̄)² = 378445 K². With y = ln V, the volume's expansion is 17.875/378445 = 47 ± 11 × 10⁻⁶/K. The same for a, b and c gives 55 ± 27, 8 ± 13 and 0 ± 4 × 10⁻⁶/K. With y the enthalpy in meV, the heat capacity is 104196/378445 = 0.2753 meV/K per atom, or 3.20 ± 0.06 k. The errors are from the blocks' errors, or from the points' scatter about the line where that is larger. These are means over that range with classical nuclei, and a classical harmonic crystal has exactly 3 k.

### Whether it survives

The last frame of each run was relaxed at 0 K, cell and all. A crystal that only vibrated returns to its starting energy, one that gathered defects ends above it, and an end below it is a lower structure or distortion that this box can hold. The framework counts as standing if the order's mean over the atoms is over 0.2 and some element's is over 0.3.

| T (K) | O order | K order | V order | Ag order | Au order | Mean order | Relaxed energy (meV/atom) | Relaxed V (Å³/atom) | Atoms off their sites |
| --- | --- | --- | --- | --- | --- | --- | --- | --- | --- |
| 300 | 0.93 | 0.99 | 0.97 | 0.95 | 0.97 | 0.95 | 0.0 | 15.474 | 0 |
| 500 | 0.86 | 0.97 | 0.94 | 0.92 | 0.95 | 0.89 | 0.0 | 15.473 | 0 |
| 700 | 0.80 | 0.97 | 0.91 | 0.88 | 0.91 | 0.84 | 0.0 | 15.475 | 0 |
| 875 | 0.77 | 0.95 | 0.90 | 0.84 | 0.88 | 0.82 | 2.6 | 15.519 | 2 Au |
| 1075 | 0.68 | 0.95 | 0.85 | 0.81 | 0.81 | 0.74 | 0.0 | 15.477 | 0 |

The framework stood for 50 ps at 300, 500, 700, 875 and 1075 K. Relaxed at 0 K, the last frame from 300, 500, 700 and 1075 K returned to the starting structure. That from 875 K ended 2.6 meV per atom above the starting structure, with 2 atoms more than 0.7 Å from any starting site of their element. Most Ag atoms were at some time over 1 Å from their first site at 1075 K, though no D was resolved. Wide swings, groups that turn or tilt, and a few hops can each do that. No element's own diffusion was resolved while the framework stood.

### Thermal motion

The atoms' paths were followed over the last 40 ps of each run.

The mean squared displacement of O, in Å²:

| Time (ps) | 300 K | 500 K | 700 K | 875 K | 1075 K |
| --- | --- | --- | --- | --- | --- |
| 0.05 | 0.050 | 0.085 | 0.116 | 0.151 | 0.181 |
| 0.10 | 0.084 | 0.147 | 0.196 | 0.257 | 0.314 |
| 0.15 | 0.106 | 0.187 | 0.249 | 0.324 | 0.404 |
| 0.25 | 0.130 | 0.235 | 0.313 | 0.403 | 0.530 |
| 0.45 | 0.154 | 0.270 | 0.369 | 0.464 | 0.637 |
| 0.75 | 0.158 | 0.273 | 0.370 | 0.461 | 0.655 |
| 1.35 | 0.120 | 0.216 | 0.289 | 0.379 | 0.573 |
| 2.30 | 0.140 | 0.240 | 0.331 | 0.407 | 0.597 |
| 4.00 | 0.140 | 0.239 | 0.325 | 0.407 | 0.597 |
| 6.00 | 0.142 | 0.237 | 0.325 | 0.406 | 0.599 |
| 8.00 | 0.140 | 0.234 | 0.315 | 0.389 | 0.622 |
| 10.00 | 0.125 | 0.229 | 0.323 | 0.401 | 0.622 |
| 12.00 | 0.129 | 0.216 | 0.324 | 0.413 | 0.618 |
| 14.00 | 0.130 | 0.229 | 0.334 | 0.396 | 0.591 |
| 16.00 | 0.133 | 0.231 | 0.309 | 0.383 | 0.619 |

The mean squared displacement of K, in Å²:

| Time (ps) | 300 K | 500 K | 700 K | 875 K | 1075 K |
| --- | --- | --- | --- | --- | --- |
| 0.05 | 0.043 | 0.073 | 0.094 | 0.125 | 0.154 |
| 0.10 | 0.117 | 0.200 | 0.256 | 0.347 | 0.429 |
| 0.15 | 0.153 | 0.262 | 0.333 | 0.469 | 0.586 |
| 0.25 | 0.128 | 0.226 | 0.283 | 0.427 | 0.543 |
| 0.45 | 0.130 | 0.243 | 0.320 | 0.442 | 0.606 |
| 0.75 | 0.127 | 0.239 | 0.313 | 0.447 | 0.577 |
| 1.35 | 0.109 | 0.207 | 0.273 | 0.394 | 0.534 |
| 2.30 | 0.123 | 0.220 | 0.288 | 0.427 | 0.549 |
| 4.00 | 0.124 | 0.213 | 0.296 | 0.412 | 0.600 |
| 6.00 | 0.125 | 0.227 | 0.284 | 0.438 | 0.573 |
| 8.00 | 0.119 | 0.211 | 0.274 | 0.403 | 0.722 |
| 10.00 | 0.131 | 0.211 | 0.281 | 0.414 | 0.559 |
| 12.00 | 0.118 | 0.221 | 0.284 | 0.404 | 0.629 |
| 14.00 | 0.126 | 0.225 | 0.289 | 0.419 | 0.523 |
| 16.00 | 0.127 | 0.173 | 0.277 | 0.437 | 0.693 |

The mean squared displacement of V, in Å²:

| Time (ps) | 300 K | 500 K | 700 K | 875 K | 1075 K |
| --- | --- | --- | --- | --- | --- |
| 0.05 | 0.017 | 0.029 | 0.040 | 0.052 | 0.062 |
| 0.10 | 0.035 | 0.062 | 0.084 | 0.111 | 0.133 |
| 0.15 | 0.051 | 0.090 | 0.121 | 0.159 | 0.194 |
| 0.25 | 0.069 | 0.124 | 0.168 | 0.215 | 0.282 |
| 0.45 | 0.085 | 0.148 | 0.205 | 0.252 | 0.353 |
| 0.75 | 0.092 | 0.157 | 0.215 | 0.261 | 0.381 |
| 1.35 | 0.063 | 0.114 | 0.152 | 0.199 | 0.316 |
| 2.30 | 0.079 | 0.133 | 0.186 | 0.223 | 0.335 |
| 4.00 | 0.077 | 0.131 | 0.181 | 0.223 | 0.329 |
| 6.00 | 0.081 | 0.125 | 0.179 | 0.218 | 0.331 |
| 8.00 | 0.076 | 0.126 | 0.170 | 0.211 | 0.353 |
| 10.00 | 0.067 | 0.120 | 0.172 | 0.213 | 0.359 |
| 12.00 | 0.067 | 0.109 | 0.176 | 0.219 | 0.336 |
| 14.00 | 0.069 | 0.118 | 0.181 | 0.211 | 0.328 |
| 16.00 | 0.070 | 0.128 | 0.168 | 0.212 | 0.342 |

The mean squared displacement of Ag, in Å²:

| Time (ps) | 300 K | 500 K | 700 K | 875 K | 1075 K |
| --- | --- | --- | --- | --- | --- |
| 0.05 | 0.017 | 0.031 | 0.038 | 0.050 | 0.061 |
| 0.10 | 0.059 | 0.108 | 0.134 | 0.177 | 0.213 |
| 0.15 | 0.110 | 0.205 | 0.254 | 0.339 | 0.411 |
| 0.25 | 0.194 | 0.376 | 0.466 | 0.632 | 0.792 |
| 0.45 | 0.252 | 0.492 | 0.622 | 0.844 | 1.135 |
| 0.75 | 0.246 | 0.469 | 0.645 | 0.814 | 1.084 |
| 1.35 | 0.191 | 0.370 | 0.501 | 0.696 | 1.068 |
| 2.30 | 0.227 | 0.439 | 0.580 | 0.769 | 1.121 |
| 4.00 | 0.222 | 0.469 | 0.569 | 0.768 | 1.175 |
| 6.00 | 0.220 | 0.419 | 0.611 | 0.793 | 1.169 |
| 8.00 | 0.216 | 0.432 | 0.526 | 0.724 | 1.184 |
| 10.00 | 0.207 | 0.399 | 0.600 | 0.687 | 1.068 |
| 12.00 | 0.237 | 0.453 | 0.573 | 0.729 | 1.205 |
| 14.00 | 0.219 | 0.417 | 0.612 | 0.734 | 1.164 |
| 16.00 | 0.235 | 0.433 | 0.586 | 0.739 | 1.371 |

The mean squared displacement of Au, in Å²:

| Time (ps) | 300 K | 500 K | 700 K | 875 K | 1075 K |
| --- | --- | --- | --- | --- | --- |
| 0.05 | 0.009 | 0.016 | 0.022 | 0.028 | 0.033 |
| 0.10 | 0.030 | 0.053 | 0.074 | 0.094 | 0.111 |
| 0.15 | 0.056 | 0.099 | 0.140 | 0.177 | 0.211 |
| 0.25 | 0.098 | 0.177 | 0.251 | 0.322 | 0.399 |
| 0.45 | 0.121 | 0.219 | 0.312 | 0.408 | 0.553 |
| 0.75 | 0.121 | 0.208 | 0.294 | 0.365 | 0.525 |
| 1.35 | 0.082 | 0.148 | 0.210 | 0.286 | 0.469 |
| 2.30 | 0.100 | 0.179 | 0.260 | 0.317 | 0.503 |
| 4.00 | 0.102 | 0.182 | 0.252 | 0.320 | 0.527 |
| 6.00 | 0.105 | 0.181 | 0.252 | 0.312 | 0.539 |
| 8.00 | 0.103 | 0.175 | 0.237 | 0.294 | 0.552 |
| 10.00 | 0.091 | 0.166 | 0.237 | 0.314 | 0.567 |
| 12.00 | 0.088 | 0.150 | 0.252 | 0.328 | 0.550 |
| 14.00 | 0.090 | 0.169 | 0.261 | 0.307 | 0.566 |
| 16.00 | 0.098 | 0.175 | 0.249 | 0.314 | 0.594 |

U is the variance of an atom's position along one direction, for the atoms that kept to one site, with their mean position over each picosecond within 1 Å of it, and B = 8π²U is the thermal factor that diffraction would measure. Their errors are from the scatter among copies of one site, and from how far the run was off its temperature, and are doubled, since the copies don't move independently. The counts and the furthest move compare an atom's mean position in the last picosecond with that in the first, so they leave out vibration and fast turning. D is a sixth of the slope of the mean squared displacement, between a tenth and four tenths of the run. It is resolved if it's over three times its error, from resampling the atoms, and ten atoms went beyond 2 Å, or if it's over twice its error and five went beyond 6 Å. The element then diffuses if two went beyond 6 Å, and otherwise D is an upper limit. Short of that, it changes place if any atom went beyond 2 Å, and strays if over a quarter of its atoms didn't keep to one site. Otherwise it vibrates, off its site if half its atoms ended over 0.5 Å from any.

| T (K) | Element | Atoms | Kept one site | Median from a site (Å) | U (Å²) | B (Å²) | Over 2 Å | Over 6 Å | Furthest (Å) | D (cm²/s) | Verdict |
| --- | --- | --- | --- | --- | --- | --- | --- | --- | --- | --- | --- |
| 300 | O | 144 | 144 | 0.07 | 0.0220 ± 0.0003 | 1.74 ± 0.02 | 0 | 0 | 0.2 | not resolved | vibrates |
| 300 | K | 4 | 4 | 0.05 | 0.0200 ± 0.0010 | 1.58 ± 0.08 | 0 | 0 | 0.1 | not resolved | vibrates |
| 300 | V | 48 | 48 | 0.06 | 0.0119 ± 0.0003 | 0.94 ± 0.02 | 0 | 0 | 0.2 | not resolved | vibrates |
| 300 | Ag | 8 | 8 | 0.14 | 0.0359 ± 0.0057 | 2.83 ± 0.45 | 0 | 0 | 0.3 | not resolved | vibrates |
| 300 | Au | 36 | 36 | 0.09 | 0.0160 ± 0.0004 | 1.26 ± 0.03 | 0 | 0 | 0.2 | not resolved | vibrates |
| 500 | O | 144 | 144 | 0.10 | 0.0389 ± 0.0008 | 3.07 ± 0.06 | 0 | 0 | 0.3 | not resolved | vibrates |
| 500 | K | 4 | 4 | 0.11 | 0.0368 ± 0.0020 | 2.91 ± 0.16 | 0 | 0 | 0.2 | not resolved | vibrates |
| 500 | V | 48 | 48 | 0.08 | 0.0210 ± 0.0005 | 1.66 ± 0.04 | 0 | 0 | 0.2 | not resolved | vibrates |
| 500 | Ag | 8 | 7 | 0.13 | 0.0685 ± 0.0092 | 5.41 ± 0.72 | 0 | 0 | 0.2 | not resolved | vibrates |
| 500 | Au | 36 | 36 | 0.11 | 0.0284 ± 0.0009 | 2.24 ± 0.07 | 0 | 0 | 0.2 | not resolved | vibrates |
| 700 | O | 144 | 144 | 0.12 | 0.0526 ± 0.0008 | 4.16 ± 0.06 | 0 | 0 | 0.4 | not resolved | vibrates |
| 700 | K | 4 | 4 | 0.10 | 0.0483 ± 0.0019 | 3.81 ± 0.15 | 0 | 0 | 0.3 | not resolved | vibrates |
| 700 | V | 48 | 48 | 0.09 | 0.0288 ± 0.0006 | 2.27 ± 0.04 | 0 | 0 | 0.2 | not resolved | vibrates |
| 700 | Ag | 8 | 5 | 0.19 | 0.0807 ± 0.0066 | 6.37 ± 0.52 | 0 | 0 | 0.9 | not resolved | strays |
| 700 | Au | 36 | 36 | 0.13 | 0.0403 ± 0.0011 | 3.18 ± 0.09 | 0 | 0 | 0.3 | not resolved | vibrates |
| 875 | O | 144 | 144 | 0.17 | 0.0675 ± 0.0010 | 5.33 ± 0.08 | 0 | 0 | 0.6 | not resolved | vibrates |
| 875 | K | 4 | 4 | 0.12 | 0.0687 ± 0.0045 | 5.43 ± 0.35 | 0 | 0 | 0.2 | not resolved | vibrates |
| 875 | V | 48 | 48 | 0.14 | 0.0362 ± 0.0008 | 2.86 ± 0.06 | 0 | 0 | 0.3 | not resolved | vibrates |
| 875 | Ag | 8 | 4 | 0.19 | 0.1022 ± 0.0119 | 8.07 ± 0.94 | 0 | 0 | 0.7 | not resolved | strays |
| 875 | Au | 36 | 36 | 0.16 | 0.0527 ± 0.0018 | 4.16 ± 0.14 | 0 | 0 | 0.9 | not resolved | vibrates |
| 1075 | O | 144 | 137 | 0.17 | 0.0982 ± 0.0021 | 7.75 ± 0.17 | 0 | 0 | 0.7 | not resolved | vibrates |
| 1075 | K | 4 | 4 | 0.16 | 0.0933 ± 0.0063 | 7.37 ± 0.50 | 0 | 0 | 0.3 | not resolved | vibrates |
| 1075 | V | 48 | 48 | 0.12 | 0.0560 ± 0.0021 | 4.42 ± 0.17 | 0 | 0 | 0.6 | not resolved | vibrates |
| 1075 | Ag | 8 | 1 | 0.31 | none | none | 0 | 0 | 1.4 | not resolved | strays |
| 1075 | Au | 36 | 30 | 0.21 | 0.0735 ± 0.0026 | 5.80 ± 0.20 | 0 | 0 | 1.5 | not resolved | vibrates |

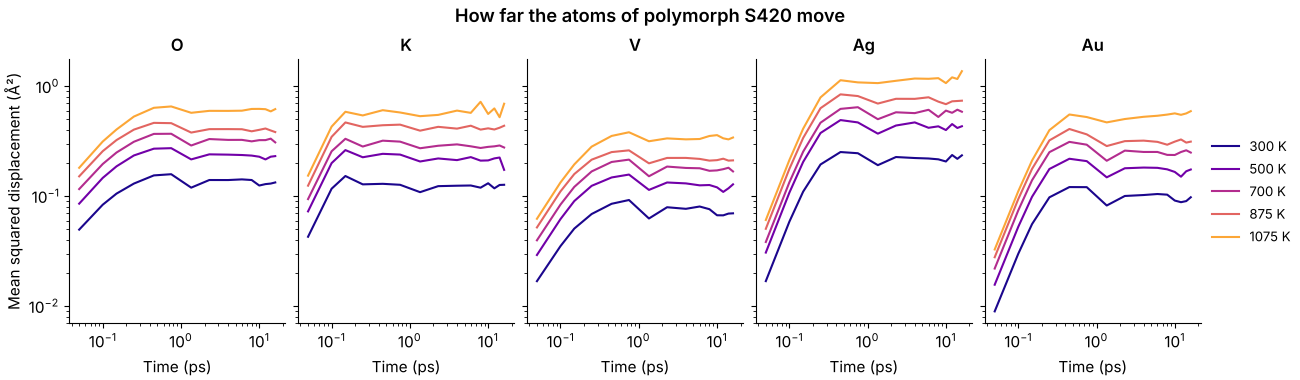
Each element's mean squared displacement against time in polymorph S420, with no defects put in. A level line is bounded motion, such as vibration or a group's turning, and one that keeps rising is hopping, diffusion or the sliding of layers or chains.

### Radial distributions

g(r) is the density of one element's atoms at a distance r from another's, over their mean density. It was gathered in the mean cell in steps of 0.05 Å, and is printed in steps of 0.1 Å from the first that isn't empty.

At 300 K:

| r (Å) | O–O | O–K | O–V | O–Ag | O–Au | K–K | K–V | K–Ag | K–Au | V–V | V–Ag | V–Au | Ag–Ag | Ag–Au | Au–Au |
| --- | --- | --- | --- | --- | --- | --- | --- | --- | --- | --- | --- | --- | --- | --- | --- |
| 1.55 | 0 | 0 | 0.76 | 0 | 0 | 0 | 0 | 0 | 0 | 0 | 0 | 0 | 0 | 0 | 0 |
| 1.65 | 0 | 0 | 11.37 | 0 | 0 | 0 | 0 | 0 | 0 | 0 | 0 | 0 | 0 | 0 | 0 |
| 1.75 | 0 | 0 | 10.66 | 0 | 0 | 0 | 0 | 0 | 0 | 0 | 0 | 0 | 0 | 0 | 0 |
| 1.85 | 0 | 0 | 5.02 | 0 | 0.13 | 0 | 0 | 0 | 0 | 0 | 0 | 0 | 0 | 0 | 0 |
| 1.95 | 0 | 0 | 0.11 | 0 | 5.62 | 0 | 0 | 0 | 0 | 0 | 0 | 0 | 0 | 0 | 0 |
| 2.05 | 0 | 0 | 0 | 0 | 4.42 | 0 | 0 | 0 | 0 | 0 | 0 | 0 | 0 | 0 | 0 |
| 2.15 | 0 | 0 | 0 | 0.47 | 0.23 | 0 | 0 | 0 | 0 | 0 | 0 | 0 | 0 | 0 | 0 |
| 2.25 | 0 | 0 | 0 | 2.84 | 0 | 0 | 0 | 0 | 0 | 0 | 0 | 0 | 0 | 0 | 0 |
| 2.35 | 0 | 0.06 | 0 | 3.75 | 0 | 0 | 0 | 0 | 0 | 0 | 0 | 0 | 0 | 0 | 0 |
| 2.45 | 0.01 | 0.43 | 0 | 2.86 | 0 | 0 | 0 | 0 | 0 | 0 | 0 | 0 | 0 | 0 | 0 |
| 2.55 | 0.30 | 2.20 | 0 | 1.92 | 0 | 0 | 0 | 0 | 0 | 0 | 0 | 0 | 0 | 0 | 0 |
| 2.65 | 1.55 | 2.86 | 0 | 1.12 | 0 | 0 | 0 | 0 | 0 | 0 | 0 | 0 | 0 | 0.62 | 0 |
| 2.75 | 3.25 | 3.49 | 0.04 | 1.00 | 0.01 | 0 | 0 | 0 | 0 | 0 | 0 | 0.05 | 0 | 1.76 | 0.66 |
| 2.85 | 4.10 | 3.28 | 0.06 | 0.82 | 0.01 | 0 | 0 | 0 | 0 | 0 | 0 | 0.53 | 0 | 2.15 | 3.34 |
| 2.95 | 2.90 | 2.76 | 0.14 | 0.79 | 0.06 | 0 | 0 | 0 | 0 | 0 | 0 | 1.80 | 0.21 | 2.96 | 6.49 |
| 3.05 | 1.72 | 2.25 | 0.30 | 0.62 | 0.19 | 0 | 0 | 0 | 0.22 | 0 | 0.05 | 2.77 | 1.39 | 1.96 | 6.69 |
| 3.15 | 1.38 | 1.21 | 0.51 | 0.58 | 0.44 | 0 | 0 | 0.19 | 1.04 | 0.11 | 0.28 | 1.61 | 1.87 | 1.44 | 4.32 |
| 3.25 | 1.17 | 0.72 | 0.70 | 0.58 | 1.01 | 0 | 0.26 | 1.76 | 1.21 | 1.85 | 0.72 | 0.52 | 4.59 | 0.87 | 2.00 |
| 3.35 | 1.11 | 0.70 | 0.87 | 0.79 | 1.70 | 0 | 0.63 | 2.51 | 2.16 | 5.66 | 1.19 | 0.14 | 5.49 | 0.80 | 1.29 |
| 3.45 | 0.98 | 0.54 | 0.93 | 0.95 | 2.18 | 0 | 2.56 | 4.22 | 1.57 | 3.15 | 1.92 | 0.20 | 7.56 | 0.65 | 0.85 |
| 3.55 | 0.86 | 0.58 | 1.05 | 0.93 | 2.44 | 0 | 5.63 | 4.29 | 0.59 | 0.23 | 2.75 | 1.82 | 6.39 | 0.62 | 0.61 |
| 3.65 | 0.74 | 0.86 | 1.17 | 1.04 | 2.25 | 0 | 5.87 | 5.46 | 0.35 | 0.01 | 3.38 | 2.10 | 2.67 | 0.56 | 0.48 |
| 3.75 | 0.64 | 1.16 | 1.32 | 1.00 | 1.94 | 0 | 5.18 | 4.12 | 0.18 | 0.06 | 4.76 | 0.16 | 1.46 | 0.72 | 0.20 |
| 3.85 | 0.60 | 1.09 | 1.43 | 1.08 | 1.47 | 0 | 4.33 | 3.02 | 0.17 | 0.42 | 4.18 | 0.02 | 0.26 | 0.77 | 0.09 |
| 3.95 | 0.73 | 0.83 | 1.42 | 1.06 | 1.09 | 0 | 3.41 | 3.60 | 0.61 | 1.13 | 3.44 | 0.06 | 0 | 0.72 | 0.04 |
| 4.05 | 0.56 | 0.53 | 1.23 | 1.06 | 0.84 | 0 | 2.85 | 2.39 | 0.81 | 1.97 | 2.09 | 0.17 | 0 | 0.72 | 0 |
| 4.15 | 0.30 | 0.26 | 1.09 | 1.09 | 0.70 | 0 | 1.83 | 3.05 | 1.03 | 2.05 | 1.41 | 0.40 | 0 | 0.53 | 0 |
| 4.25 | 0.26 | 0.16 | 1.28 | 1.04 | 0.69 | 0 | 1.24 | 3.74 | 0.96 | 1.43 | 1.09 | 0.71 | 0 | 0.55 | 0 |
| 4.35 | 0.31 | 0.25 | 1.72 | 1.04 | 1.09 | 0 | 0.51 | 3.85 | 0.66 | 1.13 | 1.28 | 1.19 | 0 | 0.21 | 0 |
| 4.45 | 0.40 | 0.44 | 1.97 | 0.95 | 1.62 | 0 | 0.27 | 3.48 | 0.46 | 1.16 | 1.26 | 1.91 | 0 | 0.15 | 0 |
| 4.55 | 0.57 | 0.88 | 1.55 | 0.91 | 1.60 | 0 | 0.08 | 1.36 | 0.46 | 1.35 | 1.08 | 2.46 | 0 | 0.16 | 0.07 |
| 4.65 | 0.85 | 1.16 | 0.99 | 1.04 | 1.19 | 0 | 0.04 | 1.13 | 0.59 | 1.26 | 0.83 | 2.81 | 0 | 0.21 | 0.19 |
| 4.75 | 1.16 | 1.75 | 0.75 | 1.34 | 0.73 | 0 | 0.01 | 0.33 | 0.77 | 0.92 | 0.46 | 3.22 | 0 | 0.21 | 0.41 |
| 4.85 | 1.45 | 2.16 | 0.70 | 1.91 | 0.60 | 0 | 0.01 | 0 | 1.02 | 0.60 | 0.27 | 3.27 | 0 | 0.39 | 0.57 |
| 4.95 | 1.64 | 2.09 | 0.56 | 2.11 | 0.60 | 0 | 0 | 0 | 1.15 | 0.43 | 0.12 | 3.31 | 0 | 0.37 | 0.74 |
| 5.05 | 1.58 | 1.99 | 0.33 | 1.90 | 0.62 | 0 | 0 | 0.07 | 1.03 | 0.42 | 0.07 | 3.00 | 0 | 0.24 | 0.52 |
| 5.15 | 1.40 | 2.11 | 0.21 | 1.58 | 0.72 | 0 | 0.01 | 0 | 0.88 | 0.46 | 0.06 | 2.40 | 0.35 | 0.20 | 0.34 |
| 5.25 | 1.18 | 1.85 | 0.12 | 1.19 | 0.76 | 0 | 0.09 | 0 | 0.65 | 0.43 | 0.19 | 1.76 | 0.75 | 0.07 | 0.25 |
| 5.35 | 0.95 | 1.46 | 0.12 | 1.03 | 0.77 | 0 | 0.25 | 0 | 0.36 | 0.28 | 0.26 | 1.02 | 1.50 | 0.12 | 0.37 |
| 5.45 | 0.97 | 0.86 | 0.26 | 0.88 | 0.78 | 0 | 0.31 | 0.06 | 0.36 | 0.16 | 0.64 | 0.63 | 2.64 | 0.14 | 0.82 |
| 5.55 | 1.01 | 0.63 | 0.60 | 0.66 | 0.82 | 0 | 0.66 | 0 | 0.56 | 0.24 | 0.93 | 0.30 | 2.12 | 0.41 | 1.07 |
| 5.65 | 1.08 | 0.43 | 0.83 | 0.65 | 0.97 | 0 | 1.01 | 0.12 | 1.10 | 0.83 | 1.31 | 0.13 | 1.35 | 0.82 | 1.32 |
| 5.75 | 1.02 | 0.41 | 1.08 | 0.50 | 1.28 | 0 | 0.90 | 0.23 | 1.34 | 1.34 | 1.43 | 0.04 | 1.47 | 1.22 | 1.23 |
| 5.85 | 0.84 | 0.62 | 1.35 | 0.69 | 1.66 | 0 | 0.86 | 0.49 | 1.78 | 1.38 | 1.56 | 0.02 | 1.09 | 1.30 | 1.00 |
| 5.95 | 0.69 | 0.72 | 1.46 | 0.76 | 1.96 | 0 | 1.01 | 0.32 | 1.54 | 0.95 | 1.50 | 0.02 | 0.42 | 1.48 | 0.83 |

At 500 K:

| r (Å) | O–O | O–K | O–V | O–Ag | O–Au | K–K | K–V | K–Ag | K–Au | V–V | V–Ag | V–Au | Ag–Ag | Ag–Au | Au–Au |
| --- | --- | --- | --- | --- | --- | --- | --- | --- | --- | --- | --- | --- | --- | --- | --- |
| 1.55 | 0 | 0 | 1.12 | 0 | 0 | 0 | 0 | 0 | 0 | 0 | 0 | 0 | 0 | 0 | 0 |
| 1.65 | 0 | 0 | 10.82 | 0 | 0 | 0 | 0 | 0 | 0 | 0 | 0 | 0 | 0 | 0 | 0 |
| 1.75 | 0 | 0 | 10.58 | 0 | 0 | 0 | 0 | 0 | 0 | 0 | 0 | 0 | 0 | 0 | 0 |
| 1.85 | 0 | 0 | 5.29 | 0 | 0.46 | 0 | 0 | 0 | 0 | 0 | 0 | 0 | 0 | 0 | 0 |
| 1.95 | 0 | 0 | 0.41 | 0 | 5.13 | 0 | 0 | 0 | 0 | 0 | 0 | 0 | 0 | 0 | 0 |
| 2.05 | 0 | 0 | 0.01 | 0.05 | 4.20 | 0 | 0 | 0 | 0 | 0 | 0 | 0 | 0 | 0 | 0 |
| 2.15 | 0 | 0 | 0 | 0.82 | 0.70 | 0 | 0 | 0 | 0 | 0 | 0 | 0 | 0 | 0 | 0 |
| 2.25 | 0 | 0 | 0 | 2.57 | 0.03 | 0 | 0 | 0 | 0 | 0 | 0 | 0 | 0 | 0 | 0 |
| 2.35 | 0.01 | 0.07 | 0 | 2.98 | 0 | 0 | 0 | 0 | 0 | 0 | 0 | 0 | 0 | 0 | 0 |
| 2.45 | 0.06 | 0.59 | 0 | 2.58 | 0 | 0 | 0 | 0 | 0 | 0 | 0 | 0 | 0 | 0 | 0 |
| 2.55 | 0.49 | 2.05 | 0 | 2.15 | 0 | 0 | 0 | 0 | 0 | 0 | 0 | 0 | 0 | 0.19 | 0 |
| 2.65 | 1.71 | 2.92 | 0 | 1.60 | 0 | 0 | 0 | 0 | 0 | 0 | 0 | 0.02 | 0 | 0.68 | 0.12 |
| 2.75 | 3.18 | 3.20 | 0.02 | 0.95 | 0.01 | 0 | 0 | 0 | 0 | 0 | 0 | 0.19 | 0 | 1.65 | 1.08 |
| 2.85 | 3.68 | 3.20 | 0.08 | 0.90 | 0.04 | 0 | 0 | 0 | 0 | 0 | 0 | 0.88 | 0.23 | 2.39 | 3.37 |
| 2.95 | 2.76 | 2.47 | 0.15 | 0.74 | 0.12 | 0 | 0 | 0.64 | 0.24 | 0 | 0.04 | 1.80 | 0.44 | 2.04 | 4.96 |
| 3.05 | 1.72 | 1.96 | 0.28 | 0.78 | 0.29 | 0 | 0 | 0.61 | 0.45 | 0.04 | 0.15 | 2.02 | 1.63 | 1.77 | 5.51 |
| 3.15 | 1.36 | 1.49 | 0.44 | 0.71 | 0.58 | 0 | 0 | 1.54 | 0.89 | 0.35 | 0.39 | 1.55 | 2.65 | 1.53 | 4.31 |
| 3.25 | 1.18 | 1.22 | 0.62 | 0.75 | 1.08 | 0 | 0.27 | 1.80 | 1.91 | 2.38 | 0.79 | 0.82 | 3.05 | 1.18 | 3.15 |
| 3.35 | 1.10 | 0.81 | 0.79 | 0.86 | 1.50 | 0 | 1.18 | 3.70 | 1.24 | 4.46 | 1.14 | 0.26 | 3.37 | 0.81 | 1.86 |
| 3.45 | 0.97 | 0.76 | 0.95 | 0.97 | 1.99 | 0 | 3.45 | 3.98 | 1.13 | 3.26 | 1.87 | 0.44 | 5.44 | 0.82 | 1.21 |
| 3.55 | 0.86 | 0.68 | 1.09 | 0.86 | 2.09 | 0 | 4.46 | 4.37 | 0.87 | 0.67 | 2.72 | 1.85 | 4.07 | 0.72 | 0.76 |
| 3.65 | 0.75 | 0.96 | 1.20 | 0.88 | 2.11 | 0 | 5.26 | 3.87 | 0.44 | 0.06 | 4.01 | 1.73 | 4.13 | 0.65 | 0.46 |
| 3.75 | 0.64 | 1.00 | 1.24 | 0.97 | 1.92 | 0 | 4.40 | 3.49 | 0.18 | 0.09 | 4.05 | 0.32 | 2.44 | 0.43 | 0.17 |
| 3.85 | 0.61 | 0.86 | 1.27 | 1.08 | 1.56 | 0 | 5.10 | 2.57 | 0.28 | 0.31 | 3.71 | 0.04 | 1.68 | 0.61 | 0.08 |
| 3.95 | 0.74 | 0.72 | 1.16 | 0.99 | 1.18 | 0 | 3.67 | 3.04 | 0.48 | 0.84 | 3.09 | 0.07 | 1.46 | 0.61 | 0.04 |
| 4.05 | 0.61 | 0.54 | 1.17 | 1.06 | 0.92 | 0 | 2.70 | 2.31 | 0.44 | 1.32 | 2.37 | 0.24 | 0.58 | 0.60 | 0.01 |
| 4.15 | 0.41 | 0.31 | 1.20 | 0.99 | 0.81 | 0 | 1.99 | 2.42 | 0.73 | 1.76 | 1.87 | 0.44 | 0 | 0.41 | 0.01 |
| 4.25 | 0.35 | 0.30 | 1.44 | 1.06 | 0.85 | 0 | 1.17 | 2.41 | 0.84 | 1.49 | 1.42 | 0.76 | 0 | 0.48 | 0 |
| 4.35 | 0.40 | 0.32 | 1.67 | 0.89 | 1.17 | 0 | 0.72 | 2.69 | 0.76 | 1.37 | 1.35 | 1.13 | 0 | 0.45 | 0.01 |
| 4.45 | 0.48 | 0.49 | 1.84 | 0.95 | 1.54 | 0 | 0.32 | 3.35 | 0.70 | 1.19 | 1.12 | 1.68 | 0 | 0.41 | 0.01 |
| 4.55 | 0.68 | 0.86 | 1.60 | 1.14 | 1.54 | 0 | 0.17 | 1.75 | 0.47 | 1.11 | 0.79 | 2.21 | 0 | 0.36 | 0.03 |
| 4.65 | 0.87 | 1.30 | 1.20 | 1.36 | 1.19 | 0 | 0.12 | 1.84 | 0.59 | 1.23 | 0.80 | 2.78 | 0 | 0.29 | 0.09 |
| 4.75 | 1.10 | 1.72 | 0.89 | 1.50 | 0.82 | 0 | 0.07 | 1.26 | 0.63 | 1.08 | 0.51 | 3.12 | 0 | 0.25 | 0.21 |
| 4.85 | 1.30 | 2.06 | 0.72 | 1.73 | 0.69 | 0 | 0.03 | 0.89 | 1.02 | 0.90 | 0.40 | 3.24 | 0 | 0.22 | 0.33 |
| 4.95 | 1.40 | 1.97 | 0.54 | 1.88 | 0.61 | 0 | 0.03 | 0.31 | 1.03 | 0.77 | 0.20 | 3.20 | 0 | 0.25 | 0.48 |
| 5.05 | 1.39 | 1.89 | 0.37 | 1.71 | 0.60 | 0 | 0.01 | 0.37 | 1.06 | 0.63 | 0.21 | 2.92 | 0.07 | 0.27 | 0.55 |
| 5.15 | 1.32 | 1.85 | 0.25 | 1.39 | 0.63 | 0 | 0.05 | 0 | 1.16 | 0.52 | 0.17 | 2.41 | 0.14 | 0.18 | 0.65 |
| 5.25 | 1.20 | 1.70 | 0.18 | 1.14 | 0.65 | 0 | 0.16 | 0 | 0.73 | 0.43 | 0.29 | 1.78 | 0.41 | 0.15 | 0.59 |
| 5.35 | 1.09 | 1.44 | 0.18 | 1.04 | 0.74 | 0 | 0.23 | 0 | 0.60 | 0.26 | 0.38 | 1.21 | 0.73 | 0.29 | 0.72 |
| 5.45 | 1.01 | 1.00 | 0.34 | 0.83 | 0.79 | 0 | 0.33 | 0.06 | 0.68 | 0.28 | 0.60 | 0.83 | 1.22 | 0.38 | 0.76 |
| 5.55 | 1.06 | 0.72 | 0.57 | 0.74 | 0.93 | 0 | 0.70 | 0.12 | 0.90 | 0.41 | 0.73 | 0.49 | 2.15 | 0.69 | 0.89 |
| 5.65 | 1.06 | 0.54 | 0.76 | 0.75 | 1.09 | 0 | 0.87 | 0.18 | 0.94 | 0.84 | 1.07 | 0.23 | 1.49 | 0.79 | 1.05 |
| 5.75 | 1.00 | 0.46 | 0.99 | 0.77 | 1.36 | 0 | 0.82 | 0.34 | 1.32 | 1.24 | 1.18 | 0.13 | 1.49 | 0.96 | 1.01 |
| 5.85 | 0.91 | 0.45 | 1.25 | 0.75 | 1.60 | 0 | 0.91 | 0.50 | 1.13 | 1.29 | 1.21 | 0.09 | 1.44 | 1.21 | 0.98 |
| 5.95 | 0.81 | 0.63 | 1.43 | 0.81 | 1.85 | 0 | 0.91 | 0.64 | 1.29 | 1.04 | 1.19 | 0.10 | 0.48 | 1.11 | 0.79 |

At 700 K:

| r (Å) | O–O | O–K | O–V | O–Ag | O–Au | K–K | K–V | K–Ag | K–Au | V–V | V–Ag | V–Au | Ag–Ag | Ag–Au | Au–Au |
| --- | --- | --- | --- | --- | --- | --- | --- | --- | --- | --- | --- | --- | --- | --- | --- |
| 1.55 | 0 | 0 | 1.32 | 0 | 0 | 0 | 0 | 0 | 0 | 0 | 0 | 0 | 0 | 0 | 0 |
| 1.65 | 0 | 0 | 10.44 | 0 | 0 | 0 | 0 | 0 | 0 | 0 | 0 | 0 | 0 | 0 | 0 |
| 1.75 | 0 | 0 | 10.25 | 0 | 0 | 0 | 0 | 0 | 0 | 0 | 0 | 0 | 0 | 0 | 0 |
| 1.85 | 0 | 0 | 5.29 | 0 | 0.68 | 0 | 0 | 0 | 0 | 0 | 0 | 0 | 0 | 0 | 0 |
| 1.95 | 0 | 0 | 0.78 | 0.01 | 4.54 | 0 | 0 | 0 | 0 | 0 | 0 | 0 | 0 | 0 | 0 |
| 2.05 | 0 | 0 | 0.04 | 0.22 | 4.08 | 0 | 0 | 0 | 0 | 0 | 0 | 0 | 0 | 0 | 0 |
| 2.15 | 0 | 0 | 0 | 1.13 | 1.03 | 0 | 0 | 0 | 0 | 0 | 0 | 0 | 0 | 0 | 0 |
| 2.25 | 0 | 0.04 | 0 | 2.30 | 0.11 | 0 | 0 | 0 | 0 | 0 | 0 | 0 | 0 | 0 | 0 |
| 2.35 | 0.02 | 0.25 | 0.01 | 2.56 | 0 | 0 | 0 | 0 | 0 | 0 | 0 | 0 | 0 | 0 | 0 |
| 2.45 | 0.13 | 0.99 | 0 | 2.57 | 0 | 0 | 0 | 0 | 0 | 0 | 0 | 0 | 0 | 0.03 | 0 |
| 2.55 | 0.69 | 2.00 | 0.01 | 1.85 | 0.01 | 0 | 0 | 0 | 0 | 0 | 0 | 0.01 | 0 | 0.16 | 0.03 |
| 2.65 | 1.91 | 2.74 | 0.02 | 1.46 | 0.02 | 0 | 0 | 0 | 0 | 0 | 0 | 0.07 | 0 | 0.62 | 0.44 |
| 2.75 | 3.08 | 3.02 | 0.05 | 1.23 | 0.04 | 0 | 0 | 0 | 0.06 | 0 | 0 | 0.30 | 0.50 | 1.56 | 1.73 |
| 2.85 | 3.36 | 2.58 | 0.12 | 0.99 | 0.09 | 0 | 0 | 0 | 0.05 | 0 | 0 | 0.78 | 0.47 | 2.21 | 3.52 |
| 2.95 | 2.75 | 2.49 | 0.20 | 0.88 | 0.19 | 0 | 0 | 0.44 | 0.48 | 0 | 0.13 | 1.54 | 1.08 | 1.96 | 4.68 |
| 3.05 | 1.88 | 1.76 | 0.33 | 0.88 | 0.39 | 0 | 0.03 | 0.60 | 0.63 | 0.08 | 0.25 | 1.86 | 1.82 | 1.99 | 4.33 |
| 3.15 | 1.39 | 1.72 | 0.44 | 0.83 | 0.73 | 0 | 0.13 | 2.29 | 1.18 | 0.45 | 0.46 | 1.49 | 3.81 | 1.31 | 3.70 |
| 3.25 | 1.10 | 1.14 | 0.65 | 0.78 | 1.09 | 0 | 0.50 | 1.96 | 1.03 | 2.21 | 0.77 | 0.89 | 3.58 | 1.10 | 2.58 |
| 3.35 | 0.99 | 0.92 | 0.80 | 0.90 | 1.47 | 0 | 1.77 | 4.04 | 1.35 | 3.94 | 1.50 | 0.48 | 4.72 | 0.88 | 2.17 |
| 3.45 | 0.93 | 0.97 | 0.93 | 0.91 | 1.78 | 0 | 2.83 | 3.03 | 1.21 | 3.20 | 2.05 | 0.67 | 4.28 | 0.87 | 1.31 |
| 3.55 | 0.80 | 0.99 | 1.05 | 0.78 | 1.91 | 0 | 3.83 | 4.94 | 0.87 | 1.08 | 2.73 | 1.74 | 2.87 | 0.90 | 0.89 |
| 3.65 | 0.72 | 0.79 | 1.16 | 0.96 | 1.88 | 0 | 4.88 | 2.70 | 0.45 | 0.19 | 3.20 | 1.57 | 3.00 | 0.58 | 0.60 |
| 3.75 | 0.67 | 0.79 | 1.28 | 0.90 | 1.72 | 0 | 4.83 | 2.69 | 0.54 | 0.22 | 3.64 | 0.46 | 3.37 | 0.72 | 0.35 |
| 3.85 | 0.66 | 0.73 | 1.26 | 0.94 | 1.53 | 0 | 4.37 | 2.31 | 0.37 | 0.51 | 3.63 | 0.15 | 1.28 | 0.58 | 0.27 |
| 3.95 | 0.75 | 0.63 | 1.24 | 1.04 | 1.24 | 0 | 3.32 | 3.27 | 0.38 | 0.92 | 2.99 | 0.15 | 0.36 | 0.55 | 0.12 |
| 4.05 | 0.58 | 0.58 | 1.20 | 1.04 | 1.04 | 0 | 2.52 | 2.67 | 0.59 | 1.39 | 2.25 | 0.32 | 0.58 | 0.49 | 0.06 |
| 4.15 | 0.49 | 0.39 | 1.27 | 0.92 | 0.95 | 0 | 2.26 | 2.53 | 0.81 | 1.66 | 2.21 | 0.58 | 0.33 | 0.49 | 0.02 |
| 4.25 | 0.42 | 0.44 | 1.41 | 0.97 | 1.00 | 0 | 1.72 | 2.72 | 0.70 | 1.56 | 1.51 | 0.85 | 0.10 | 0.43 | 0.03 |
| 4.35 | 0.45 | 0.58 | 1.61 | 1.02 | 1.28 | 0 | 0.89 | 2.81 | 0.56 | 1.46 | 1.16 | 1.23 | 0 | 0.49 | 0.02 |
| 4.45 | 0.53 | 0.66 | 1.67 | 1.06 | 1.44 | 0 | 0.41 | 2.48 | 0.91 | 1.29 | 1.00 | 1.73 | 0 | 0.29 | 0.06 |
| 4.55 | 0.66 | 0.89 | 1.54 | 1.10 | 1.45 | 0 | 0.27 | 2.48 | 0.69 | 1.13 | 0.89 | 2.30 | 0 | 0.32 | 0.14 |
| 4.65 | 0.86 | 1.21 | 1.15 | 1.30 | 1.18 | 0 | 0.10 | 1.84 | 0.72 | 1.04 | 0.72 | 2.54 | 0.09 | 0.33 | 0.19 |
| 4.75 | 1.03 | 1.60 | 0.84 | 1.57 | 0.85 | 0 | 0.07 | 1.26 | 0.78 | 0.92 | 0.52 | 2.83 | 0.17 | 0.34 | 0.25 |
| 4.85 | 1.24 | 1.77 | 0.69 | 1.68 | 0.71 | 0 | 0.03 | 0.89 | 0.77 | 0.78 | 0.46 | 3.12 | 0.08 | 0.24 | 0.33 |
| 4.95 | 1.32 | 2.09 | 0.53 | 1.70 | 0.60 | 0 | 0.03 | 0.62 | 0.81 | 0.65 | 0.39 | 3.12 | 0.08 | 0.27 | 0.42 |
| 5.05 | 1.37 | 1.80 | 0.40 | 1.59 | 0.60 | 0 | 0.04 | 0.15 | 0.77 | 0.55 | 0.35 | 2.77 | 0.07 | 0.29 | 0.50 |
| 5.15 | 1.32 | 1.83 | 0.30 | 1.42 | 0.67 | 0 | 0.05 | 0 | 1.05 | 0.45 | 0.33 | 2.36 | 0.57 | 0.25 | 0.59 |
| 5.25 | 1.24 | 1.49 | 0.27 | 1.29 | 0.73 | 0 | 0.16 | 0.07 | 0.63 | 0.43 | 0.38 | 1.77 | 0.89 | 0.27 | 0.60 |
| 5.35 | 1.13 | 1.50 | 0.32 | 1.07 | 0.76 | 0 | 0.35 | 0 | 0.84 | 0.33 | 0.60 | 1.22 | 0.66 | 0.36 | 0.60 |
| 5.45 | 1.10 | 0.97 | 0.44 | 0.95 | 0.84 | 0 | 0.47 | 0 | 0.74 | 0.35 | 0.65 | 0.83 | 0.96 | 0.44 | 0.89 |
| 5.55 | 1.04 | 0.81 | 0.67 | 0.88 | 0.97 | 0 | 0.59 | 0.31 | 1.01 | 0.43 | 0.70 | 0.51 | 1.17 | 0.53 | 0.93 |
| 5.65 | 1.00 | 0.66 | 0.80 | 0.79 | 1.15 | 0 | 0.85 | 0.24 | 1.01 | 0.71 | 0.98 | 0.30 | 1.13 | 0.83 | 1.03 |
| 5.75 | 0.97 | 0.58 | 0.98 | 0.78 | 1.37 | 0 | 0.82 | 0.40 | 1.02 | 1.08 | 1.08 | 0.19 | 1.49 | 1.02 | 1.03 |
| 5.85 | 0.88 | 0.58 | 1.17 | 0.78 | 1.57 | 0 | 0.82 | 0.39 | 1.33 | 1.09 | 1.16 | 0.12 | 1.16 | 1.11 | 1.02 |
| 5.95 | 0.81 | 0.67 | 1.28 | 0.76 | 1.71 | 0 | 0.91 | 0.43 | 1.12 | 1.12 | 1.18 | 0.11 | 1.12 | 0.94 | 0.88 |

At 875 K:

| r (Å) | O–O | O–K | O–V | O–Ag | O–Au | K–K | K–V | K–Ag | K–Au | V–V | V–Ag | V–Au | Ag–Ag | Ag–Au | Au–Au |
| --- | --- | --- | --- | --- | --- | --- | --- | --- | --- | --- | --- | --- | --- | --- | --- |
| 1.55 | 0 | 0 | 1.67 | 0 | 0 | 0 | 0 | 0 | 0 | 0 | 0 | 0 | 0 | 0 | 0 |
| 1.65 | 0 | 0 | 10.27 | 0 | 0 | 0 | 0 | 0 | 0 | 0 | 0 | 0 | 0 | 0 | 0 |
| 1.75 | 0 | 0 | 9.96 | 0 | 0.01 | 0 | 0 | 0 | 0 | 0 | 0 | 0 | 0 | 0 | 0 |
| 1.85 | 0 | 0 | 5.24 | 0 | 0.75 | 0 | 0 | 0 | 0 | 0 | 0 | 0 | 0 | 0 | 0 |
| 1.95 | 0 | 0 | 1.04 | 0.03 | 4.26 | 0 | 0 | 0 | 0 | 0 | 0 | 0 | 0 | 0 | 0 |
| 2.05 | 0 | 0 | 0.09 | 0.39 | 3.78 | 0 | 0 | 0 | 0 | 0 | 0 | 0 | 0 | 0 | 0 |
| 2.15 | 0 | 0 | 0.01 | 1.08 | 1.34 | 0 | 0 | 0 | 0 | 0 | 0 | 0 | 0 | 0 | 0 |
| 2.25 | 0.01 | 0.10 | 0 | 1.91 | 0.25 | 0 | 0 | 0 | 0 | 0 | 0 | 0 | 0 | 0 | 0 |
| 2.35 | 0.03 | 0.36 | 0 | 2.46 | 0.04 | 0 | 0 | 0 | 0 | 0 | 0 | 0 | 0 | 0 | 0 |
| 2.45 | 0.24 | 1.09 | 0.01 | 2.43 | 0.01 | 0 | 0 | 0 | 0 | 0 | 0 | 0 | 0 | 0.04 | 0 |
| 2.55 | 0.87 | 1.80 | 0.03 | 1.84 | 0.01 | 0 | 0 | 0 | 0 | 0 | 0 | 0.01 | 0 | 0.52 | 0.10 |
| 2.65 | 2.03 | 2.63 | 0.05 | 1.59 | 0.02 | 0 | 0 | 0 | 0 | 0 | 0 | 0.12 | 0 | 1.41 | 0.78 |
| 2.75 | 3.01 | 2.80 | 0.07 | 1.12 | 0.05 | 0 | 0 | 0.50 | 0.06 | 0 | 0 | 0.29 | 0.50 | 2.13 | 1.88 |
| 2.85 | 3.22 | 2.69 | 0.14 | 1.15 | 0.15 | 0 | 0 | 0 | 0.31 | 0.01 | 0.02 | 0.88 | 1.39 | 1.93 | 3.45 |
| 2.95 | 2.61 | 2.14 | 0.20 | 0.98 | 0.24 | 0 | 0 | 0.45 | 0.34 | 0.01 | 0.18 | 1.33 | 2.18 | 1.80 | 3.97 |
| 3.05 | 1.79 | 1.66 | 0.33 | 0.98 | 0.46 | 0 | 0.07 | 0.81 | 0.50 | 0.10 | 0.29 | 1.64 | 3.07 | 1.55 | 3.97 |
| 3.15 | 1.38 | 1.61 | 0.46 | 0.78 | 0.70 | 0 | 0.41 | 2.66 | 1.03 | 0.64 | 0.61 | 1.41 | 2.11 | 1.05 | 3.71 |
| 3.25 | 1.14 | 1.27 | 0.61 | 0.86 | 1.05 | 0 | 0.63 | 3.06 | 1.57 | 2.21 | 1.15 | 0.94 | 3.24 | 1.20 | 2.71 |
| 3.35 | 0.98 | 1.20 | 0.76 | 0.84 | 1.40 | 0 | 1.49 | 3.05 | 0.87 | 3.43 | 1.44 | 0.63 | 3.24 | 0.89 | 1.75 |
| 3.45 | 0.89 | 0.93 | 0.94 | 0.88 | 1.70 | 0 | 3.06 | 3.36 | 0.96 | 3.22 | 1.75 | 0.93 | 3.52 | 0.91 | 1.50 |
| 3.55 | 0.82 | 0.77 | 1.05 | 0.93 | 1.79 | 0 | 3.43 | 3.62 | 0.81 | 1.37 | 2.52 | 1.57 | 3.48 | 0.57 | 0.90 |
| 3.65 | 0.71 | 0.82 | 1.16 | 0.90 | 1.79 | 0 | 4.26 | 4.00 | 0.77 | 0.35 | 2.93 | 1.46 | 2.59 | 0.63 | 0.64 |
| 3.75 | 0.67 | 0.75 | 1.31 | 1.02 | 1.68 | 0 | 4.09 | 3.93 | 0.51 | 0.41 | 3.59 | 0.62 | 2.59 | 0.60 | 0.47 |
| 3.85 | 0.69 | 0.73 | 1.30 | 0.93 | 1.45 | 0 | 4.01 | 3.21 | 0.40 | 0.66 | 3.14 | 0.22 | 1.42 | 0.59 | 0.39 |
| 3.95 | 0.72 | 0.71 | 1.28 | 0.85 | 1.29 | 0 | 3.70 | 2.69 | 0.54 | 1.00 | 2.85 | 0.21 | 0.74 | 0.56 | 0.22 |
| 4.05 | 0.64 | 0.63 | 1.25 | 1.03 | 1.11 | 0 | 2.79 | 1.63 | 0.78 | 1.30 | 2.42 | 0.38 | 0.81 | 0.49 | 0.17 |
| 4.15 | 0.51 | 0.50 | 1.29 | 0.90 | 1.07 | 0 | 2.07 | 1.99 | 0.79 | 1.38 | 2.07 | 0.60 | 0.44 | 0.42 | 0.08 |
| 4.25 | 0.48 | 0.62 | 1.39 | 0.95 | 1.07 | 0 | 1.60 | 2.53 | 0.75 | 1.54 | 1.52 | 0.83 | 0.42 | 0.54 | 0.05 |
| 4.35 | 0.50 | 0.62 | 1.50 | 1.02 | 1.21 | 0 | 1.33 | 2.42 | 0.68 | 1.46 | 1.42 | 1.33 | 0.20 | 0.45 | 0.03 |
| 4.45 | 0.54 | 0.80 | 1.54 | 1.09 | 1.42 | 0 | 0.77 | 1.93 | 0.62 | 1.17 | 1.11 | 1.74 | 0.19 | 0.32 | 0.08 |
| 4.55 | 0.70 | 1.01 | 1.42 | 1.21 | 1.34 | 0 | 0.38 | 2.12 | 0.66 | 1.06 | 0.91 | 2.14 | 0.09 | 0.39 | 0.06 |
| 4.65 | 0.85 | 1.09 | 1.10 | 1.28 | 1.20 | 0 | 0.25 | 2.03 | 0.63 | 1.07 | 0.70 | 2.50 | 0 | 0.40 | 0.21 |
| 4.75 | 1.03 | 1.50 | 0.88 | 1.51 | 0.94 | 0 | 0.11 | 1.44 | 0.81 | 0.85 | 0.66 | 2.82 | 0 | 0.39 | 0.20 |
| 4.85 | 1.13 | 1.65 | 0.67 | 1.55 | 0.70 | 0 | 0.11 | 0.73 | 0.81 | 0.69 | 0.43 | 2.94 | 0.24 | 0.28 | 0.33 |
| 4.95 | 1.27 | 1.82 | 0.54 | 1.64 | 0.68 | 0 | 0.04 | 0.78 | 0.76 | 0.58 | 0.49 | 2.87 | 0.47 | 0.35 | 0.45 |
| 5.05 | 1.29 | 1.74 | 0.45 | 1.51 | 0.63 | 0 | 0.07 | 0.45 | 0.98 | 0.63 | 0.34 | 2.67 | 0.37 | 0.31 | 0.55 |
| 5.15 | 1.31 | 1.60 | 0.38 | 1.36 | 0.66 | 0 | 0.13 | 0.36 | 0.77 | 0.51 | 0.41 | 2.30 | 0.43 | 0.29 | 0.56 |
| 5.25 | 1.26 | 1.48 | 0.34 | 1.29 | 0.73 | 0 | 0.21 | 0.14 | 0.91 | 0.43 | 0.43 | 1.83 | 0.55 | 0.37 | 0.65 |
| 5.35 | 1.18 | 1.43 | 0.40 | 1.15 | 0.80 | 0 | 0.35 | 0.07 | 0.75 | 0.41 | 0.69 | 1.36 | 0.53 | 0.45 | 0.76 |
| 5.45 | 1.14 | 1.22 | 0.52 | 0.96 | 0.91 | 0 | 0.33 | 0.19 | 0.81 | 0.39 | 0.72 | 0.92 | 1.15 | 0.50 | 0.90 |
| 5.55 | 1.04 | 0.94 | 0.68 | 0.93 | 1.03 | 0 | 0.57 | 0.19 | 0.87 | 0.54 | 0.87 | 0.64 | 1.11 | 0.50 | 1.01 |
| 5.65 | 1.01 | 0.85 | 0.81 | 0.89 | 1.20 | 0 | 0.64 | 0 | 0.97 | 0.78 | 0.84 | 0.36 | 1.20 | 0.76 | 0.99 |
| 5.75 | 0.95 | 0.73 | 0.97 | 0.88 | 1.40 | 0 | 0.90 | 0.52 | 0.96 | 0.97 | 0.97 | 0.25 | 1.50 | 0.86 | 0.94 |
| 5.85 | 0.88 | 0.64 | 1.10 | 0.82 | 1.50 | 0 | 0.83 | 0.56 | 1.20 | 1.01 | 1.06 | 0.20 | 0.89 | 0.80 | 0.85 |
| 5.95 | 0.82 | 0.67 | 1.25 | 0.83 | 1.63 | 0 | 0.76 | 0.70 | 1.14 | 0.94 | 1.12 | 0.16 | 0.54 | 0.99 | 0.94 |

At 1075 K:

| r (Å) | O–O | O–K | O–V | O–Ag | O–Au | K–K | K–V | K–Ag | K–Au | V–V | V–Ag | V–Au | Ag–Ag | Ag–Au | Au–Au |
| --- | --- | --- | --- | --- | --- | --- | --- | --- | --- | --- | --- | --- | --- | --- | --- |
| 1.45 | 0 | 0 | 0.01 | 0 | 0 | 0 | 0 | 0 | 0 | 0 | 0 | 0 | 0 | 0 | 0 |
| 1.55 | 0 | 0 | 1.94 | 0 | 0 | 0 | 0 | 0 | 0 | 0 | 0 | 0 | 0 | 0 | 0 |
| 1.65 | 0 | 0 | 9.92 | 0 | 0 | 0 | 0 | 0 | 0 | 0 | 0 | 0 | 0 | 0 | 0 |
| 1.75 | 0 | 0 | 10.31 | 0 | 0.02 | 0 | 0 | 0 | 0 | 0 | 0 | 0 | 0 | 0 | 0 |
| 1.85 | 0 | 0 | 5.26 | 0 | 0.87 | 0 | 0 | 0 | 0 | 0 | 0 | 0 | 0 | 0 | 0 |
| 1.95 | 0 | 0 | 1.23 | 0.11 | 4.06 | 0 | 0 | 0 | 0 | 0 | 0 | 0 | 0 | 0 | 0 |
| 2.05 | 0 | 0 | 0.17 | 0.50 | 3.68 | 0 | 0 | 0 | 0 | 0 | 0 | 0 | 0 | 0 | 0 |
| 2.15 | 0 | 0 | 0.01 | 1.35 | 1.47 | 0 | 0 | 0 | 0 | 0 | 0 | 0 | 0 | 0 | 0 |
| 2.25 | 0.01 | 0.06 | 0 | 2.07 | 0.35 | 0 | 0 | 0 | 0 | 0 | 0 | 0 | 0 | 0 | 0 |
| 2.35 | 0.07 | 0.39 | 0.01 | 2.19 | 0.09 | 0 | 0 | 0 | 0 | 0 | 0 | 0 | 0 | 0 | 0 |
| 2.45 | 0.29 | 1.23 | 0.01 | 2.06 | 0.03 | 0 | 0 | 0 | 0 | 0 | 0 | 0 | 0 | 0.07 | 0.05 |
| 2.55 | 1.01 | 1.87 | 0.01 | 1.68 | 0.04 | 0 | 0 | 0 | 0 | 0 | 0 | 0.04 | 0.31 | 0.43 | 0.31 |
| 2.65 | 2.01 | 2.23 | 0.02 | 1.42 | 0.07 | 0 | 0 | 0 | 0 | 0 | 0.02 | 0.14 | 0 | 1.11 | 0.79 |
| 2.75 | 2.84 | 2.50 | 0.06 | 1.34 | 0.09 | 0 | 0 | 0 | 0.11 | 0 | 0.02 | 0.44 | 1.03 | 1.74 | 2.10 |
| 2.85 | 3.05 | 2.55 | 0.09 | 1.43 | 0.19 | 0 | 0 | 0 | 0.21 | 0.01 | 0.06 | 0.95 | 0.24 | 1.87 | 3.00 |
| 2.95 | 2.53 | 2.28 | 0.18 | 1.05 | 0.33 | 0 | 0 | 1.12 | 0.49 | 0.02 | 0.22 | 1.36 | 0.88 | 1.62 | 3.61 |
| 3.05 | 1.78 | 2.19 | 0.29 | 0.77 | 0.53 | 0 | 0.07 | 1.25 | 0.93 | 0.26 | 0.42 | 1.47 | 1.25 | 1.58 | 3.51 |
| 3.15 | 1.29 | 1.65 | 0.40 | 1.01 | 0.83 | 0 | 0.29 | 2.17 | 1.27 | 1.02 | 0.57 | 1.19 | 1.55 | 1.55 | 3.43 |
| 3.25 | 1.06 | 1.36 | 0.56 | 0.85 | 1.03 | 0 | 1.14 | 3.50 | 1.07 | 2.40 | 0.88 | 1.05 | 2.03 | 1.03 | 2.58 |
| 3.35 | 0.96 | 1.32 | 0.72 | 0.93 | 1.35 | 0 | 1.73 | 2.78 | 0.85 | 3.26 | 1.62 | 0.75 | 2.25 | 0.95 | 2.17 |
| 3.45 | 0.88 | 1.10 | 0.86 | 1.04 | 1.45 | 0 | 2.78 | 3.45 | 0.84 | 2.86 | 2.20 | 1.01 | 3.77 | 0.75 | 1.51 |
| 3.55 | 0.78 | 1.00 | 1.02 | 1.01 | 1.56 | 0 | 3.48 | 3.56 | 1.13 | 1.39 | 2.47 | 1.54 | 2.02 | 0.64 | 1.25 |
| 3.65 | 0.74 | 0.79 | 1.06 | 0.90 | 1.60 | 0 | 4.38 | 2.64 | 0.75 | 0.46 | 3.02 | 1.47 | 2.93 | 0.68 | 0.90 |
| 3.75 | 0.71 | 0.72 | 1.14 | 0.89 | 1.54 | 0 | 4.28 | 2.92 | 0.37 | 0.22 | 3.17 | 0.69 | 3.04 | 0.58 | 0.52 |
| 3.85 | 0.69 | 0.75 | 1.18 | 0.85 | 1.43 | 0 | 3.69 | 2.51 | 0.50 | 0.43 | 3.53 | 0.31 | 2.10 | 0.56 | 0.38 |
| 3.95 | 0.71 | 0.61 | 1.14 | 0.95 | 1.32 | 0 | 3.57 | 1.75 | 0.53 | 0.63 | 2.82 | 0.34 | 2.26 | 0.49 | 0.34 |
| 4.05 | 0.70 | 0.66 | 1.20 | 0.96 | 1.17 | 0 | 2.80 | 3.09 | 0.37 | 0.84 | 2.11 | 0.44 | 1.67 | 0.42 | 0.24 |
| 4.15 | 0.61 | 0.48 | 1.35 | 0.97 | 1.15 | 0 | 2.14 | 1.70 | 0.58 | 1.06 | 1.92 | 0.60 | 1.14 | 0.42 | 0.15 |
| 4.25 | 0.58 | 0.58 | 1.44 | 1.00 | 1.21 | 0 | 1.70 | 1.62 | 0.58 | 1.25 | 1.74 | 0.92 | 0.33 | 0.42 | 0.11 |
| 4.35 | 0.60 | 0.54 | 1.59 | 1.01 | 1.30 | 0 | 1.15 | 1.66 | 0.60 | 1.23 | 1.58 | 1.26 | 0.10 | 0.42 | 0.08 |
| 4.45 | 0.67 | 0.92 | 1.54 | 1.16 | 1.33 | 0 | 0.84 | 2.37 | 0.57 | 1.15 | 1.07 | 1.57 | 0.49 | 0.45 | 0.10 |
| 4.55 | 0.75 | 0.83 | 1.45 | 1.21 | 1.41 | 0 | 0.46 | 2.07 | 0.57 | 1.13 | 0.86 | 2.01 | 0.19 | 0.45 | 0.12 |
| 4.65 | 0.89 | 1.18 | 1.21 | 1.22 | 1.26 | 0 | 0.29 | 1.26 | 0.72 | 1.06 | 0.93 | 2.29 | 0 | 0.47 | 0.14 |
| 4.75 | 1.01 | 1.63 | 0.99 | 1.50 | 1.01 | 0 | 0.29 | 1.82 | 0.48 | 1.02 | 0.69 | 2.51 | 0.35 | 0.31 | 0.15 |
| 4.85 | 1.09 | 1.49 | 0.80 | 1.48 | 0.82 | 0 | 0.08 | 1.33 | 0.72 | 1.01 | 0.54 | 2.80 | 0.17 | 0.46 | 0.21 |
| 4.95 | 1.15 | 1.54 | 0.65 | 1.53 | 0.70 | 0 | 0.09 | 1.60 | 0.76 | 0.86 | 0.38 | 2.67 | 0.08 | 0.37 | 0.29 |
| 5.05 | 1.17 | 1.75 | 0.53 | 1.38 | 0.68 | 0 | 0.09 | 0.84 | 0.87 | 0.79 | 0.38 | 2.42 | 0.15 | 0.29 | 0.40 |
| 5.15 | 1.16 | 1.61 | 0.43 | 1.31 | 0.71 | 0 | 0.22 | 0.81 | 0.98 | 0.75 | 0.42 | 2.30 | 0.22 | 0.34 | 0.56 |
| 5.25 | 1.15 | 1.47 | 0.41 | 1.27 | 0.72 | 0 | 0.14 | 0.35 | 0.90 | 0.74 | 0.51 | 1.78 | 0.42 | 0.43 | 0.65 |
| 5.35 | 1.14 | 1.24 | 0.46 | 1.08 | 0.78 | 0 | 0.31 | 0.27 | 1.04 | 0.61 | 0.52 | 1.45 | 0.27 | 0.42 | 0.85 |
| 5.45 | 1.10 | 1.16 | 0.55 | 1.01 | 0.87 | 0 | 0.40 | 0.53 | 1.07 | 0.67 | 0.56 | 1.05 | 0.72 | 0.61 | 0.86 |
| 5.55 | 1.09 | 0.95 | 0.72 | 0.91 | 1.00 | 0 | 0.42 | 0.63 | 0.90 | 0.78 | 0.65 | 0.80 | 0.76 | 0.63 | 0.96 |
| 5.65 | 1.05 | 0.76 | 0.79 | 0.92 | 1.08 | 0 | 0.66 | 0.24 | 1.18 | 0.91 | 0.76 | 0.58 | 1.10 | 0.81 | 0.97 |
| 5.75 | 1.03 | 0.80 | 0.93 | 0.82 | 1.34 | 0 | 0.67 | 0.47 | 1.10 | 1.00 | 0.76 | 0.49 | 0.71 | 0.85 | 0.99 |
| 5.85 | 0.97 | 0.67 | 1.08 | 0.84 | 1.42 | 0 | 1.01 | 0.51 | 1.11 | 0.97 | 1.02 | 0.42 | 0.92 | 0.98 | 0.98 |
| 5.95 | 0.92 | 0.65 | 1.15 | 0.85 | 1.57 | 0 | 0.67 | 0.61 | 1.32 | 0.89 | 1.08 | 0.39 | 0.66 | 1.00 | 0.94 |

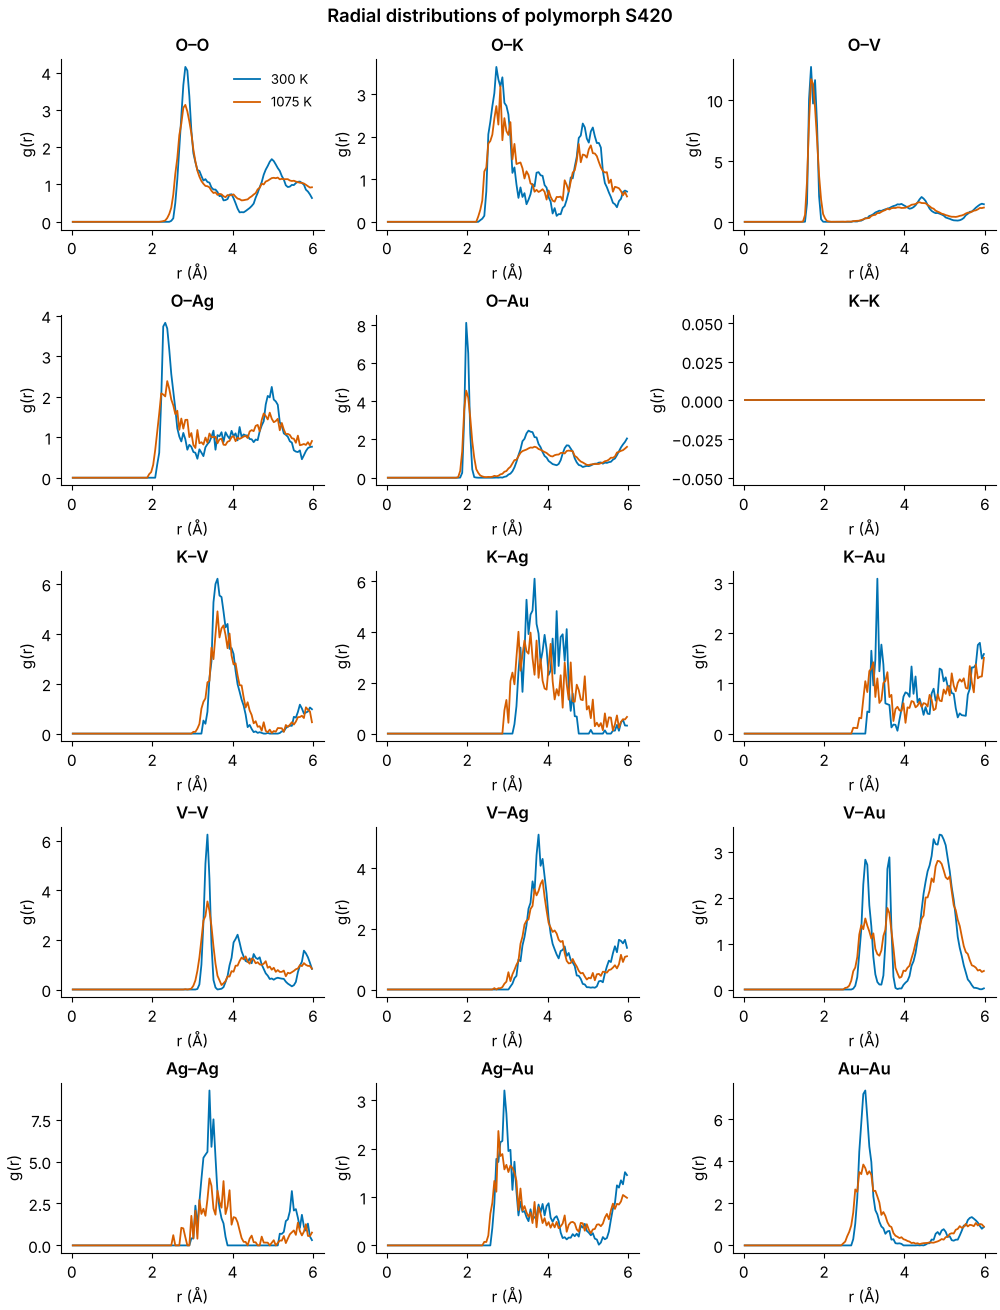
The radial distribution of each pair of elements in polymorph S420, at 300 and 1075 K.

The number of neighbours is the integral of 4πr²ρ g(r) out to the minimum after the first peak, on the finer steps. A peak under 0.8 doesn't count, and a pair is left out unless g(r), smoothed, then falls to under 1 and under 0.6 of the peak within the range gathered.

| T (K) | Pair | Peak (Å) | Height | Minimum (Å) | Of the second round the first | Of the first round the second |
| --- | --- | --- | --- | --- | --- | --- |
| 300 | O–O | 2.83 | 4.2 | 4.25 | 11.03 | 11.03 |
| 500 | O–O | 2.83 | 3.8 | 4.30 | 11.06 | 11.06 |
| 700 | O–O | 2.83 | 3.5 | 4.30 | 11.14 | 11.14 |
| 875 | O–O | 2.83 | 3.3 | 4.30 | 11.13 | 11.13 |
| 1075 | O–O | 2.83 | 3.1 | 4.30 | 10.90 | 10.90 |
| 300 | O–K | 2.73 | 3.6 | 3.50 | 0.23 | 8.15 |
| 500 | O–K | 2.88 | 3.4 | 4.25 | 0.33 | 11.85 |
| 700 | O–K | 2.73 | 3.3 | 4.20 | 0.32 | 11.57 |
| 875 | O–K | 2.78 | 2.8 | 4.20 | 0.32 | 11.44 |
| 1075 | O–K | 2.83 | 3.2 | 4.20 | 0.32 | 11.50 |
| 300 | O–V | 1.68 | 12.7 | 2.15 | 1.33 | 4.00 |
| 500 | O–V | 1.68 | 12.5 | 2.20 | 1.33 | 4.00 |
| 700 | O–V | 1.68 | 12.0 | 2.20 | 1.33 | 4.00 |
| 875 | O–V | 1.68 | 11.9 | 2.30 | 1.33 | 4.00 |
| 1075 | O–V | 1.68 | 11.7 | 2.30 | 1.33 | 4.00 |
| 300 | O–Ag | 2.33 | 3.8 | 3.15 | 0.28 | 5.01 |
| 500 | O–Ag | 2.38 | 3.2 | 3.15 | 0.28 | 5.02 |
| 700 | O–Ag | 2.38 | 2.8 | 3.25 | 0.30 | 5.46 |
| 875 | O–Ag | 2.48 | 2.6 | 3.40 | 0.34 | 6.12 |
| 1075 | O–Ag | 2.38 | 2.4 | 3.85 | 0.48 | 8.64 |
| 300 | O–Au | 1.98 | 8.1 | 2.40 | 0.50 | 2.00 |
| 500 | O–Au | 1.98 | 6.5 | 2.45 | 0.50 | 2.00 |
| 700 | O–Au | 1.98 | 5.7 | 2.45 | 0.50 | 2.00 |
| 875 | O–Au | 1.98 | 5.0 | 2.55 | 0.50 | 2.00 |
| 1075 | O–Au | 1.98 | 4.6 | 2.55 | 0.50 | 2.00 |
| 300 | K–V | 3.62 | 6.2 | 5.05 | 8.00 | 0.67 |
| 500 | K–V | 3.68 | 5.4 | 5.05 | 8.01 | 0.67 |
| 700 | K–V | 3.68 | 4.9 | 4.95 | 8.00 | 0.67 |
| 875 | K–V | 3.68 | 4.7 | 5.00 | 8.01 | 0.67 |
| 1075 | K–V | 3.62 | 4.9 | 5.00 | 7.97 | 0.66 |
| 300 | K–Au | 3.33 | 3.1 | 3.80 | 1.00 | 0.11 |
| 500 | K–Au | 3.28 | 2.0 | 3.80 | 0.97 | 0.11 |
| 700 | K–Au | 3.38 | 1.6 | 3.95 | 1.14 | 0.13 |
| 875 | K–Au | 3.23 | 1.8 | 3.90 | 1.09 | 0.12 |
| 1075 | K–Au | 3.23 | 1.4 | 4.05 | 1.22 | 0.14 |
| 300 | V–V | 3.38 | 6.2 | 3.70 | 2.00 | 2.00 |
| 500 | V–V | 3.38 | 4.9 | 3.70 | 2.01 | 2.01 |
| 700 | V–V | 3.38 | 4.1 | 3.75 | 2.04 | 2.04 |
| 875 | V–V | 3.38 | 3.6 | 3.75 | 2.08 | 2.08 |
| 1075 | V–V | 3.38 | 3.5 | 3.75 | 2.05 | 2.05 |
| 300 | V–Ag | 3.78 | 5.1 | 5.10 | 1.33 | 8.00 |
| 500 | V–Ag | 3.68 | 4.2 | 5.10 | 1.33 | 8.01 |
| 700 | V–Ag | 3.83 | 3.8 | 5.20 | 1.36 | 8.14 |
| 875 | V–Ag | 3.78 | 4.0 | 5.10 | 1.32 | 7.92 |
| 1075 | V–Ag | 3.88 | 3.6 | 5.05 | 1.30 | 7.82 |
| 300 | V–Au | 3.03 | 2.8 | 3.40 | 0.83 | 1.11 |
| 500 | V–Au | 3.03 | 2.1 | 3.40 | 0.83 | 1.11 |
| 700 | V–Au | 3.08 | 2.0 | 3.40 | 0.82 | 1.10 |
| 875 | V–Au | 3.03 | 1.6 | 3.40 | 0.80 | 1.07 |
| 1075 | V–Au | 3.03 | 1.5 | 3.40 | 0.80 | 1.06 |
| 300 | Ag–Ag | 3.43 | 9.2 | 4.00 | 1.00 | 1.00 |
| 500 | Ag–Ag | 3.43 | 7.1 | 4.25 | 1.00 | 1.00 |
| 700 | Ag–Ag | 3.48 | 5.3 | 4.45 | 1.00 | 1.00 |
| 875 | Ag–Ag | 3.48 | 3.8 | 4.70 | 1.00 | 1.00 |
| 1075 | Ag–Ag | 3.43 | 4.0 | 4.65 | 0.97 | 0.97 |
| 300 | Ag–Au | 2.93 | 3.2 | 5.25 | 3.00 | 0.67 |
| 500 | Ag–Au | 2.83 | 2.5 | 5.15 | 2.89 | 0.64 |
| 700 | Ag–Au | 2.83 | 2.7 | 5.00 | 2.79 | 0.62 |
| 875 | Ag–Au | 2.73 | 2.4 | 4.95 | 2.79 | 0.62 |
| 1075 | Ag–Au | 2.78 | 2.4 | 5.05 | 2.82 | 0.63 |
| 300 | Au–Au | 3.03 | 7.3 | 4.10 | 3.11 | 3.11 |
| 500 | Au–Au | 3.08 | 5.5 | 4.25 | 3.11 | 3.11 |
| 700 | Au–Au | 2.98 | 4.9 | 4.35 | 3.11 | 3.11 |
| 875 | Au–Au | 2.93 | 4.1 | 4.35 | 3.12 | 3.12 |
| 1075 | Au–Au | 2.98 | 3.8 | 4.40 | 3.13 | 3.13 |

### Vibrational spectra

Each element's spectrum is the power of the Fourier transform of its velocities, in overlapping windows of 4 ps, with the frequencies corrected for the time step. For comparison the 720 harmonic modes of the same box were found at 0 K by finite displacements, up to 31.5 THz, and none is imaginary beyond 0.3i THz. The difference between the two is from expansion and anharmonic motion.

The spectrum of O in 1/THz, smoothed by a Gaussian of σ = 0.30 THz, up to 36.2 THz and without the empty rows:

| THz | Harmonic | 300 K | 500 K | 700 K | 875 K | 1075 K |
| --- | --- | --- | --- | --- | --- | --- |
| 0.25 | 0.005 | 0.005 | 0.004 | 0.005 | 0.004 | 0.005 |
| 0.75 | 0.016 | 0.018 | 0.015 | 0.017 | 0.016 | 0.019 |
| 1.25 | 0.025 | 0.025 | 0.025 | 0.026 | 0.027 | 0.030 |
| 1.75 | 0.034 | 0.034 | 0.034 | 0.034 | 0.036 | 0.035 |
| 2.25 | 0.040 | 0.039 | 0.040 | 0.039 | 0.042 | 0.040 |
| 2.75 | 0.049 | 0.048 | 0.049 | 0.044 | 0.049 | 0.046 |
| 3.25 | 0.054 | 0.051 | 0.053 | 0.052 | 0.054 | 0.050 |
| 3.75 | 0.051 | 0.054 | 0.050 | 0.053 | 0.052 | 0.051 |
| 4.25 | 0.051 | 0.054 | 0.051 | 0.055 | 0.053 | 0.052 |
| 4.75 | 0.051 | 0.054 | 0.055 | 0.056 | 0.053 | 0.056 |
| 5.25 | 0.062 | 0.059 | 0.060 | 0.060 | 0.057 | 0.062 |
| 5.75 | 0.063 | 0.063 | 0.064 | 0.061 | 0.063 | 0.068 |
| 6.25 | 0.055 | 0.064 | 0.064 | 0.062 | 0.068 | 0.070 |
| 6.75 | 0.070 | 0.074 | 0.075 | 0.072 | 0.074 | 0.074 |
| 7.25 | 0.079 | 0.078 | 0.078 | 0.075 | 0.076 | 0.073 |
| 7.75 | 0.077 | 0.075 | 0.074 | 0.073 | 0.073 | 0.067 |
| 8.25 | 0.072 | 0.073 | 0.071 | 0.069 | 0.070 | 0.063 |
| 8.75 | 0.076 | 0.074 | 0.068 | 0.069 | 0.070 | 0.067 |
| 9.25 | 0.082 | 0.082 | 0.074 | 0.077 | 0.077 | 0.076 |
| 9.75 | 0.098 | 0.087 | 0.078 | 0.080 | 0.081 | 0.077 |
| 10.25 | 0.060 | 0.057 | 0.057 | 0.055 | 0.060 | 0.056 |
| 10.75 | 0.024 | 0.024 | 0.028 | 0.029 | 0.033 | 0.033 |
| 11.25 | 0.007 | 0.010 | 0.014 | 0.016 | 0.021 | 0.022 |
| 11.75 | 0.000 | 0.006 | 0.009 | 0.012 | 0.017 | 0.018 |
| 12.25 | 0.000 | 0.006 | 0.009 | 0.012 | 0.016 | 0.017 |
| 12.75 | 0.002 | 0.008 | 0.012 | 0.014 | 0.019 | 0.019 |
| 13.25 | 0.011 | 0.014 | 0.018 | 0.020 | 0.023 | 0.024 |
| 13.75 | 0.017 | 0.024 | 0.028 | 0.027 | 0.027 | 0.028 |
| 14.25 | 0.027 | 0.035 | 0.036 | 0.032 | 0.030 | 0.029 |
| 14.75 | 0.036 | 0.040 | 0.037 | 0.032 | 0.030 | 0.028 |
| 15.25 | 0.037 | 0.032 | 0.033 | 0.031 | 0.032 | 0.028 |
| 15.75 | 0.029 | 0.037 | 0.039 | 0.035 | 0.031 | 0.027 |
| 16.25 | 0.057 | 0.044 | 0.038 | 0.029 | 0.023 | 0.023 |
| 16.75 | 0.046 | 0.026 | 0.022 | 0.018 | 0.016 | 0.017 |
| 17.25 | 0.010 | 0.009 | 0.011 | 0.011 | 0.011 | 0.013 |
| 17.75 | 0.001 | 0.005 | 0.010 | 0.010 | 0.011 | 0.012 |
| 18.25 | 0.005 | 0.007 | 0.011 | 0.010 | 0.011 | 0.013 |
| 18.75 | 0.009 | 0.009 | 0.011 | 0.011 | 0.012 | 0.013 |
| 19.25 | 0.009 | 0.010 | 0.011 | 0.012 | 0.012 | 0.012 |
| 19.75 | 0.011 | 0.009 | 0.010 | 0.011 | 0.010 | 0.010 |
| 20.25 | 0.009 | 0.007 | 0.008 | 0.011 | 0.009 | 0.010 |
| 20.75 | 0.007 | 0.007 | 0.007 | 0.009 | 0.009 | 0.011 |
| 21.25 | 0.007 | 0.005 | 0.006 | 0.009 | 0.010 | 0.014 |
| 21.75 | 0.002 | 0.007 | 0.009 | 0.012 | 0.014 | 0.017 |
| 22.25 | 0.008 | 0.012 | 0.015 | 0.018 | 0.019 | 0.019 |
| 22.75 | 0.013 | 0.019 | 0.020 | 0.022 | 0.020 | 0.019 |
| 23.25 | 0.022 | 0.025 | 0.020 | 0.021 | 0.019 | 0.019 |
| 23.75 | 0.025 | 0.022 | 0.018 | 0.020 | 0.021 | 0.023 |
| 24.25 | 0.019 | 0.020 | 0.021 | 0.026 | 0.026 | 0.027 |
| 24.75 | 0.021 | 0.029 | 0.031 | 0.035 | 0.031 | 0.029 |
| 25.25 | 0.035 | 0.039 | 0.036 | 0.037 | 0.031 | 0.027 |
| 25.75 | 0.042 | 0.039 | 0.033 | 0.029 | 0.025 | 0.022 |
| 26.25 | 0.035 | 0.031 | 0.024 | 0.018 | 0.018 | 0.019 |
| 26.75 | 0.025 | 0.018 | 0.015 | 0.014 | 0.016 | 0.022 |
| 27.25 | 0.014 | 0.013 | 0.014 | 0.019 | 0.023 | 0.029 |
| 27.75 | 0.018 | 0.017 | 0.019 | 0.026 | 0.031 | 0.036 |
| 28.25 | 0.020 | 0.017 | 0.025 | 0.035 | 0.036 | 0.039 |
| 28.75 | 0.013 | 0.025 | 0.041 | 0.046 | 0.034 | 0.031 |
| 29.25 | 0.023 | 0.045 | 0.045 | 0.036 | 0.024 | 0.020 |
| 29.75 | 0.057 | 0.040 | 0.030 | 0.020 | 0.014 | 0.012 |
| 30.25 | 0.046 | 0.020 | 0.014 | 0.010 | 0.007 | 0.006 |
| 30.75 | 0.021 | 0.008 | 0.007 | 0.005 | 0.004 | 0.003 |
| 31.25 | 0.008 | 0.003 | 0.004 | 0.003 | 0.002 | 0.002 |
| 31.75 | 0.002 | 0.002 | 0.002 | 0.002 | 0.002 | 0.002 |
| 32.25 | 0.000 | 0.001 | 0.001 | 0.001 | 0.002 | 0.002 |
| 32.75 | 0.000 | 0.001 | 0.001 | 0.001 | 0.001 | 0.001 |
| 33.25 | 0.000 | 0.000 | 0.001 | 0.001 | 0.001 | 0.001 |
| 33.75 | 0.000 | 0.000 | 0.001 | 0.001 | 0.001 | 0.001 |
| 34.25 | 0.000 | 0.000 | 0.001 | 0.001 | 0.001 | 0.001 |
| 34.75 | 0.000 | 0.000 | 0.001 | 0.001 | 0.001 | 0.001 |
| 35.25 | 0.000 | 0.000 | 0.000 | 0.001 | 0.001 | 0.001 |
| 35.75 | 0.000 | 0.000 | 0.000 | 0.001 | 0.001 | 0.001 |
| 36.25 | 0.000 | 0.000 | 0.000 | 0.001 | 0.001 | 0.001 |

The spectrum of K in 1/THz, smoothed by a Gaussian of σ = 0.30 THz, up to 36.2 THz and without the empty rows:

| THz | Harmonic | 300 K | 500 K | 700 K | 875 K | 1075 K |
| --- | --- | --- | --- | --- | --- | --- |
| 0.25 | 0.005 | 0.004 | 0.004 | 0.005 | 0.005 | 0.007 |
| 0.75 | 0.014 | 0.018 | 0.019 | 0.023 | 0.024 | 0.029 |
| 1.25 | 0.039 | 0.042 | 0.049 | 0.049 | 0.063 | 0.065 |
| 1.75 | 0.088 | 0.096 | 0.096 | 0.094 | 0.117 | 0.097 |
| 2.25 | 0.198 | 0.169 | 0.154 | 0.139 | 0.176 | 0.141 |
| 2.75 | 0.375 | 0.295 | 0.250 | 0.220 | 0.263 | 0.235 |
| 3.25 | 0.276 | 0.303 | 0.328 | 0.310 | 0.308 | 0.347 |
| 3.75 | 0.166 | 0.244 | 0.304 | 0.339 | 0.283 | 0.354 |
| 4.25 | 0.196 | 0.256 | 0.248 | 0.288 | 0.246 | 0.245 |
| 4.75 | 0.227 | 0.220 | 0.195 | 0.182 | 0.179 | 0.147 |
| 5.25 | 0.208 | 0.147 | 0.127 | 0.111 | 0.101 | 0.098 |
| 5.75 | 0.086 | 0.071 | 0.073 | 0.076 | 0.063 | 0.068 |
| 6.25 | 0.033 | 0.037 | 0.042 | 0.046 | 0.043 | 0.042 |
| 6.75 | 0.017 | 0.021 | 0.029 | 0.028 | 0.030 | 0.032 |
| 7.25 | 0.016 | 0.015 | 0.020 | 0.021 | 0.022 | 0.023 |
| 7.75 | 0.012 | 0.014 | 0.015 | 0.015 | 0.017 | 0.017 |
| 8.25 | 0.012 | 0.012 | 0.013 | 0.012 | 0.013 | 0.011 |
| 8.75 | 0.012 | 0.010 | 0.009 | 0.010 | 0.010 | 0.008 |
| 9.25 | 0.007 | 0.007 | 0.006 | 0.007 | 0.007 | 0.006 |
| 9.75 | 0.005 | 0.006 | 0.004 | 0.005 | 0.006 | 0.005 |
| 10.25 | 0.003 | 0.003 | 0.003 | 0.004 | 0.005 | 0.004 |
| 10.75 | 0.001 | 0.002 | 0.002 | 0.003 | 0.003 | 0.003 |
| 11.25 | 0.000 | 0.001 | 0.001 | 0.002 | 0.002 | 0.002 |
| 11.75 | 0.000 | 0.001 | 0.001 | 0.001 | 0.002 | 0.002 |
| 12.25 | 0.000 | 0.001 | 0.001 | 0.001 | 0.001 | 0.002 |
| 12.75 | 0.000 | 0.000 | 0.001 | 0.001 | 0.001 | 0.001 |
| 13.25 | 0.000 | 0.000 | 0.001 | 0.001 | 0.001 | 0.001 |
| 13.75 | 0.000 | 0.000 | 0.001 | 0.001 | 0.001 | 0.001 |
| 14.25 | 0.000 | 0.000 | 0.001 | 0.001 | 0.001 | 0.001 |
| 14.75 | 0.000 | 0.000 | 0.000 | 0.000 | 0.001 | 0.001 |
| 15.25 | 0.000 | 0.000 | 0.000 | 0.000 | 0.000 | 0.001 |

The spectrum of V in 1/THz, smoothed by a Gaussian of σ = 0.30 THz, up to 36.2 THz and without the empty rows:

| THz | Harmonic | 300 K | 500 K | 700 K | 875 K | 1075 K |
| --- | --- | --- | --- | --- | --- | --- |
| 0.25 | 0.012 | 0.012 | 0.009 | 0.011 | 0.009 | 0.011 |
| 0.75 | 0.031 | 0.037 | 0.030 | 0.036 | 0.031 | 0.037 |
| 1.25 | 0.046 | 0.049 | 0.047 | 0.051 | 0.052 | 0.056 |
| 1.75 | 0.064 | 0.064 | 0.065 | 0.067 | 0.070 | 0.067 |
| 2.25 | 0.068 | 0.072 | 0.073 | 0.072 | 0.079 | 0.071 |
| 2.75 | 0.071 | 0.078 | 0.077 | 0.073 | 0.084 | 0.072 |
| 3.25 | 0.072 | 0.074 | 0.074 | 0.073 | 0.081 | 0.068 |
| 3.75 | 0.067 | 0.067 | 0.060 | 0.061 | 0.061 | 0.055 |
| 4.25 | 0.050 | 0.051 | 0.049 | 0.050 | 0.051 | 0.048 |
| 4.75 | 0.047 | 0.049 | 0.050 | 0.050 | 0.051 | 0.052 |
| 5.25 | 0.061 | 0.056 | 0.058 | 0.058 | 0.057 | 0.062 |
| 5.75 | 0.058 | 0.059 | 0.061 | 0.058 | 0.060 | 0.065 |
| 6.25 | 0.045 | 0.051 | 0.052 | 0.053 | 0.056 | 0.060 |
| 6.75 | 0.047 | 0.050 | 0.051 | 0.055 | 0.052 | 0.056 |
| 7.25 | 0.051 | 0.054 | 0.052 | 0.054 | 0.053 | 0.053 |
| 7.75 | 0.051 | 0.053 | 0.054 | 0.052 | 0.054 | 0.051 |
| 8.25 | 0.052 | 0.054 | 0.058 | 0.054 | 0.054 | 0.051 |
| 8.75 | 0.063 | 0.061 | 0.058 | 0.051 | 0.052 | 0.051 |
| 9.25 | 0.065 | 0.064 | 0.059 | 0.054 | 0.054 | 0.054 |
| 9.75 | 0.076 | 0.066 | 0.062 | 0.058 | 0.056 | 0.054 |
| 10.25 | 0.053 | 0.049 | 0.049 | 0.045 | 0.044 | 0.043 |
| 10.75 | 0.036 | 0.028 | 0.030 | 0.029 | 0.029 | 0.030 |
| 11.25 | 0.013 | 0.013 | 0.017 | 0.019 | 0.021 | 0.022 |
| 11.75 | 0.001 | 0.007 | 0.011 | 0.014 | 0.017 | 0.019 |
| 12.25 | 0.000 | 0.007 | 0.010 | 0.014 | 0.017 | 0.019 |
| 12.75 | 0.002 | 0.009 | 0.012 | 0.016 | 0.020 | 0.022 |
| 13.25 | 0.010 | 0.013 | 0.018 | 0.020 | 0.024 | 0.025 |
| 13.75 | 0.016 | 0.021 | 0.024 | 0.027 | 0.028 | 0.029 |
| 14.25 | 0.023 | 0.029 | 0.029 | 0.031 | 0.031 | 0.033 |
| 14.75 | 0.030 | 0.033 | 0.033 | 0.035 | 0.036 | 0.036 |
| 15.25 | 0.034 | 0.035 | 0.041 | 0.045 | 0.048 | 0.043 |
| 15.75 | 0.043 | 0.058 | 0.063 | 0.060 | 0.055 | 0.048 |
| 16.25 | 0.105 | 0.082 | 0.068 | 0.055 | 0.044 | 0.041 |
| 16.75 | 0.090 | 0.054 | 0.043 | 0.032 | 0.027 | 0.028 |
| 17.25 | 0.021 | 0.018 | 0.019 | 0.017 | 0.016 | 0.018 |
| 17.75 | 0.001 | 0.007 | 0.011 | 0.011 | 0.012 | 0.014 |
| 18.25 | 0.004 | 0.007 | 0.011 | 0.010 | 0.011 | 0.013 |
| 18.75 | 0.007 | 0.007 | 0.010 | 0.010 | 0.011 | 0.012 |
| 19.25 | 0.007 | 0.009 | 0.010 | 0.010 | 0.010 | 0.011 |
| 19.75 | 0.009 | 0.008 | 0.009 | 0.010 | 0.009 | 0.010 |
| 20.25 | 0.007 | 0.006 | 0.007 | 0.009 | 0.008 | 0.010 |
| 20.75 | 0.006 | 0.006 | 0.006 | 0.008 | 0.008 | 0.011 |
| 21.25 | 0.006 | 0.005 | 0.006 | 0.009 | 0.010 | 0.014 |
| 21.75 | 0.002 | 0.006 | 0.009 | 0.012 | 0.014 | 0.017 |
| 22.25 | 0.008 | 0.012 | 0.015 | 0.019 | 0.019 | 0.020 |
| 22.75 | 0.013 | 0.020 | 0.020 | 0.022 | 0.020 | 0.020 |
| 23.25 | 0.023 | 0.026 | 0.021 | 0.021 | 0.019 | 0.019 |
| 23.75 | 0.026 | 0.023 | 0.019 | 0.020 | 0.020 | 0.021 |
| 24.25 | 0.019 | 0.020 | 0.020 | 0.024 | 0.023 | 0.025 |
| 24.75 | 0.020 | 0.026 | 0.028 | 0.030 | 0.027 | 0.025 |
| 25.25 | 0.031 | 0.032 | 0.030 | 0.030 | 0.025 | 0.022 |
| 25.75 | 0.033 | 0.030 | 0.026 | 0.023 | 0.019 | 0.017 |
| 26.25 | 0.027 | 0.024 | 0.019 | 0.015 | 0.014 | 0.015 |
| 26.75 | 0.019 | 0.014 | 0.011 | 0.010 | 0.012 | 0.016 |
| 27.25 | 0.010 | 0.009 | 0.010 | 0.013 | 0.016 | 0.021 |
| 27.75 | 0.010 | 0.012 | 0.015 | 0.019 | 0.022 | 0.026 |
| 28.25 | 0.016 | 0.014 | 0.018 | 0.024 | 0.024 | 0.027 |
| 28.75 | 0.012 | 0.017 | 0.026 | 0.030 | 0.023 | 0.022 |
| 29.25 | 0.017 | 0.028 | 0.029 | 0.025 | 0.018 | 0.015 |
| 29.75 | 0.036 | 0.027 | 0.021 | 0.014 | 0.011 | 0.009 |
| 30.25 | 0.030 | 0.014 | 0.010 | 0.007 | 0.005 | 0.005 |
| 30.75 | 0.015 | 0.006 | 0.005 | 0.004 | 0.002 | 0.002 |
| 31.25 | 0.006 | 0.002 | 0.002 | 0.002 | 0.002 | 0.001 |
| 31.75 | 0.002 | 0.001 | 0.001 | 0.001 | 0.001 | 0.001 |
| 32.25 | 0.000 | 0.001 | 0.001 | 0.001 | 0.001 | 0.001 |
| 32.75 | 0.000 | 0.000 | 0.001 | 0.001 | 0.001 | 0.001 |
| 33.25 | 0.000 | 0.000 | 0.000 | 0.001 | 0.001 | 0.001 |
| 33.75 | 0.000 | 0.000 | 0.000 | 0.000 | 0.000 | 0.001 |
| 34.25 | 0.000 | 0.000 | 0.000 | 0.000 | 0.000 | 0.001 |

The spectrum of Ag in 1/THz, smoothed by a Gaussian of σ = 0.30 THz, up to 36.2 THz and without the empty rows:

| THz | Harmonic | 300 K | 500 K | 700 K | 875 K | 1075 K |
| --- | --- | --- | --- | --- | --- | --- |
| 0.25 | 0.099 | 0.067 | 0.064 | 0.077 | 0.073 | 0.072 |
| 0.75 | 0.247 | 0.239 | 0.246 | 0.255 | 0.268 | 0.294 |
| 1.25 | 0.300 | 0.382 | 0.418 | 0.396 | 0.443 | 0.484 |
| 1.75 | 0.384 | 0.388 | 0.417 | 0.426 | 0.438 | 0.402 |
| 2.25 | 0.285 | 0.316 | 0.318 | 0.328 | 0.293 | 0.257 |
| 2.75 | 0.248 | 0.250 | 0.218 | 0.198 | 0.171 | 0.161 |
| 3.25 | 0.207 | 0.142 | 0.121 | 0.107 | 0.105 | 0.105 |
| 3.75 | 0.100 | 0.079 | 0.065 | 0.068 | 0.062 | 0.067 |
| 4.25 | 0.047 | 0.040 | 0.038 | 0.040 | 0.036 | 0.039 |
| 4.75 | 0.016 | 0.021 | 0.021 | 0.023 | 0.023 | 0.024 |
| 5.25 | 0.008 | 0.014 | 0.013 | 0.015 | 0.016 | 0.017 |
| 5.75 | 0.008 | 0.012 | 0.011 | 0.012 | 0.012 | 0.014 |
| 6.25 | 0.008 | 0.010 | 0.009 | 0.009 | 0.010 | 0.011 |
| 6.75 | 0.005 | 0.007 | 0.007 | 0.007 | 0.008 | 0.009 |
| 7.25 | 0.006 | 0.006 | 0.006 | 0.006 | 0.007 | 0.006 |
| 7.75 | 0.005 | 0.005 | 0.005 | 0.005 | 0.005 | 0.005 |
| 8.25 | 0.004 | 0.004 | 0.004 | 0.004 | 0.004 | 0.004 |
| 8.75 | 0.004 | 0.003 | 0.003 | 0.003 | 0.004 | 0.004 |
| 9.25 | 0.003 | 0.003 | 0.003 | 0.003 | 0.003 | 0.003 |
| 9.75 | 0.002 | 0.002 | 0.002 | 0.002 | 0.003 | 0.003 |
| 10.25 | 0.001 | 0.002 | 0.002 | 0.002 | 0.002 | 0.002 |
| 10.75 | 0.000 | 0.001 | 0.001 | 0.001 | 0.002 | 0.002 |
| 11.25 | 0.000 | 0.001 | 0.001 | 0.001 | 0.001 | 0.002 |
| 11.75 | 0.000 | 0.000 | 0.001 | 0.001 | 0.001 | 0.001 |
| 12.25 | 0.000 | 0.000 | 0.000 | 0.001 | 0.001 | 0.001 |
| 12.75 | 0.000 | 0.000 | 0.000 | 0.000 | 0.001 | 0.001 |
| 13.25 | 0.000 | 0.000 | 0.000 | 0.000 | 0.001 | 0.001 |
| 13.75 | 0.000 | 0.000 | 0.000 | 0.000 | 0.000 | 0.001 |

The spectrum of Au in 1/THz, smoothed by a Gaussian of σ = 0.30 THz, up to 36.2 THz and without the empty rows:

| THz | Harmonic | 300 K | 500 K | 700 K | 875 K | 1075 K |
| --- | --- | --- | --- | --- | --- | --- |
| 0.25 | 0.063 | 0.067 | 0.051 | 0.060 | 0.054 | 0.075 |
| 0.75 | 0.213 | 0.239 | 0.220 | 0.244 | 0.242 | 0.278 |
| 1.25 | 0.319 | 0.345 | 0.359 | 0.372 | 0.399 | 0.439 |
| 1.75 | 0.362 | 0.377 | 0.405 | 0.408 | 0.408 | 0.393 |
| 2.25 | 0.362 | 0.330 | 0.333 | 0.329 | 0.308 | 0.251 |
| 2.75 | 0.223 | 0.203 | 0.184 | 0.167 | 0.173 | 0.146 |
| 3.25 | 0.113 | 0.102 | 0.108 | 0.097 | 0.104 | 0.094 |
| 3.75 | 0.065 | 0.067 | 0.067 | 0.065 | 0.061 | 0.061 |
| 4.25 | 0.039 | 0.043 | 0.041 | 0.041 | 0.039 | 0.040 |
| 4.75 | 0.025 | 0.027 | 0.027 | 0.027 | 0.026 | 0.028 |
| 5.25 | 0.020 | 0.018 | 0.019 | 0.019 | 0.019 | 0.022 |
| 5.75 | 0.010 | 0.012 | 0.013 | 0.013 | 0.015 | 0.018 |
| 6.25 | 0.006 | 0.009 | 0.011 | 0.012 | 0.013 | 0.015 |
| 6.75 | 0.009 | 0.011 | 0.013 | 0.013 | 0.013 | 0.014 |
| 7.25 | 0.012 | 0.014 | 0.015 | 0.014 | 0.013 | 0.013 |
| 7.75 | 0.015 | 0.015 | 0.015 | 0.014 | 0.014 | 0.012 |
| 8.25 | 0.017 | 0.016 | 0.016 | 0.014 | 0.014 | 0.012 |
| 8.75 | 0.020 | 0.016 | 0.014 | 0.011 | 0.011 | 0.010 |
| 9.25 | 0.012 | 0.012 | 0.010 | 0.009 | 0.008 | 0.007 |
| 9.75 | 0.009 | 0.009 | 0.008 | 0.007 | 0.006 | 0.006 |
| 10.25 | 0.008 | 0.008 | 0.007 | 0.006 | 0.005 | 0.006 |
| 10.75 | 0.012 | 0.007 | 0.007 | 0.005 | 0.004 | 0.005 |
| 11.25 | 0.005 | 0.004 | 0.004 | 0.004 | 0.003 | 0.003 |
| 11.75 | 0.000 | 0.002 | 0.002 | 0.003 | 0.003 | 0.003 |
| 12.25 | 0.000 | 0.001 | 0.002 | 0.002 | 0.002 | 0.003 |
| 12.75 | 0.000 | 0.001 | 0.002 | 0.002 | 0.003 | 0.003 |
| 13.25 | 0.002 | 0.002 | 0.002 | 0.003 | 0.003 | 0.003 |
| 13.75 | 0.002 | 0.003 | 0.003 | 0.003 | 0.004 | 0.004 |
| 14.25 | 0.003 | 0.004 | 0.004 | 0.004 | 0.004 | 0.004 |
| 14.75 | 0.004 | 0.005 | 0.005 | 0.004 | 0.004 | 0.004 |
| 15.25 | 0.005 | 0.005 | 0.005 | 0.004 | 0.005 | 0.004 |
| 15.75 | 0.005 | 0.006 | 0.006 | 0.005 | 0.004 | 0.004 |
| 16.25 | 0.009 | 0.007 | 0.006 | 0.005 | 0.003 | 0.003 |
| 16.75 | 0.010 | 0.005 | 0.004 | 0.003 | 0.002 | 0.002 |
| 17.25 | 0.002 | 0.002 | 0.002 | 0.001 | 0.001 | 0.001 |
| 17.75 | 0.000 | 0.001 | 0.001 | 0.001 | 0.001 | 0.001 |
| 18.25 | 0.000 | 0.000 | 0.000 | 0.001 | 0.001 | 0.001 |
| 29.75 | 0.001 | 0.000 | 0.000 | 0.000 | 0.000 | 0.000 |
| 30.25 | 0.001 | 0.000 | 0.000 | 0.000 | 0.000 | 0.000 |

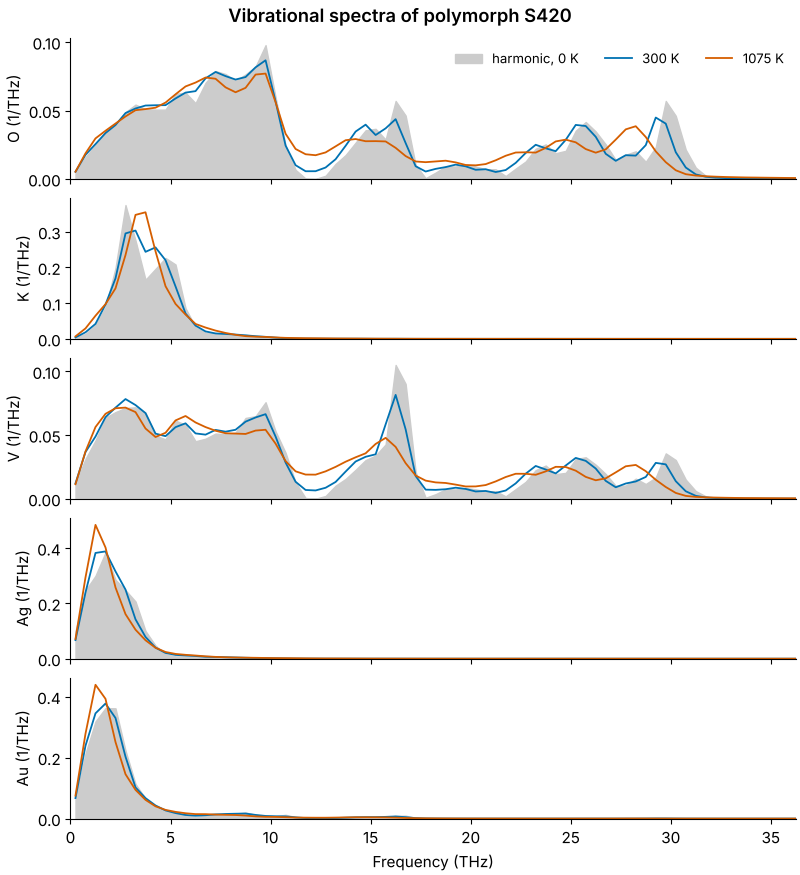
Each element's vibrational spectrum in polymorph S420, from its velocities at 300 and 1075 K, over the harmonic spectrum of the same box at 0 K (grey). Each curve has an area of 1.

Each element's mean frequency is the first moment of its spectrum before smoothing, from 0.2 THz to a quarter above the highest harmonic mode. Broad tails count in it, so it can rise while the peaks fall. The table has it in THz, with the error from the scatter between parts of the run, and its change from the harmonic one.

| Element | Harmonic | 300 K | 500 K | 700 K | 875 K | 1075 K |
| --- | --- | --- | --- | --- | --- | --- |
| O | 12.89 | 12.64 ± 0.09 (−2.0%) | 12.71 ± 0.06 (−1.4%) | 12.75 ± 0.12 (−1.1%) | 12.38 ± 0.12 (−4.0%) | 12.48 ± 0.08 (−3.2%) |
| K | 3.82 | 3.85 ± 0.04 (+0.7%) | 3.87 ± 0.01 (+1.5%) | 3.92 ± 0.02 (+2.7%) | 3.82 ± 0.04 (+0.1%) | 3.83 ± 0.06 (+0.4%) |
| V | 11.87 | 11.54 ± 0.10 (−2.8%) | 11.64 ± 0.04 (−2.0%) | 11.62 ± 0.12 (−2.1%) | 11.27 ± 0.10 (−5.0%) | 11.45 ± 0.07 (−3.6%) |
| Ag | 2.15 | 2.14 ± 0.03 (−0.2%) | 2.09 ± 0.06 (−2.8%) | 2.09 ± 0.04 (−2.6%) | 2.06 ± 0.02 (−4.0%) | 2.06 ± 0.04 (−4.0%) |
| Au | 2.75 | 2.69 ± 0.05 (−2.0%) | 2.73 ± 0.04 (−0.6%) | 2.61 ± 0.02 (−4.8%) | 2.58 ± 0.06 (−6.0%) | 2.51 ± 0.02 (−8.5%) |

## NMR shieldings of KV12Ag2Au9O36, polymorph S420

A magnetic field drives currents in the electrons, whose own field at a nucleus is −σB. The shielding tensor σ has principal values σ₁₁ ≤ σ₂₂ ≤ σ₃₃. Their mean is the isotropic shielding, which places a line under fast spinning. The span σ₃₃ − σ₁₁ and the skew, 3(mean − σ₂₂)/span, give the shape of a powder's line at rest. A spectrum shows shifts and not shieldings, δ = σ(reference) − σ, so each reference here is calculated too.

VASP finds the currents by linear response with gauge-including projectors (GIPAW), at a cutoff of 600 eV and with scalar relativity. It has that response neither for hybrids nor with the kinetic-energy density, so the functional is r²SCAN-L, the form of r²SCAN that takes the density's Laplacian in its place, on the structures as r²SCAN+rVV10 relaxed them. Its gaps are too narrow, which tends to stretch the differences between sites. The k-meshes are moved off Γ, which makes them converge faster, and each crystal is run on two. Their difference is the error bar, which leaves out the functional's error, vibrations and spin–orbit coupling. That last omission matters at and beside Au.

VASP lists each atom's tensor without and with the field of the sample's own magnetisation. The first is used here, and that field is added for a sphere from the valence electrons' susceptibility, since spherical cores add nothing to another nucleus's isotropic shielding. VASP has two approximations to that susceptibility, and this is the one called vGv, whereas its own second column takes pGv. The tensors are then averaged over the crystal's symmetry, of which VASP may use only a part.

Polymorph S420 has the space group P1 and 60 atoms in its cell. Taken as metals: Au.

For reference, V3AgO8, K2V8O21, Au2O3, V2O5 and Au are relaxed in the same way and put through the same calculation. They made up the lowest mixture of competing phases at 0 K in the learned potential of the structure search. DFT may favour another mixture, so a sample that split could hold other phases, with other spectra.

### KV12Ag2Au9O36, polymorph S420

Within 0.02 Å its space group is P1, and its cell of 60 atoms has these vectors in Å, which fix x, y and z: a₁ = (8.7668, 0.0000, 0.0000); a₂ = (4.3657, 8.3835, 0.0000); a₃ = (0.0553, 4.8291, 12.4694). Each atom's number in VASP's tables for this cell (a supercell has its own), its site and its fractional coordinates are:

```
  1 O1    0.08780 0.08599 0.11771
  2 O2    0.14898 0.24954 0.22768
  3 O3    0.70372 0.41540 0.91767
  4 O4    0.96471 0.06810 0.31572
  5 O5    0.38267 0.74426 0.76286
  6 O6    0.80693 0.38061 0.13085
  7 O7    0.02582 0.94480 0.68978
  8 O8    0.76553 0.90351 0.40136
  9 O9    0.17619 0.60413 0.84763
 10 O10   0.18361 0.88057 0.89610
 11 O11   0.65868 0.12525 0.62223
 12 O12   0.10936 0.56652 0.06168
 13 O13   0.72603 0.77309 0.75238
 14 O14   0.83914 0.87874 0.88459
 15 O15   0.32962 0.10953 0.59940
 16 O16   0.64141 0.71377 0.95632
 17 O17   0.05152 0.45838 0.45533
 18 O18   0.47013 0.05815 0.80423
 19 O19   0.69301 0.62470 0.37094
 20 O20   0.45930 0.53075 0.03231
 21 O21   0.85169 0.29741 0.53774
 22 O22   0.82432 0.58170 0.58031
 23 O23   0.36331 0.74375 0.25776
 24 O24   0.78775 0.22367 0.74869
 25 O25   0.39657 0.45187 0.44209
 26 O26   0.47321 0.56190 0.58693
 27 O27   0.99898 0.78042 0.28059
 28 O28   0.28261 0.39912 0.64880
 29 O29   0.72511 0.10556 0.10232
 30 O30   0.12560 0.73661 0.48778
 31 O31   0.36169 0.27633 0.01905
 32 O32   0.10637 0.21482 0.72845
 33 O33   0.52940 0.94364 0.18844
 34 O34   0.50042 0.22873 0.22732
 35 O35   0.99687 0.43562 0.94955
 36 O36   0.38815 0.90414 0.38080
 37 K1    0.49582 0.36540 0.81608
 38 V1    0.00252 0.19426 0.19707
 39 V2    0.96363 0.87192 0.37030
 40 V3    0.19342 0.79906 0.80211
 41 V4    0.83169 0.15032 0.65342
 42 V5    0.67042 0.85562 0.84645
 43 V6    0.65872 0.50576 0.00529
 44 V7    0.85438 0.49239 0.48911
 45 V8    0.49416 0.80485 0.30007
 46 V9    0.32432 0.53542 0.53542
 47 V10   0.29894 0.19274 0.69317
 48 V11   0.52802 0.14125 0.13582
 49 V12   0.16136 0.47274 0.97319
 50 Ag1   0.58053 0.69882 0.65252
 51 Ag2   0.97295 0.66762 0.67215
 52 Au1   0.36171 0.01456 0.48569
 53 Au2   0.70778 0.01654 0.51076
 54 Au3   0.05719 0.67259 0.17179
 55 Au4   0.10053 0.35645 0.33987
 56 Au5   0.40874 0.63728 0.14585
 57 Au6   0.44853 0.34053 0.33475
 58 Au7   0.79078 0.98505 0.99710
 59 Au8   0.04764 0.32212 0.84030
 60 Au9   0.13312 0.98404 0.00641
```

| Site | Atoms in the cell | Neighbours (within 1.2 times either atom's nearest, as they are or scaled by covalent radii, with no atom but hydrogen between; a cation among anions lists only those) |
| --- | --- | --- |
| O1 | 1 | 1 V at 1.65 Å; 1 Au at 1.97 Å |
| O2 | 1 | 1 V at 1.69 Å; 1 Au at 2.01 Å |
| O3 | 1 | 1 V at 1.61 Å; 1 K at 2.57 Å |
| O4 | 1 | 2 V at 1.76–1.79 Å |
| O5 | 1 | 1 V at 1.63 Å; 1 Ag at 2.25 Å; 1 K at 3.07 Å |
| O6 | 1 | 2 V at 1.74–1.80 Å |
| O7 | 1 | 2 V at 1.77–1.80 Å |
| O8 | 1 | 1 V at 1.69 Å; 1 Au at 2.01 Å |
| O9 | 1 | 2 V at 1.78–1.82 Å; 1 Ag at 2.68 Å; 1 K at 2.81 Å |
| O10 | 1 | 1 V at 1.66 Å; 1 Au at 1.96 Å |
| O11 | 1 | 1 V at 1.71 Å; 1 Au at 2.01 Å |
| O12 | 1 | 1 V at 1.64 Å; 1 Au at 1.98 Å |
| O13 | 1 | 1 V at 1.64 Å; 2 Ag at 2.31–2.35 Å |
| O14 | 1 | 1 V at 1.69 Å; 1 Au at 2.01 Å |
| O15 | 1 | 1 V at 1.64 Å; 1 Au at 1.96 Å |
| O16 | 1 | 2 V at 1.75–1.79 Å |
| O17 | 1 | 1 V at 1.69 Å; 1 Au at 2.02 Å |
| O18 | 1 | 2 V at 1.76–1.81 Å; 1 K at 3.07 Å |
| O19 | 1 | 2 V at 1.75–1.78 Å |
| O20 | 1 | 1 V at 1.71 Å; 1 Au at 2.02 Å |
| O21 | 1 | 2 V at 1.76–1.79 Å |
| O22 | 1 | 1 V at 1.65 Å; 2 Ag at 2.28–2.34 Å |
| O23 | 1 | 1 V at 1.67 Å; 1 Au at 2.00 Å |
| O24 | 1 | 1 V at 1.60 Å; 1 K at 2.60 Å |
| O25 | 1 | 1 V at 1.66 Å; 1 Au at 1.97 Å |
| O26 | 1 | 1 V at 1.63 Å; 1 Ag at 2.28 Å; 1 K at 2.98 Å |
| O27 | 1 | 1 V at 1.64 Å; 1 Au at 1.97 Å |
| O28 | 1 | 2 V at 1.78–1.81 Å; 1 K at 2.76 Å |
| O29 | 1 | 1 V at 1.69 Å; 1 Au at 2.01 Å |
| O30 | 1 | 2 V at 1.78–1.80 Å |
| O31 | 1 | 2 V at 1.78–1.79 Å; 1 K at 2.98 Å |
| O32 | 1 | 1 V at 1.69 Å; 1 Au at 2.00 Å |
| O33 | 1 | 2 V at 1.77–1.78 Å |
| O34 | 1 | 1 V at 1.64 Å; 1 Au at 1.98 Å |
| O35 | 1 | 1 V at 1.69 Å; 1 Au at 2.01 Å |
| O36 | 1 | 1 V at 1.66 Å; 1 Au at 1.96 Å |
| K1 | 1 | 8 O at 2.57–3.07 Å |
| V1 | 1 | 4 O at 1.65–1.79 Å |
| V2 | 1 | 4 O at 1.64–1.78 Å |
| V3 | 1 | 4 O at 1.63–1.82 Å |
| V4 | 1 | 4 O at 1.60–1.80 Å |
| V5 | 1 | 4 O at 1.64–1.81 Å |
| V6 | 1 | 4 O at 1.61–1.80 Å |
| V7 | 1 | 4 O at 1.65–1.78 Å |
| V8 | 1 | 4 O at 1.66–1.78 Å |
| V9 | 1 | 4 O at 1.63–1.81 Å |
| V10 | 1 | 4 O at 1.64–1.78 Å |
| V11 | 1 | 4 O at 1.64–1.79 Å |
| V12 | 1 | 4 O at 1.64–1.78 Å |
| Ag1 | 1 | 4 O at 2.25–2.31 Å |
| Ag2 | 1 | 3 O at 2.34–2.68 Å |
| Au1 | 1 | 2 O at 1.96 Å |
| Au2 | 1 | 2 O at 2.01 Å |
| Au3 | 1 | 2 O at 1.97–1.98 Å |
| Au4 | 1 | 2 O at 2.01–2.02 Å |
| Au5 | 1 | 2 O at 2.00–2.02 Å |
| Au6 | 1 | 2 O at 1.97 Å |
| Au7 | 1 | 2 O at 2.01 Å |
| Au8 | 1 | 2 O at 2.00–2.01 Å |
| Au9 | 1 | 2 O at 1.96 Å |

The main mesh makes the crystal repeat after at least 13.4 Å, with 4 k-points. On it r²SCAN-L's least direct gap is 1.39 eV. VASP's susceptibility, in 10⁻⁶ cm³ per mole of cells, and its tensors, in ppm, are:

```
Approximate magnetic susceptibility, vGv (10^-6 cm^3/mole)
     1       -280.529769         11.361740         -2.857507
     2         11.527177       -322.103555         11.968096
     3         -2.478648         11.334964       -307.476000

CSA tensor (J. Mason, Solid State Nucl. Magn. Reson. 2, 285 (1993))
  for chemical shielding  (including the isotropic core contribution)
  BDIR labels direction of applied magnetic field (i.e. B0)
  For BDIR==1, B0 along x-axis, etc.
  Induced field listed along cartesian directions for each BDIR
 ------------------------------------------------------------------------------------------
                 EXCLUDING G=0 CONTRIBUTION              INCLUDING G=0 CONTRIBUTION
 ------------------------------------------------------------------------------------------
  ion  BDIR            X           Y           Z                X           Y           Z
          (   iso_shield        span        skew ) (   iso_shield        span        skew )
 ------------------------------------------------------------------------------------------
    1     1    -601.5293   -127.8239   -119.4019        -595.2823   -127.9716   -119.3389
          2     -83.7748   -122.0472    200.2424         -83.8937   -115.2964    200.2023
          3     -54.9402    165.5565   -321.5361         -54.9061    165.5322   -314.9066
          (    -348.3709    649.5910      0.3682 ) (    -341.8284    650.0446      0.3674 )
    2     1      -9.0777    305.8108    221.9398          -2.8307    305.6631    222.0028
          2     217.3495   -634.2099   -290.7414         217.2307   -627.4591   -290.7815
          3     133.7700   -286.3419   -569.1509         133.8041   -286.3663   -562.5214
          (    -404.1462   1087.1328     -0.2461 ) (    -397.6037   1086.6958     -0.2467 )
    3     1   -1209.4924    -11.4017     -0.6972       -1203.2454    -11.5494     -0.6342
          2     -23.2069   -425.6474    487.9324         -23.3258   -418.8965    487.8924
          3      -9.1459    486.7993   -515.6303          -9.1118    486.7749   -509.0007
          (    -716.9234   1228.9715      0.5929 ) (    -710.3809   1229.3990      0.5923 )
    4     1    -386.0567    119.7778    -87.6028        -379.8096    119.6300    -87.5398
          2     115.4958   -409.8741   -201.4172         115.3770   -403.1233   -201.4572
          3     -90.1809   -209.4250   -360.1320         -90.1469   -209.4494   -353.5025
          (    -385.3543    493.5283      0.4249 ) (    -378.8118    493.3588      0.4258 )
    5     1    -247.3833   -314.1124   -273.4691        -241.1363   -314.2601   -273.4061
          2    -334.7035   -667.7424    -79.7575        -334.8223   -660.9916    -79.7975
          3    -279.9536    -82.3025   -814.0516        -279.9195    -82.3269   -807.4221
          (    -576.3925   1038.5560      0.2420 ) (    -569.8500   1038.4510      0.2416 )
    6     1    -380.1335    -99.7426     81.3580        -373.8864    -99.8903     81.4210
          2     -95.9212   -454.9022   -214.0180         -96.0401   -448.1514   -214.0580
          3      98.5853   -215.4808   -346.7644          98.6194   -215.5051   -340.1348
          (    -393.9334    510.1488      0.2870 ) (    -387.3909    510.2076      0.2887 )
    7     1    -330.7929    -10.0524     70.9509        -324.5459    -10.2002     71.0139
          2     -47.7550   -337.0752   -206.4389         -47.8739   -330.3244   -206.4789
          3      80.9430   -220.8163   -378.3520          80.9771   -220.8406   -371.7225
          (    -348.7400    460.0274      0.0086 ) (    -342.1976    460.1263      0.0108 )
    8     1      38.7813   -213.4579   -215.2271          45.0283   -213.6056   -215.1641
          2    -162.8629   -651.2819   -335.6836        -162.9818   -644.5311   -335.7237
          3    -138.9235   -326.8244   -600.5880        -138.8895   -326.8487   -593.9585
          (    -404.3629   1122.9127     -0.2956 ) (    -397.8204   1122.6020     -0.2961 )
    9     1    -310.1106     28.5867    -85.5801        -303.8635     28.4390    -85.5171
          2      25.8073   -313.7238   -149.2511          25.6885   -306.9730   -149.2911
          3    -113.5242   -164.7809   -226.1372        -113.4902   -164.8052   -219.5076
          (    -283.3239    378.1532      0.4107 ) (    -276.7814    378.1328      0.4111 )
   10     1    -653.2036    121.2754     28.6697        -646.9566    121.1277     28.7327
          2     125.0175   -195.4189    136.7850         124.8986   -188.6680    136.7449
          3      42.9120    128.5882   -130.0319          42.9461    128.5638   -123.4024
          (    -326.2181    675.5092     -0.1800 ) (    -319.6757    675.7922     -0.1805 )
   11     1     -13.5050    216.6581    195.3869          -7.2580    216.5104    195.4499
          2     128.7063   -569.8934   -410.6559         128.5875   -563.1426   -410.6959
          3     162.0981   -429.5419   -569.3365         162.1322   -429.5663   -562.7070
          (    -384.2450   1095.5292     -0.6425 ) (    -377.7025   1095.1138     -0.6433 )
   12     1    -679.7403    -21.6993     -9.9882        -673.4933    -21.8471     -9.9252
          2      14.6963   -195.8525    239.6159          14.5775   -189.1017    239.5758
          3      10.7951    223.1015   -280.5171          10.8292    223.0772   -273.8876
          (    -385.3700    676.8042      0.3900 ) (    -378.8275    677.2306      0.3890 )
   13     1    -996.4088    -40.3555    -22.4129        -990.1617    -40.5032    -22.3499
          2     -44.4342   -271.2518    370.8811         -44.5531   -264.5010    370.8410
          3     -35.4256    356.4258   -236.1807         -35.3916    356.4014   -229.5512
          (    -501.2804   1111.6122      0.3136 ) (    -494.7380   1112.0357      0.3130 )
   14     1      -1.7627    232.7282    238.9189           4.4843    232.5805    238.9819
          2     146.1516   -572.4991   -342.0174         146.0327   -565.7482   -342.0575
          3     169.6014   -345.5839   -611.8012         169.6355   -345.6082   -605.1717
          (    -395.3543   1088.2144     -0.4068 ) (    -388.8119   1087.8087     -0.4074 )
   15     1    -624.9710     14.1872      9.9969        -618.7239     14.0395     10.0599
          2       3.2943   -223.3503    218.7237           3.1754   -216.5995    218.6837
          3      -1.7196    218.6017   -203.9332          -1.6855    218.5773   -197.3037
          (    -350.7515    630.5282      0.3888 ) (    -344.2090    630.9283      0.3877 )
   16     1    -370.0314     43.9389    -86.9890        -363.7843     43.7912    -86.9260
          2      61.7221   -408.2103   -222.0998          61.6033   -401.4595   -222.1398
          3     -92.2851   -233.1547   -405.1699         -92.2510   -233.1790   -398.5403
          (    -394.4705    501.5469      0.0984 ) (    -387.9280    501.4603      0.0991 )
   17     1     -14.3002   -244.8021   -230.1750          -8.0531   -244.9499   -230.1120
          2    -192.3963   -617.6004   -334.5120        -192.5152   -610.8495   -334.5521
          3    -157.5545   -331.3369   -574.4343        -157.5205   -331.3613   -567.8048
          (    -402.1116   1086.0336     -0.3855 ) (    -395.5691   1085.7594     -0.3860 )
   18     1    -356.1641    -84.1027    107.2024        -349.9171    -84.2504    107.2654
          2     -78.6841   -375.5824   -183.6983         -78.8030   -368.8316   -183.7384
          3     102.2796   -189.2215   -361.1981         102.3137   -189.2459   -354.5686
          (    -364.3149    445.4996      0.4149 ) (    -357.7724    445.5536      0.4168 )
   19     1    -374.4905   -116.0710    114.8910        -368.2435   -116.2187    114.9539
          2    -125.6594   -439.1843   -225.3422        -125.7783   -432.4335   -225.3822
          3     141.7430   -220.9002   -324.2152         141.7770   -220.9245   -317.5857
          (    -379.2967    558.9398      0.4831 ) (    -372.7542    558.9842      0.4845 )
   20     1       2.7351   -202.4923   -183.2189           8.9821   -202.6401   -183.1559
          2    -149.9344   -628.0194   -440.4511        -150.0533   -621.2685   -440.4911
          3    -147.8018   -423.1246   -597.5005        -147.7678   -423.1489   -590.8709
          (    -407.5949   1153.7783     -0.5898 ) (    -401.0525   1153.4592     -0.5905 )
   21     1    -352.1822     91.2723    -50.4902        -345.9351     91.1246    -50.4272
          2     105.3747   -391.9203   -239.9379         105.2559   -385.1695   -239.9779
          3     -54.2821   -216.3559   -417.4651         -54.2480   -216.3802   -410.8356
          (    -387.1892    511.5531      0.0752 ) (    -380.6468    511.4249      0.0760 )
   22     1    -960.7999     31.5244     62.0092        -954.5529     31.3767     62.0722
          2      35.7224   -221.8206    344.3694          35.6036   -215.0698    344.3294
          3      48.6142    349.1781   -263.4735          48.6483    349.1538   -256.8440
          (    -482.0314   1073.6233      0.2996 ) (    -475.4889   1074.0311      0.2990 )
   23     1     -86.3027    345.4334    285.0687         -80.0557    345.2857    285.1317
          2     255.7970   -603.2880   -229.1104         255.6781   -596.5372   -229.1504
          3     177.0049   -235.8359   -585.1899         177.0390   -235.8602   -578.5604
          (    -424.9269   1060.4567     -0.1707 ) (    -418.3844   1060.0594     -0.1713 )
   24     1   -1215.4081    -28.8776    -23.9432       -1209.1611    -29.0253    -23.8802
          2     -11.6477   -545.4116    496.1296         -11.7666   -538.6608    496.0895
          3     -11.2936    513.9651   -418.0875         -11.2595    513.9408   -411.4580
          (    -726.3024   1243.8978      0.6378 ) (    -719.7599   1244.3096      0.6371 )
   25     1    -696.8961    -40.8316   -115.0900        -690.6490    -40.9793   -115.0270
          2     -52.3501   -175.1770    129.0191         -52.4689   -168.4261    128.9791
          3    -117.2696    146.4785   -169.4251        -117.2355    146.4541   -162.7956
          (    -347.1661    707.2268     -0.1795 ) (    -340.6236    707.6149     -0.1800 )
   26     1    -251.8100    281.9909    337.4972        -245.5630    281.8432    337.5602
          2     284.2632   -845.3487   -102.0542         284.1443   -838.5979   -102.0942
          3     380.9686   -104.3201   -716.1155         381.0027   -104.3444   -709.4859
          (    -604.4247   1118.0666      0.2139 ) (    -597.8823   1117.7413      0.2136 )
   27     1    -646.2695     36.1069     50.8468        -640.0225     35.9592     50.9098
          2       4.0833   -184.4709    230.1397           3.9645   -177.7201    230.0997
          3      17.2241    218.3928   -240.0091          17.2582    218.3685   -233.3796
          (    -356.9165    664.9820      0.3636 ) (    -350.3740    665.3957      0.3626 )
   28     1    -320.5917     78.3293    -52.4999        -314.3447     78.1815    -52.4369
          2      98.6134   -257.6274   -171.3076          98.4945   -250.8765   -171.3476
          3     -62.5948   -165.7910   -317.3612         -62.5607   -165.8153   -310.7317
          (    -298.5268    388.1009      0.5009 ) (    -291.9843    388.0066      0.5021 )
   29     1      21.1279   -259.8478   -227.9468          27.3750   -259.9955   -227.8838
          2    -155.7119   -693.9016   -340.4690        -155.8308   -687.1508   -340.5090
          3    -164.9844   -340.9874   -604.3655        -164.9503   -341.0117   -597.7360
          (    -425.7131   1164.1731     -0.3092 ) (    -419.1706   1163.8685     -0.3097 )
   30     1    -362.0924    -67.2722     69.4302        -355.8454    -67.4199     69.4932
          2     -78.9038   -336.0097   -201.7878         -79.0227   -329.2589   -201.8279
          3      96.8179   -203.3368   -330.7680          96.8520   -203.3611   -324.1385
          (    -342.9567    449.7614      0.4214 ) (    -336.4143    449.8433      0.4234 )
   31     1    -374.7479    -86.8534     94.7205        -368.5008    -87.0011     94.7835
          2     -86.7745   -366.0278   -188.7102         -86.8934   -359.2770   -188.7502
          3      93.8956   -192.8154   -371.7895          93.9297   -192.8397   -365.1599
          (    -370.8550    444.9710      0.4500 ) (    -364.3126    445.0430      0.4520 )
   32     1      18.1947   -225.5120   -222.0738          24.4417   -225.6598   -222.0108
          2    -126.0542   -656.8365   -341.5500        -126.1730   -650.0856   -341.5900
          3    -163.6451   -356.2067   -633.9395        -163.6110   -356.2310   -627.3100
          (    -424.1938   1139.4434     -0.3350 ) (    -417.6513   1139.1225     -0.3356 )
   33     1    -387.6668    123.0964    -84.5464        -381.4197    122.9487    -84.4835
          2     129.0429   -403.5949   -220.7238         128.9240   -396.8441   -220.7639
          3     -97.9644   -229.3882   -377.9690         -97.9303   -229.4125   -371.3395
          (    -389.7435    533.6750      0.4020 ) (    -383.2011    533.5151      0.4028 )
   34     1    -669.5071     46.2937     54.1921        -663.2601     46.1460     54.2551
          2      17.9698   -223.7491    203.6732          17.8509   -216.9983    203.6332
          3      33.8136    231.7566   -228.0507          33.8477    231.7323   -221.4211
          (    -373.7690    670.3510      0.3112 ) (    -367.2265    670.7470      0.3102 )
   35     1      16.3483    214.5167    189.0606          22.5953    214.3690    189.1236
          2     161.8992   -672.1236   -378.2270         161.7804   -665.3728   -378.2670
          3     111.6613   -355.1021   -651.8014         111.6953   -355.1264   -645.1719
          (    -435.8589   1151.3339     -0.3630 ) (    -429.3165   1150.8942     -0.3636 )
   36     1    -552.2048   -267.5484   -230.4675        -545.9578   -267.6961   -230.4045
          2    -154.1473   -176.3398    121.2884        -154.2662   -169.5889    121.2484
          3    -114.9764    105.8858   -278.4299        -114.9423    105.8615   -271.8003
          (    -335.6582    706.5729      0.0611 ) (    -329.1157    706.9620      0.0605 )
   37     1    1237.7444    -12.2155     11.5417        1243.9914    -12.3632     11.6046
          2      -5.9407   1239.8798      7.0864          -6.0596   1246.6306      7.0463
          3       7.9178      7.7325   1234.2157           7.9519      7.7081   1240.8452
          (    1237.2800     28.5742     -0.7278 ) (    1243.8224     28.7756     -0.7250 )
   38     1   -1387.1096     15.3973      3.7337       -1380.8626     15.2496      3.7967
          2      77.1661  -1361.6097      4.6079          77.0472  -1354.8589      4.5679
          3      65.2143     36.4649  -1378.0045          65.2484     36.4406  -1371.3750
          (   -1375.5746    122.0021      0.3996 ) (   -1369.0322    122.0022      0.3954 )
   39     1   -1354.7194    -35.3374    -11.2147       -1348.4723    -35.4851    -11.1517
          2     -93.7901  -1420.5693    -20.7049         -93.9090  -1413.8185    -20.7449
          3     -69.8880     -9.7264  -1386.8489         -69.8539     -9.7508  -1380.2193
          (   -1387.3792    168.6416     -0.0888 ) (   -1380.8367    168.6013     -0.0917 )
   40     1   -1348.2656    -62.9794    -22.0183       -1342.0186    -63.1271    -21.9554
          2     -86.6094  -1288.2848     57.6665         -86.7283  -1281.5340     57.6265
          3     -70.8176     91.8435  -1316.5818         -70.7835     91.8192  -1309.9523
          (   -1317.7108    218.4462      0.7618 ) (   -1311.1683    218.7896      0.7587 )
   41     1   -1436.8001     -3.4802     18.4772       -1430.5531     -3.6280     18.5402
          2      82.0231  -1362.2123     46.2199          81.9042  -1355.4615     46.1799
          3     105.9725     41.1429  -1390.9486         106.0065     41.1185  -1384.3191
          (   -1396.6537    184.7392      0.2687 ) (   -1390.1112    184.9332      0.2648 )
   42     1   -1469.3014    -15.6368     12.1065       -1463.0543    -15.7845     12.1695
          2      83.5071  -1407.6454     -5.5398          83.3882  -1400.8945     -5.5799
          3      92.8873      2.5726  -1431.7243          92.9214      2.5482  -1425.0947
          (   -1436.2237    134.7881     -0.4692 ) (   -1429.6812    134.8692     -0.4737 )
   43     1   -1435.2861     -1.3669     -9.0704       -1429.0390     -1.5146     -9.0074
          2     -79.4878  -1359.2962     32.2822         -79.6067  -1352.5454     32.2421
          3     -88.9280     34.3051  -1366.0275         -88.8939     34.2808  -1359.3980
          (   -1386.8699    165.6532      0.1521 ) (   -1380.3275    165.9884      0.1490 )
   44     1   -1467.6169     12.7867     -5.3772       -1461.3698     12.6390     -5.3142
          2     -66.7586  -1399.7157     28.0972         -66.8775  -1392.9648     28.0572
          3    -108.1882     -8.8830  -1408.8616        -108.1541     -8.9073  -1402.2321
          (   -1425.3980    144.5711     -0.3191 ) (   -1418.8556    144.8027     -0.3219 )
   45     1   -1424.8360     -6.6690     22.6044       -1418.5890     -6.8167     22.6674
          2      49.4445  -1368.7208     36.0310          49.3256  -1361.9700     35.9909
          3      60.5975     59.6937  -1367.0504          60.6316     59.6693  -1360.4209
          (   -1386.8691    143.4381      0.4932 ) (   -1380.3266    143.7190      0.4874 )
   46     1   -1375.1140     19.8730     63.9282       -1368.8670     19.7252     63.9912
          2      82.0230  -1327.8668    107.1139          81.9042  -1321.1160    107.0738
          3      80.1984     56.2769  -1308.1258          80.2325     56.2525  -1301.4963
          (   -1337.0355    227.8333      0.7858 ) (   -1330.4931    228.0534      0.7819 )
   47     1   -1387.7121     -7.4004    -19.5836       -1381.4650     -7.5481    -19.5206
          2     -96.9288  -1377.3648    -17.7109         -97.0477  -1370.6139    -17.7509
          3     -92.7706    -19.5576  -1427.1426         -92.7366    -19.5819  -1420.5131
          (   -1397.4065    164.2458     -0.2750 ) (   -1390.8640    164.3316     -0.2760 )
   48     1   -1375.8303    -35.3483      5.3806       -1369.5833    -35.4961      5.4436
          2    -120.8997  -1403.4482      7.6794        -121.0186  -1396.6974      7.6393
          3     -78.9632     -4.4243  -1375.3854         -78.9291     -4.4487  -1368.7559
          (   -1384.8880    175.6137     -0.0557 ) (   -1378.3455    175.7363     -0.0583 )
   49     1   -1408.2318     33.9483     -6.5869       -1401.9847     33.8005     -6.5239
          2      79.5768  -1437.3073    -24.7389          79.4579  -1430.5565    -24.7789
          3      55.4311     -6.9454  -1390.0995          55.4652     -6.9698  -1383.4700
          (   -1411.8795    128.7747     -0.5959 ) (   -1405.3371    128.4656     -0.5997 )
   50     1    3408.2743    102.3435   -136.9080        3414.5214    102.1958   -136.8451
          2     -44.1875   3457.0247   -167.6182         -44.3063   3463.7755   -167.6583
          3      23.7180    -95.0827   3420.8903          23.7521    -95.1070   3427.5198
          (    3428.7298    290.3606      0.3508 ) (    3435.2722    290.3637      0.3520 )
   51     1    3843.1385      7.3155      0.0290        3849.3856      7.1677      0.0919
          2      -8.8661   3853.0833   -147.2314          -8.9850   3859.8341   -147.2714
          3      31.1280   -115.3249   3858.2613          31.1621   -115.3492   3864.8908
          (    3851.4944    264.4496      0.0953 ) (    3858.0368    264.5218      0.0989 )
   52     1    4391.3244     46.3763    245.7047        4397.5714     46.2286    245.7677
          2     347.6593   6567.8499   1930.4363         347.5404   6574.6007   1930.3963
          3     408.1172   1891.9146   6500.1017         408.1512   1891.8903   6506.7312
          (    5819.7586   4151.4269      0.8432 ) (    5826.3011   4151.8447      0.8430 )
   53     1    4442.3688   -209.8251    321.3468        4448.6158   -209.9728    321.4098
          2      90.4333   6527.9662   1539.8878          90.3144   6534.7170   1539.8478
          3      31.3197   1520.8693   6296.7609          31.3537   1520.8450   6303.3904
          (    5755.6986   3566.3032      0.6896 ) (    5762.2411   3566.7417      0.6894 )
   54     1    4531.4145    -16.9196    -57.1100        4537.6615    -17.0673    -57.0470
          2     -34.8905   6404.1565   1840.5321         -35.0094   6410.9073   1840.4921
          3     -65.0418   1815.1273   6337.0636         -65.0078   1815.1029   6343.6931
          (    5757.5449   3689.4763      0.9717 ) (    5764.0873   3689.5869      0.9717 )
   55     1    4111.0605     89.8659     44.7114        4117.3076     89.7181     44.7743
          2      21.3611   6385.7448   1325.8147          21.2423   6392.4956   1325.7746
          3      77.9141   1358.5502   6316.8932          77.9482   1358.5258   6323.5227
          (    5604.5662   3586.7195      0.4984 ) (    5611.1086   3587.1274      0.4982 )
   56     1    4068.9234    142.7354    118.2340        4075.1705    142.5876    118.2970
          2      26.7821   6364.4002   1394.5464          26.6633   6371.1510   1394.5063
          3      58.0347   1412.5533   6310.0050          58.0688   1412.5290   6316.6345
          (    5581.1095   3680.2346      0.5280 ) (    5587.6520   3680.6388      0.5278 )
   57     1    4518.9764    -34.5454    109.2242        4525.2234    -34.6931    109.2872
          2      53.6847   6475.3231   1901.7142          53.5658   6482.0739   1901.6741
          3     101.7296   1931.6967   6291.3943         101.7637   1931.6724   6298.0238
          (    5761.8979   3887.6458      0.9233 ) (    5768.4404   3887.8565      0.9232 )
   58     1    4546.8803   -173.0662    235.2367        4553.1273   -173.2139    235.2997
          2    -176.5154   6586.6441   1588.3148        -176.6343   6593.3950   1588.2748
          3     234.4105   1540.2206   6417.0174         234.4446   1540.1962   6423.6470
          (    5850.1806   3677.5015      0.6197 ) (    5856.7231   3677.9146      0.6195 )
   59     1    4503.3186    254.3882   -295.3380        4509.5656    254.2405   -295.2750
          2     -61.8754   6752.1504   1548.9243         -61.9942   6758.9012   1548.8843
          3      85.1017   1453.4642   6691.3504          85.1357   1453.4399   6697.9799
          (    5982.2731   3747.2130      0.5882 ) (    5988.8156   3747.5615      0.5881 )
   60     1    4357.7720     46.2920    -60.7291        4364.0190     46.1442    -60.6662
          2     171.5779   6448.5113   2013.5220         171.4590   6455.2621   2013.4819
          3     -84.3223   1966.2907   6431.1959         -84.2883   1966.2663   6437.8254
          (    5745.8264   4162.4857      0.8690 ) (    5752.3688   4162.6176      0.8691 )
```

The susceptibility's mean is -303.4. For a cell of 916.5 Å³ that is -0.550×10⁻⁶ by volume, so the sample's own field adds −(8π/3) × (-0.550) = 4.61 ppm. Atom 1's tensor without that term has the diagonal -601.53, -122.05, -321.54, whose mean is -348.37. With the term, and averaged over like atoms, O1 has -343.77 ppm. Like atoms differ by at most 0.00 ppm before they are averaged.

| Site | σ₁₁ | σ₂₂ | σ₃₃ | Isotropic |
| --- | --- | --- | --- | --- |
| O1 | -629.1 | -423.2 | 21.0 | -343.8 |
| O2 | -987.7 | -310.0 | 99.0 | -399.5 |
| O3 | -1205.7 | -954.9 | 23.6 | -712.3 |
| O4 | -592.5 | -450.8 | -99.0 | -380.7 |
| O5 | -1049.3 | -655.3 | -10.8 | -571.8 |
| O6 | -620.0 | -438.4 | -109.5 | -389.3 |
| O7 | -573.5 | -345.8 | -113.1 | -344.1 |
| O8 | -1016.6 | -288.8 | 106.1 | -399.8 |
| O9 | -442.0 | -330.5 | -63.6 | -278.7 |
| O10 | -679.9 | -280.8 | -4.2 | -321.6 |
| O11 | -1044.7 | -144.7 | 50.4 | -379.6 |
| O12 | -675.5 | -468.4 | 1.6 | -380.8 |
| O13 | -994.7 | -612.5 | 117.2 | -496.7 |
| O14 | -1008.6 | -242.8 | 79.2 | -390.7 |
| O15 | -620.9 | -427.5 | 10.0 | -346.1 |
| O16 | -632.4 | -406.4 | -130.7 | -389.9 |
| O17 | -1010.4 | -257.6 | 75.5 | -397.5 |
| O18 | -551.6 | -421.6 | -105.8 | -359.7 |
| O19 | -609.1 | -465.0 | -49.9 | -374.7 |
| O20 | -1093.4 | -175.8 | 60.2 | -403.0 |
| O21 | -631.9 | -395.5 | -120.3 | -382.6 |
| O22 | -961.0 | -584.3 | 113.0 | -477.4 |
| O23 | -980.7 | -359.6 | 79.4 | -420.3 |
| O24 | -1211.8 | -985.8 | 32.5 | -721.7 |
| O25 | -717.7 | -299.9 | -10.1 | -342.6 |
| O26 | -1119.0 | -679.2 | -1.2 | -599.8 |
| O27 | -644.9 | -432.6 | 20.5 | -352.3 |
| O28 | -455.6 | -358.9 | -67.3 | -293.9 |
| O29 | -1063.2 | -300.8 | 100.7 | -421.1 |
| O30 | -531.6 | -401.9 | -81.5 | -338.4 |
| O31 | -555.4 | -433.3 | -110.1 | -366.3 |
| O32 | -1053.0 | -292.0 | 86.2 | -419.6 |
| O33 | -616.2 | -456.8 | -82.5 | -385.1 |
| O34 | -669.9 | -438.3 | 0.8 | -369.2 |
| O35 | -1076.5 | -291.6 | 74.4 | -431.3 |
| O36 | -677.5 | -345.2 | 29.5 | -331.1 |
| K1 | 1224.1 | 1248.7 | 1252.9 | 1241.9 |
| V1 | -1424.0 | -1386.9 | -1302.0 | -1371.0 |
| V2 | -1469.7 | -1377.5 | -1301.1 | -1382.8 |
| V3 | -1394.9 | -1368.4 | -1176.1 | -1313.1 |
| V4 | -1476.4 | -1408.2 | -1291.6 | -1392.0 |
| V5 | -1509.8 | -1410.1 | -1375.0 | -1431.6 |
| V6 | -1461.2 | -1390.3 | -1295.2 | -1382.3 |
| V7 | -1501.0 | -1405.1 | -1356.2 | -1420.8 |
| V8 | -1442.5 | -1405.4 | -1298.9 | -1382.3 |
| V9 | -1416.8 | -1391.7 | -1188.8 | -1332.4 |
| V10 | -1482.7 | -1377.5 | -1318.2 | -1392.8 |
| V11 | -1469.9 | -1376.8 | -1294.2 | -1380.3 |
| V12 | -1484.3 | -1381.5 | -1356.0 | -1407.3 |
| Ag1 | 3305.1 | 3399.3 | 3595.7 | 3433.3 |
| Ag2 | 3728.1 | 3847.3 | 3992.9 | 3856.1 |
| Au1 | 4331.7 | 4657.9 | 8483.5 | 5824.4 |
| Au2 | 4386.7 | 4940.8 | 7953.4 | 5760.3 |
| Au3 | 4515.0 | 4567.1 | 8204.4 | 5762.1 |
| Au4 | 4113.4 | 5013.7 | 7700.4 | 5609.2 |
| Au5 | 4069.1 | 4938.4 | 7749.7 | 5585.7 |
| Au6 | 4420.9 | 4570.1 | 8308.6 | 5766.5 |
| Au7 | 4395.5 | 5095.5 | 8073.3 | 5854.8 |
| Au8 | 4480.4 | 5252.4 | 8227.9 | 5986.9 |
| Au9 | 4272.1 | 4544.7 | 8434.5 | 5750.4 |

The coarser mesh makes the crystal repeat after at least 9.5 Å, with 2 k-points. On it r²SCAN-L's least direct gap is 1.41 eV. The ground state ran out of cycles before it met its tolerance, and is used because its last five changed the energy by at most 0.091 μeV per atom. VASP's susceptibility, in 10⁻⁶ cm³ per mole of cells, and its tensors, in ppm, are:

```
Approximate magnetic susceptibility, vGv (10^-6 cm^3/mole)
     1       -286.438218        -11.417165        -33.818808
     2        -11.668097       -331.580735          4.315826
     3        -33.841355          3.886027       -286.939952

CSA tensor (J. Mason, Solid State Nucl. Magn. Reson. 2, 285 (1993))
  for chemical shielding  (including the isotropic core contribution)
  BDIR labels direction of applied magnetic field (i.e. B0)
  For BDIR==1, B0 along x-axis, etc.
  Induced field listed along cartesian directions for each BDIR
 ------------------------------------------------------------------------------------------
                 EXCLUDING G=0 CONTRIBUTION              INCLUDING G=0 CONTRIBUTION
 ------------------------------------------------------------------------------------------
  ion  BDIR            X           Y           Z                X           Y           Z
          (   iso_shield        span        skew ) (   iso_shield        span        skew )
 ------------------------------------------------------------------------------------------
    1     1    -622.7125   -154.7231   -157.5088        -616.3635   -154.6327   -157.2366
          2     -82.5702   -111.3480    228.4692         -82.4431   -104.4772    228.5214
          3     -89.1544    161.2032   -336.3212         -88.7574    161.2924   -330.0022
          (    -356.7939    714.9699      0.3474 ) (    -350.2810    715.0423      0.3481 )
    2     1     -71.2808    302.3714    183.0786         -64.9318    302.4617    183.3508
          2     259.0058   -632.7759   -264.8196         259.1329   -625.9051   -264.7673
          3     106.8583   -295.4700   -526.6548         107.2552   -295.3807   -520.3358
          (    -410.2372   1018.0158     -0.3077 ) (    -403.7242   1018.0327     -0.3077 )
    3     1   -1202.9625    -16.9446      1.0614       -1196.6135    -16.8543      1.3336
          2     -29.3278   -428.2937    494.6289         -29.2007   -421.4229    494.6812
          3      -5.4874    494.1260   -526.9006          -5.0904    494.2152   -520.5816
          (    -719.3856   1223.6029      0.6232 ) (    -712.8727   1223.9484      0.6231 )
    4     1    -378.2156    128.7955    -93.8889        -371.8666    128.8859    -93.6167
          2     114.5513   -420.9501   -199.8054         114.6784   -414.0793   -199.7532
          3     -93.0449   -205.0009   -361.6461         -92.6479   -204.9116   -355.3271
          (    -386.9372    497.6926      0.4129 ) (    -380.4243    497.3917      0.4127 )
    5     1    -250.4614   -310.6159   -274.8559        -244.1124   -310.5256   -274.5837
          2    -343.8034   -667.7535    -77.9055        -343.6763   -660.8826    -77.8532
          3    -278.1128    -84.5960   -801.4838        -277.7158    -84.5068   -795.1648
          (    -573.2329   1034.7628      0.2375 ) (    -566.7200   1034.1623      0.2377 )
    6     1    -379.8037    -89.2683     69.8626        -373.4547    -89.1779     70.1348
          2     -90.8860   -475.1586   -200.7551         -90.7590   -468.2878   -200.7029
          3      92.2521   -207.7476   -362.0453          92.6491   -207.6584   -355.7263
          (    -405.6692    487.0464      0.2011 ) (    -399.1563    486.8406      0.2035 )
    7     1    -328.0033      4.9449     51.6358        -321.6543      5.0353     51.9080
          2     -47.3695   -345.1164   -196.4319         -47.2424   -338.2455   -196.3796
          3      82.4208   -222.3336   -380.0582          82.8178   -222.2443   -373.7392
          (    -351.0593    444.6581     -0.0591 ) (    -344.5463    444.7313     -0.0584 )
    8     1      54.6120   -220.3390   -219.0376          60.9610   -220.2486   -218.7654
          2    -168.9672   -648.5555   -328.2348        -168.8401   -641.6846   -328.1825
          3    -133.4759   -320.6060   -620.5823        -133.0789   -320.5168   -614.2633
          (    -404.8419   1141.8796     -0.2493 ) (    -398.3290   1141.3096     -0.2494 )
    9     1    -282.7472     29.8063   -109.8331        -276.3982     29.8967   -109.5609
          2      17.7551   -310.9125   -141.8459          17.8822   -304.0416   -141.7937
          3    -101.5189   -153.9026   -240.6516        -101.1219   -153.8134   -234.3326
          (    -278.1037    368.2353      0.2901 ) (    -271.5908    367.6521      0.2910 )
   10     1    -650.4429    100.7272     60.3244        -644.0940    100.8175     60.5966
          2     120.0699   -179.7134    129.9962         120.1970   -172.8426    130.0485
          3      43.2343    117.4052   -130.7006          43.6313    117.4945   -124.3816
          (    -320.2856    666.2586     -0.2046 ) (    -313.7727    666.6917     -0.2045 )
   11     1     -44.0906    202.1947    179.8822         -37.7416    202.2851    180.1544
          2     152.7333   -562.8995   -410.3605         152.8604   -556.0286   -410.3083
          3     167.6840   -420.9302   -552.9818         168.0810   -420.8410   -546.6628
          (    -386.6573   1053.9467     -0.6956 ) (    -380.1443   1053.9581     -0.6956 )
   12     1    -700.3530    -33.0208    -30.5674        -694.0040    -32.9305    -30.2952
          2      16.4182   -189.5624    264.0194          16.5452   -182.6915    264.0716
          3     -21.0724    233.6799   -294.0147         -20.6754    233.7692   -287.6958
          (    -394.6434    715.3462      0.4209 ) (    -388.1304    715.6531      0.4210 )
   13     1   -1014.9522    -38.6114    -53.3035       -1008.6032    -38.5211    -53.0313
          2     -22.7790   -266.0534    376.5333         -22.6519   -259.1825    376.5855
          3     -49.2615    372.3258   -226.6837         -48.8645    372.4151   -220.3647
          (    -502.5631   1149.8925      0.3087 ) (    -496.0502   1150.1193      0.3086 )
   14     1     -14.4740    223.2053    241.9335          -8.1250    223.2957    242.2057
          2     157.6522   -563.4714   -355.7145         157.7793   -556.6006   -355.6623
          3     176.4056   -347.9381   -619.6077         176.8026   -347.8488   -613.2887
          (    -399.1844   1088.5722     -0.4425 ) (    -392.6714   1088.6544     -0.4426 )
   15     1    -612.2109      2.9447      7.7962        -605.8619      3.0350      8.0684
          2      -7.9368   -213.1543    218.1132          -7.8097   -206.2835    218.1655
          3       5.4734    203.4511   -193.3715           5.8704    203.5404   -187.0525
          (    -339.5789    620.1985      0.3603 ) (    -333.0660    620.5187      0.3600 )
   16     1    -356.6676     46.5848    -86.4520        -350.3186     46.6752    -86.1798
          2      51.2071   -410.5705   -222.9140          51.3342   -403.6996   -222.8618
          3     -97.3551   -222.3027   -403.5887         -96.9581   -222.2134   -397.2698
          (    -390.2756    494.7353      0.0543 ) (    -383.7627    494.3594      0.0546 )
   17     1     -17.3575   -219.5695   -244.9540         -11.0085   -219.4792   -244.6818
          2    -192.0873   -627.3011   -325.5299        -191.9602   -620.4303   -325.4776
          3    -158.3757   -315.8114   -597.7753        -157.9787   -315.7222   -591.4563
          (    -414.1446   1082.3895     -0.3398 ) (    -407.6317   1081.7772     -0.3400 )
   18     1    -356.6180    -89.2828    117.1362        -350.2691    -89.1924    117.4085
          2     -84.2500   -361.3157   -185.9676         -84.1229   -354.4448   -185.9154
          3     108.1238   -182.0731   -363.3853         108.5208   -181.9838   -357.0664
          (    -360.4397    448.3698      0.4782 ) (    -353.9268    448.4414      0.4790 )
   19     1    -391.8208   -103.4777     96.9960        -385.4718   -103.3874     97.2682
          2    -107.6563   -457.9245   -205.7461        -107.5292   -451.0537   -205.6939
          3     148.6375   -224.4788   -324.1116         149.0345   -224.3896   -317.7927
          (    -391.2856    535.5849      0.4693 ) (    -384.7727    535.3850      0.4715 )
   20     1     -12.5789   -192.8833   -186.1168          -6.2300   -192.7930   -185.8446
          2    -136.9047   -642.3573   -435.2735        -136.7777   -635.4865   -435.2212
          3    -161.3405   -413.5688   -603.7011        -160.9435   -413.4796   -597.3821
          (    -419.5458   1141.0835     -0.5806 ) (    -413.0328   1140.5060     -0.5809 )
   21     1    -351.7244     89.9566    -36.0334        -345.3754     90.0470    -35.7612
          2     102.4352   -392.2399   -246.1179         102.5623   -385.3691   -246.0656
          3     -55.7249   -213.7469   -422.4848         -55.3279   -213.6577   -416.1658
          (    -388.8164    511.7076      0.0351 ) (    -382.3034    511.5410      0.0349 )
   22     1    -951.1193     44.6773     56.5568        -944.7703     44.7676     56.8290
          2      28.7342   -211.9077    344.0673          28.8612   -205.0369    344.1195
          3      41.9589    349.0391   -271.4553          42.3559    349.1284   -265.1364
          (    -478.1608   1064.4944      0.3128 ) (    -471.6479   1064.9132      0.3127 )
   23     1    -147.4631    347.3187    224.9704        -141.1141    347.4090    225.2426
          2     303.2034   -610.6651   -185.3750         303.3305   -603.7943   -185.3228
          3     151.5572   -251.9033   -542.1735         151.9542   -251.8140   -535.8545
          (    -433.4339    995.8399     -0.2094 ) (    -426.9210    996.0007     -0.2093 )
   24     1   -1233.4772    -40.1844    -53.6408       -1227.1282    -40.0940    -53.3686
          2      -4.4420   -535.5095    504.3326          -4.3150   -528.6387    504.3848
          3     -31.5722    531.2332   -431.1592         -31.1752    531.3225   -424.8402
          (    -733.3820   1274.5796      0.6349 ) (    -726.8690   1274.8063      0.6347 )
   25     1    -715.2686    -42.2456   -113.0188        -708.9196    -42.1553   -112.7466
          2     -52.5521   -172.4643    133.3482         -52.4250   -165.5935    133.4004
          3    -151.7750    156.9997   -158.0999        -151.3780    157.0890   -151.7809
          (    -348.6109    748.9204     -0.1798 ) (    -342.0980    748.9383     -0.1799 )
   26     1    -275.1864    274.8839    288.1064        -268.8375    274.9743    288.3787
          2     303.0060   -842.8451    -68.7186         303.1331   -835.9743    -68.6664
          3     361.3183   -104.4883   -679.4902         361.7153   -104.3990   -673.1712
          (    -599.1739   1054.2862      0.2064 ) (    -592.6610   1054.5391      0.2066 )
   27     1    -627.5207     14.8063     76.2163        -621.1717     14.8966     76.4885
          2      -0.5552   -170.1471    222.0483          -0.4281   -163.2762    222.1005
          3      32.5567    213.3142   -252.5665          32.9537    213.4034   -246.2475
          (    -350.0781    649.5764      0.3511 ) (    -343.5651    650.0792      0.3507 )
   28     1    -334.8619     57.6713    -40.3903        -328.5129     57.7616    -40.1181
          2     110.5262   -240.3207   -182.0691         110.6532   -233.4499   -182.0169
          3     -64.3817   -174.5287   -317.0039         -63.9848   -174.4394   -310.6849
          (    -297.3955    401.5463      0.5332 ) (    -290.8826    401.4882      0.5333 )
   29     1      31.4501   -264.7422   -238.5378          37.7991   -264.6519   -238.2656
          2    -165.0644   -691.9132   -338.9813        -164.9374   -685.0423   -338.9290
          3    -154.5072   -335.0176   -624.7521        -154.1102   -334.9283   -618.4331
          (    -428.4051   1181.9191     -0.2760 ) (    -421.8921   1181.3182     -0.2761 )
   30     1    -376.1533    -28.0922     30.2204        -369.8043    -28.0018     30.4926
          2     -66.9711   -373.4391   -177.3330         -66.8440   -366.5682   -177.2807
          3      92.6421   -207.8131   -329.9977          93.0391   -207.7239   -323.6787
          (    -359.8634    412.5002      0.2968 ) (    -353.3504    412.4127      0.2985 )
   31     1    -391.2233    -54.7888     62.6847        -384.8744    -54.6984     62.9569
          2     -69.7730   -397.5562   -170.5890         -69.6459   -390.6854   -170.5367
          3      86.6959   -193.8247   -379.0423          87.0929   -193.7355   -372.7234
          (    -389.2740    406.6680      0.3188 ) (    -382.7610    406.6267      0.3205 )
   32     1      28.0027   -200.3719   -210.6740          34.3517   -200.2815   -210.4017
          2    -144.9908   -674.0638   -335.7061        -144.8637   -667.1930   -335.6538
          3    -136.5734   -333.7708   -613.8714        -136.1764   -333.6815   -607.5524
          (    -419.9775   1120.8269     -0.2992 ) (    -413.4646   1120.2417     -0.2993 )
   33     1    -389.5523    132.0086    -87.7618        -383.2033    132.0989    -87.4896
          2     134.7149   -412.2213   -225.6731         134.8419   -405.3504   -225.6209
          3    -106.8458   -235.0633   -372.5335        -106.4488   -234.9741   -366.2145
          (    -391.4357    552.4832      0.4164 ) (    -384.9228    552.2228      0.4162 )
   34     1    -659.7364     39.2658     68.2030        -653.3874     39.3561     68.4752
          2      11.6967   -216.9542    204.8163          11.8237   -210.0833    204.8685
          3      51.2724    227.2751   -246.7284          51.6694    227.3643   -240.4094
          (    -374.4730    658.4364      0.3227 ) (    -367.9600    658.9182      0.3223 )
   35     1     -51.6281    213.5668    158.1049         -45.2791    213.6571    158.3771
          2     201.7552   -675.6934   -351.2011         201.8823   -668.8226   -351.1488
          3      60.1123   -364.6599   -604.2875          60.5093   -364.5706   -597.9686
          (    -443.8697   1062.6980     -0.4309 ) (    -437.3568   1062.5988     -0.4310 )
   36     1    -590.8358   -264.6142   -271.2447        -584.4868   -264.5238   -270.9725
          2    -143.6750   -175.2649    145.8581        -143.5479   -168.3941    145.9103
          3    -145.0729    103.9019   -289.6182        -144.6759    103.9911   -283.2992
          (    -351.9063    765.7944      0.0390 ) (    -345.3933    765.5940      0.0394 )
   37     1    1239.8762    -13.9237     11.4202        1246.2252    -13.8333     11.6924
          2      -5.6950   1242.9185      8.1115          -5.5679   1249.7893      8.1638
          3       8.5601     11.5422   1235.1629           8.9571     11.6314   1241.4819
          (    1239.3192     32.2628     -0.7411 ) (    1245.8321     32.5931     -0.7550 )
   38     1   -1355.0107     83.5192    -13.5948       -1348.6617     83.6095    -13.3226
          2      45.9398  -1404.2692     28.9620          46.0669  -1397.3984     29.0142
          3      77.2750     52.4230  -1362.1920          77.6720     52.5123  -1355.8731
          (   -1373.8240    171.9606      0.2665 ) (   -1367.3110    172.1227      0.2746 )
   39     1   -1440.7992    -10.0959    -22.9616       -1434.4503    -10.0055    -22.6894
          2     -29.6106  -1441.8086    -24.1777         -29.4835  -1434.9377    -24.1255
          3     -83.0662      1.9993  -1379.4722         -82.6692      2.0886  -1373.1533
          (   -1420.6933    134.8248      0.1953 ) (   -1414.1804    134.0685      0.1921 )
   40     1   -1418.5547    -28.2289    -27.0050       -1412.2057    -28.1385    -26.7328
          2     -33.1906  -1323.2626     52.0490         -33.0635  -1316.3918     52.1012
          3     -91.9041     84.3414  -1311.0500         -91.5071     84.4307  -1304.7310
          (   -1350.9558    218.2395      0.4157 ) (   -1344.4428    218.0419      0.4155 )
   41     1   -1419.2229      4.3692     17.4233       -1412.8739      4.4595     17.6956
          2      73.7914  -1364.7053     38.1625          73.9185  -1357.8344     38.2148
          3     116.6782     30.7154  -1402.3987         117.0752     30.8047  -1396.0797
          (   -1395.4423    177.7461      0.1849 ) (   -1388.9293    178.6118      0.1815 )
   42     1   -1449.7036     -9.3710     16.0861       -1443.3546     -9.2806     16.3583
          2      59.6963  -1430.0409    -20.1886          59.8233  -1423.1700    -20.1363
          3      90.6072     -1.9506  -1432.7609          91.0042     -1.8613  -1426.4420
          (   -1437.5018    119.0345     -0.3825 ) (   -1430.9889    119.6805     -0.3859 )
   43     1   -1445.5188     -5.7618    -23.9296       -1439.1698     -5.6715    -23.6574
          2     -62.1925  -1363.3927     28.0748         -62.0654  -1356.5218     28.1271
          3    -112.7041     36.2098  -1350.5564        -112.3071     36.2990  -1344.2375
          (   -1386.4893    195.0194      0.0193 ) (   -1379.9764    194.6381      0.0175 )
   44     1   -1503.8526      4.9169      2.1886       -1497.5036      5.0073      2.4609
          2     -43.8398  -1394.0680     23.8722         -43.7127  -1387.1972     23.9244
          3    -121.5841     -6.3930  -1395.2203        -121.1871     -6.3037  -1388.9014
          (   -1431.0470    170.7970     -0.5373 ) (   -1424.5341    170.4156     -0.5416 )
   45     1   -1401.6401     62.6628     57.9331       -1395.2911     62.7532     58.2053
          2      38.5819  -1404.7176     36.3191          38.7089  -1397.8468     36.3713
          3      76.0508     67.1593  -1342.2219          76.4478     67.2486  -1335.9029
          (   -1382.8599    192.9701      0.7312 ) (   -1376.3469    193.4309      0.7308 )
   46     1   -1343.6949     83.3165     73.5461       -1337.3459     83.4068     73.8183
          2      46.7454  -1320.7687     95.5790          46.8725  -1313.8978     95.6312
          3      84.1433     46.3856  -1311.1817          84.5403     46.4749  -1304.8627
          (   -1325.2151    228.0838      0.7976 ) (   -1318.7022    228.8879      0.7929 )
   47     1   -1370.8416     -3.3542    -27.9519       -1364.4927     -3.2638    -27.6797
          2    -115.6889  -1370.6336      1.3621        -115.5619  -1363.7628      1.4144
          3     -85.5277    -58.1972  -1429.6471         -85.1307    -58.1080  -1423.3281
          (   -1390.3741    184.3598     -0.2846 ) (   -1383.8612    183.9259     -0.2832 )
   48     1   -1443.8955    -25.9365     20.8933       -1437.5465    -25.8461     21.1655
          2     -56.9820  -1431.4168    -10.1261         -56.8549  -1424.5459    -10.0739
          3     -91.7257      8.9480  -1372.2315         -91.3287      9.0373  -1365.9125
          (   -1415.8479    132.3934     -0.1980 ) (   -1409.3350    131.7265     -0.2025 )
   49     1   -1402.4079     99.3868    -48.5616       -1396.0590     99.4771    -48.2894
          2      65.2130  -1466.6353     10.5451          65.3400  -1459.7644     10.5974
          3      58.7299     -2.9802  -1389.9593          59.1269     -2.8910  -1383.6404
          (   -1419.6675    177.5846     -0.4867 ) (   -1413.1546    177.6815     -0.4818 )
   50     1    3485.7299    152.2237    -72.8648        3492.0789    152.3140    -72.5926
          2     -17.3947   3468.1869   -200.4440         -17.2676   3475.0578   -200.3918
          3     155.9911   -121.9177   3374.4234         156.3881   -121.8284   3380.7424
          (    3442.7801    366.0277     -0.4577 ) (    3449.2930    366.1929     -0.4580 )
   51     1    3802.8482     10.4413    -39.1517        3809.1972     10.5316    -38.8795
          2       1.0775   3839.9842   -117.7188           1.2045   3846.8550   -117.6665
          3       5.2295   -114.8700   3886.3513           5.6265   -114.7807   3892.6703
          (    3843.0612    239.4126      0.5148 ) (    3849.5742    239.0743      0.5178 )
   52     1    4435.8748    -30.4060    213.9624        4442.2237    -30.3157    214.2346
          2     335.6501   6590.0448   1902.7539         335.7772   6596.9156   1902.8061
          3     464.3230   2048.1010   6566.9826         464.7200   2048.1903   6573.3016
          (    5864.3007   4243.0211      0.8446 ) (    5870.8137   4243.5388      0.8444 )
   53     1    4573.6887   -185.2964    295.7138        4580.0377   -185.2061    295.9860
          2      -7.9054   6505.2294   1578.2786          -7.7783   6512.1002   1578.3309
          3     -19.5677   1444.2421   6289.4428         -19.1707   1444.3314   6295.7617
          (    5789.4536   3412.0448      0.7335 ) (    5795.9665   3412.4904      0.7333 )
   54     1    4313.8507    470.8325   -433.4496        4320.1997    470.9229   -433.1774
          2      32.9340   6227.1076   1919.2302          33.0611   6233.9785   1919.2824
          3     -95.6724   2026.2641   6299.2014         -95.2754   2026.3533   6305.5204
          (    5613.3866   4299.6000      0.6602 ) (    5619.8995   4299.6597      0.6603 )
   55     1    4239.1366   -217.5839    138.3241        4245.4856   -217.4936    138.5963
          2     -27.9572   6520.9650   1150.4502         -27.8301   6527.8358   1150.5025
          3      19.6720   1527.4944   6429.4982          20.0690   1527.5837   6435.8172
          (    5729.8666   3598.4579      0.4772 ) (    5736.3795   3598.8181      0.4771 )
   56     1    4081.1018   -121.9006    351.2249        4087.4508   -121.8103    351.4971
          2     -43.6779   6524.0949   1156.2069         -43.5509   6530.9657   1156.2592
          3      -3.9814   1561.1896   6306.5048          -3.5844   1561.2789   6312.8238
          (    5637.2338   3732.5627      0.4432 ) (    5643.7468   3732.9764      0.4431 )
   57     1    4514.0536     89.9155     31.1411        4520.4026     90.0058     31.4133
          2      92.2656   6482.9054   1847.4667          92.3927   6489.7763   1847.5190
          3     221.7502   1947.9313   6454.5018         222.1472   1948.0205   6460.8208
          (    5817.1536   3873.7115      0.9581 ) (    5823.6666   3874.1651      0.9579 )
   58     1    4610.6306   -154.5039    192.1972        4616.9796   -154.4136    192.4694
          2    -227.8247   6535.2685   1599.3237        -227.6976   6542.1393   1599.3759
          3     187.9504   1554.8342   6467.1496         188.3474   1554.9235   6473.4686
          (    5871.0162   3623.1889      0.6559 ) (    5877.5292   3623.6092      0.6557 )
   59     1    4496.2881    -76.8508   -171.0232        4502.6371    -76.7604   -170.7510
          2     -59.9511   6967.5968   1349.6819         -59.8240   6974.4676   1349.7342
          3      16.5857   1682.0298   6704.2139          16.9827   1682.1190   6710.5329
          (    6056.0329   3866.7708      0.5753 ) (    6062.5459   3867.0739      0.5753 )
   60     1    4365.9602    386.2935   -344.4840        4372.3091    386.3838   -344.2118
          2     253.5808   6339.2768   2030.6584         253.7079   6346.1476   2030.7107
          3      49.0073   2144.8866   6393.2331          49.4043   2144.9759   6399.5520
          (    5699.4900   4471.3438      0.7012 ) (    5706.0029   4471.4193      0.7014 )
```

The susceptibility's mean is -301.7. For a cell of 916.5 Å³ that is -0.547×10⁻⁶ by volume, so the sample's own field adds −(8π/3) × (-0.547) = 4.58 ppm. Atom 1's tensor without that term has the diagonal -622.71, -111.35, -336.32, whose mean is -356.79. With the term, and averaged over like atoms, O1 has -352.21 ppm. Like atoms differ by at most 0.00 ppm before they are averaged.

| Site | σ₁₁ | σ₂₂ | σ₃₃ | Isotropic |
| --- | --- | --- | --- | --- |
| O1 | -668.2 | -435.1 | 46.7 | -352.2 |
| O2 | -967.1 | -301.1 | 51.2 | -405.7 |
| O3 | -1199.8 | -968.8 | 24.2 | -714.8 |
| O4 | -597.0 | -450.7 | -99.4 | -382.4 |
| O5 | -1044.7 | -650.4 | -10.8 | -568.7 |
| O6 | -628.0 | -434.3 | -141.0 | -401.1 |
| O7 | -573.3 | -337.9 | -128.2 | -346.5 |
| O8 | -1018.4 | -305.2 | 122.8 | -400.3 |
| O9 | -439.5 | -309.2 | -71.9 | -273.5 |
| O10 | -671.9 | -270.1 | -5.1 | -315.7 |
| O11 | -1031.4 | -137.5 | 22.7 | -382.1 |
| O12 | -697.7 | -490.4 | 17.9 | -390.1 |
| O13 | -1013.9 | -616.1 | 136.1 | -498.0 |
| O14 | -1019.4 | -233.8 | 69.4 | -394.6 |
| O15 | -608.1 | -409.3 | 12.4 | -335.0 |
| O16 | -628.4 | -394.7 | -134.0 | -385.7 |
| O17 | -1011.8 | -286.8 | 69.9 | -409.6 |
| O18 | -544.4 | -427.5 | -95.7 | -355.9 |
| O19 | -612.4 | -471.0 | -76.8 | -386.7 |
| O20 | -1095.7 | -193.9 | 44.7 | -415.0 |
| O21 | -637.2 | -390.1 | -125.4 | -384.2 |
| O22 | -950.6 | -584.4 | 114.3 | -473.6 |
| O23 | -961.8 | -359.2 | 34.4 | -428.9 |
| O24 | -1231.4 | -998.3 | 43.3 | -728.8 |
| O25 | -740.9 | -299.0 | 7.8 | -344.0 |
| O26 | -1085.8 | -667.1 | -30.9 | -594.6 |
| O27 | -632.7 | -421.3 | 17.5 | -345.5 |
| O28 | -458.0 | -364.2 | -56.3 | -292.8 |
| O29 | -1068.9 | -314.9 | 112.3 | -423.8 |
| O30 | -541.1 | -396.4 | -128.4 | -355.3 |
| O31 | -566.4 | -428.2 | -159.5 | -384.7 |
| O32 | -1031.4 | -303.5 | 88.7 | -415.4 |
| O33 | -624.8 | -463.4 | -72.4 | -386.9 |
| O34 | -664.1 | -440.5 | -5.1 | -369.9 |
| O35 | -1047.1 | -286.5 | 15.7 | -439.3 |
| O36 | -725.0 | -357.2 | 40.3 | -347.3 |
| K1 | 1223.5 | 1252.2 | 1256.0 | 1243.9 |
| V1 | -1447.4 | -1385.2 | -1275.2 | -1369.2 |
| V2 | -1478.8 | -1424.6 | -1345.0 | -1416.1 |
| V3 | -1440.2 | -1376.4 | -1222.5 | -1346.4 |
| V4 | -1475.0 | -1401.5 | -1296.1 | -1390.9 |
| V5 | -1500.7 | -1417.4 | -1380.7 | -1432.9 |
| V6 | -1478.6 | -1382.9 | -1284.3 | -1381.9 |
| V7 | -1527.0 | -1395.5 | -1356.9 | -1426.5 |
| V8 | -1451.6 | -1425.3 | -1257.9 | -1378.3 |
| V9 | -1405.1 | -1380.9 | -1175.9 | -1320.6 |
| V10 | -1486.4 | -1368.3 | -1302.7 | -1385.8 |
| V11 | -1481.5 | -1402.2 | -1350.1 | -1411.3 |
| V12 | -1518.2 | -1386.6 | -1340.4 | -1415.1 |
| Ag1 | 3236.1 | 3503.3 | 3602.6 | 3447.4 |
| Ag2 | 3748.7 | 3806.3 | 3987.9 | 3847.6 |
| Au1 | 4344.2 | 4674.6 | 8587.8 | 5868.9 |
| Au2 | 4504.8 | 4960.1 | 7917.3 | 5794.0 |
| Au3 | 3941.5 | 4671.5 | 8240.9 | 5618.0 |
| Au4 | 4221.1 | 5162.3 | 7819.9 | 5734.4 |
| Au5 | 4050.9 | 5090.6 | 7783.9 | 5641.8 |
| Au6 | 4503.1 | 4584.9 | 8377.3 | 5821.7 |
| Au7 | 4459.7 | 5083.8 | 8083.3 | 5875.6 |
| Au8 | 4497.8 | 5319.2 | 8364.8 | 6060.6 |
| Au9 | 3991.2 | 4658.6 | 8462.4 | 5704.1 |

| Site | Atoms | Isotropic shielding (ppm) | Span (ppm) | Skew |
| --- | --- | --- | --- | --- |
| O1 | 1 | -343.8 ± 8.4 | 650.1 ± 64.8 | +0.37 |
| O2 | 1 | -399.5 ± 6.1 | 1086.7 ± 68.5 | -0.25 |
| O3 | 1 | -712.3 ± 2.5 | 1229.3 ± 5.4 | +0.59 |
| O4 | 1 | -380.7 ± 1.6 | 493.6 ± 4.0 | +0.43 |
| O5 | 1 | -571.8 ± 3.1 | 1038.6 ± 4.6 | +0.24 |
| O6 | 1 | -389.3 ± 11.8 | 510.4 ± 23.4 | +0.29 |
| O7 | 1 | -344.1 ± 2.3 | 460.4 ± 15.3 | +0.01 |
| O8 | 1 | -399.8 ± 0.5 | 1122.7 ± 18.5 | -0.30 |
| O9 | 1 | -278.7 ± 5.2 | 378.4 ± 10.7 | +0.41 |
| O10 | 1 | -321.6 ± 5.9 | 675.7 ± 8.9 | -0.18 |
| O11 | 1 | -379.6 ± 2.4 | 1095.1 ± 41.0 | -0.64 |
| O12 | 1 | -380.8 ± 9.3 | 677.2 ± 38.4 | +0.39 |
| O13 | 1 | -496.7 ± 1.3 | 1112.0 ± 38.1 | +0.31 |
| O14 | 1 | -390.7 ± 3.9 | 1087.8 ± 1.0 | -0.41 |
| O15 | 1 | -346.1 ± 11.1 | 630.9 ± 10.4 | +0.39 |
| O16 | 1 | -389.9 ± 4.2 | 501.7 ± 7.2 | +0.10 |
| O17 | 1 | -397.5 ± 12.1 | 1085.9 ± 4.2 | -0.39 |
| O18 | 1 | -359.7 ± 3.8 | 445.8 ± 3.0 | +0.42 |
| O19 | 1 | -374.7 ± 12.0 | 559.2 ± 23.6 | +0.48 |
| O20 | 1 | -403.0 ± 12.0 | 1153.5 ± 13.2 | -0.59 |
| O21 | 1 | -382.6 ± 1.7 | 511.6 ± 0.1 | +0.08 |
| O22 | 1 | -477.4 ± 3.8 | 1074.0 ± 9.0 | +0.30 |
| O23 | 1 | -420.3 ± 8.5 | 1060.1 ± 63.8 | -0.17 |
| O24 | 1 | -721.7 ± 7.1 | 1244.2 ± 30.5 | +0.64 |
| O25 | 1 | -342.6 ± 1.5 | 707.6 ± 41.2 | -0.18 |
| O26 | 1 | -599.8 ± 5.2 | 1117.7 ± 62.9 | +0.21 |
| O27 | 1 | -352.3 ± 6.8 | 665.3 ± 15.2 | +0.36 |
| O28 | 1 | -293.9 ± 1.1 | 388.2 ± 13.5 | +0.50 |
| O29 | 1 | -421.1 ± 2.7 | 1164.0 ± 17.2 | -0.31 |
| O30 | 1 | -338.4 ± 16.9 | 450.1 ± 37.4 | +0.42 |
| O31 | 1 | -366.3 ± 18.4 | 445.3 ± 38.4 | +0.45 |
| O32 | 1 | -419.6 ± 4.2 | 1139.2 ± 19.1 | -0.34 |
| O33 | 1 | -385.1 ± 1.7 | 533.7 ± 18.7 | +0.40 |
| O34 | 1 | -369.2 ± 0.7 | 670.7 ± 11.7 | +0.31 |
| O35 | 1 | -431.3 ± 8.0 | 1150.9 ± 88.2 | -0.36 |
| O36 | 1 | -331.1 ± 16.3 | 707.0 ± 58.3 | +0.06 |
| K1 | 1 | 1241.9 ± 2.0 | 28.8 ± 3.8 | -0.71 |
| V1 | 1 | -1371.0 ± 1.7 | 121.9 ± 50.2 | +0.39 |
| V2 | 1 | -1382.8 ± 33.3 | 168.7 ± 34.9 | -0.09 |
| V3 | 1 | -1313.1 ± 33.3 | 218.8 ± 1.0 | +0.76 |
| V4 | 1 | -1392.0 ± 1.2 | 184.8 ± 5.9 | +0.26 |
| V5 | 1 | -1431.6 ± 1.3 | 134.8 ± 14.7 | -0.48 |
| V6 | 1 | -1382.3 ± 0.4 | 166.0 ± 28.3 | +0.15 |
| V7 | 1 | -1420.8 ± 5.7 | 144.8 ± 25.3 | -0.33 |
| V8 | 1 | -1382.3 ± 4.0 | 143.6 ± 50.0 | +0.48 |
| V9 | 1 | -1332.4 ± 11.8 | 228.0 ± 1.3 | +0.78 |
| V10 | 1 | -1392.8 ± 7.0 | 164.4 ± 19.3 | -0.28 |
| V11 | 1 | -1380.3 ± 31.0 | 175.8 ± 44.4 | -0.06 |
| V12 | 1 | -1407.3 ± 7.8 | 128.4 ± 49.4 | -0.60 |
| Ag1 | 1 | 3433.3 ± 14.0 | 290.6 ± 75.9 | +0.35 |
| Ag2 | 1 | 3856.1 ± 8.5 | 264.8 ± 25.5 | +0.10 |
| Au1 | 1 | 5824.4 ± 44.5 | 4151.8 ± 91.8 | +0.84 |
| Au2 | 1 | 5760.3 ± 33.7 | 3566.7 ± 154.2 | +0.69 |
| Au3 | 1 | 5762.1 ± 144.2 | 3689.4 ± 610.0 | +0.97 |
| Au4 | 1 | 5609.2 ± 125.3 | 3587.1 ± 11.7 | +0.50 |
| Au5 | 1 | 5585.7 ± 56.1 | 3680.6 ± 52.4 | +0.53 |
| Au6 | 1 | 5766.5 ± 55.2 | 3887.7 ± 13.5 | +0.92 |
| Au7 | 1 | 5854.8 ± 20.8 | 3677.8 ± 54.2 | +0.62 |
| Au8 | 1 | 5986.9 ± 73.7 | 3747.5 ± 119.5 | +0.59 |
| Au9 | 1 | 5750.4 ± 46.4 | 4162.5 ± 308.7 | +0.87 |

### V3AgO8, a competing phase

It has no shieldings, since its least direct gap is under 1 eV, where the response converges too slowly with the k-mesh to be trusted.

### K2V8O21, a competing phase

Within 0.02 Å its space group is C2, and its cell of 31 atoms has these vectors in Å, which fix x, y and z: a₁ = (0.0000, -3.5724, 0.0000); a₂ = (-7.4334, 1.7862, 0.0000); a₃ = (0.3195, 0.0000, -14.6773). Each atom's number in VASP's tables for this cell (a supercell has its own), its site and its fractional coordinates are:

```
  1 O1    0.77590 0.57234 0.64163
  2 O2    0.28782 0.58388 0.97237
  3 O3    0.37274 0.76689 0.55093
  4 O4    0.95407 0.91348 0.67710
  5 O4    0.04059 0.08652 0.32290
  6 O5    0.88384 0.77761 0.87688
  7 O6    0.32207 0.57278 0.18452
  8 O7    0.34527 0.67673 0.76045
  9 O8    0.90383 0.81465 0.05817
 10 O9    0.18236 0.38724 0.53388
 11 O10   0.37996 0.78169 0.35677
 12 O5    0.10624 0.22239 0.12312
 13 O2    0.70393 0.41612 0.02763
 14 O6    0.74929 0.42722 0.81548
 15 O11   0.98734 0.00000 0.50000
 16 O3    0.60585 0.23311 0.44907
 17 O1    0.20356 0.42766 0.35837
 18 O7    0.66854 0.32327 0.23955
 19 O8    0.08918 0.18535 0.94183
 20 O10   0.59827 0.21831 0.64323
 21 O9    0.79512 0.61275 0.46612
 22 K1    0.52635 0.05435 0.81259
 23 K1    0.47200 0.94565 0.18741
 24 V1    0.67456 0.37338 0.57141
 25 V2    0.08346 0.17983 0.42263
 26 V3    0.82698 0.66401 0.97892
 27 V4    0.23486 0.37888 0.22854
 28 V2    0.90363 0.82017 0.57737
 29 V3    0.16297 0.33599 0.02108
 30 V1    0.30118 0.62662 0.42859
 31 V4    0.85598 0.62112 0.77146
```

| Site | Atoms in the cell | Neighbours (within 1.2 times either atom's nearest, as they are or scaled by covalent radii, with no atom but hydrogen between; a cation among anions lists only those) |
| --- | --- | --- |
| O1 | 2 | 3 V at 1.78–2.09 Å |
| O2 | 2 | 3 V at 1.88–1.99 Å |
| O3 | 2 | 3 V at 1.85–2.06 Å |
| O4 | 2 | 1 V at 1.61 Å; 2 K at 2.85–2.86 Å |
| O5 | 2 | 2 V at 1.74–1.92 Å; 2 K at 2.89–2.91 Å |
| O6 | 2 | 1 V at 1.59 Å; 1 K at 2.77 Å |
| O7 | 2 | 2 V at 1.71–1.98 Å; 1 K at 2.89 Å |
| O8 | 2 | 1 V at 1.60 Å; 2 K at 2.76–2.77 Å |
| O9 | 2 | 3 V at 1.87–2.22 Å |
| O10 | 2 | 1 V at 1.58 Å; 1 K at 2.79 Å |
| O11 | 1 | 2 V at 1.77 Å |
| K1 | 2 | 9 O at 2.76–2.91 Å |
| V1 | 2 | 5 O at 1.58–2.06 Å |
| V2 | 2 | 6 O at 1.61–2.22 Å |
| V3 | 2 | 5 O at 1.60–1.99 Å |
| V4 | 2 | 5 O at 1.59–1.98 Å |

The main mesh makes the crystal repeat after at least 25 Å, with 56 k-points. On it r²SCAN-L's least direct gap is 1.85 eV. VASP's susceptibility, in 10⁻⁶ cm³ per mole of cells, and its tensors, in ppm, are:

```
Approximate magnetic susceptibility, vGv (10^-6 cm^3/mole)
     1        -77.218771          0.000000          3.162979
     2          0.000000        -69.464178          0.000000
     3          2.741064          0.000000        -79.545140

CSA tensor (J. Mason, Solid State Nucl. Magn. Reson. 2, 285 (1993))
  for chemical shielding  (including the isotropic core contribution)
  BDIR labels direction of applied magnetic field (i.e. B0)
  For BDIR==1, B0 along x-axis, etc.
  Induced field listed along cartesian directions for each BDIR
 ------------------------------------------------------------------------------------------
                 EXCLUDING G=0 CONTRIBUTION              INCLUDING G=0 CONTRIBUTION
 ------------------------------------------------------------------------------------------
  ion  BDIR            X           Y           Z                X           Y           Z
          (   iso_shield        span        skew ) (   iso_shield        span        skew )
 ------------------------------------------------------------------------------------------
    1     1    -427.0212    -27.5105    311.7032        -424.2371    -27.5105    311.5512
          2     -16.9805   -112.7390    -10.7227         -16.9805   -110.2479    -10.7227
          3     237.2304    -16.4056   -642.7887         237.1251    -16.4056   -639.9102
          (    -394.1830    722.1942     -0.6192 ) (    -391.4651    721.7246     -0.6195 )
    2     1    -253.9848     -5.8178     -1.1799        -251.2007     -5.8178     -1.3318
          2       3.6313   -100.7915      1.9630           3.6313    -98.3004      1.9630
          3      10.7259     -0.0765   -126.7010          10.6206     -0.0765   -123.8226
          (    -160.4925    153.4202     -0.6636 ) (    -157.7745    153.1182     -0.6679 )
    3     1    -216.0545    -13.1390   -214.6957        -213.2704    -13.1390   -214.8477
          2     -11.3613   -240.8616    -22.6727         -11.3613   -238.3704    -22.6727
          3    -260.1822    -26.5146   -636.4489        -260.2874    -26.5146   -633.5704
          (    -364.4550    635.7286     -0.5903 ) (    -361.7371    635.8594     -0.5891 )
    4     1   -1000.6055     12.7437    482.6884        -997.8214     12.7437    482.5364
          2      16.0779  -1079.7996      1.3413          16.0779  -1077.3085      1.3413
          3     511.7723      1.5541    -99.9169         511.6670      1.5541    -97.0384
          (    -726.7740   1342.8677      0.7863 ) (    -724.0561   1342.7437      0.7869 )
    5     1   -1000.6055    -12.7437    482.6884        -997.8214    -12.7437    482.5364
          2     -16.0779  -1079.7996     -1.3413         -16.0779  -1077.3085     -1.3413
          3     511.7723     -1.5541    -99.9169         511.6670     -1.5541    -97.0384
          (    -726.7740   1342.8677      0.7863 ) (    -724.0561   1342.7437      0.7869 )
    6     1    -775.3148    -20.2832   -311.7621        -772.5307    -20.2832   -311.9141
          2     -22.2108   -249.3145     31.2796         -22.2108   -246.8233     31.2796
          3    -337.0630     43.6547   -348.8539        -337.1683     43.6547   -345.9754
          (    -457.8277    795.9569     -0.7123 ) (    -455.1098    796.1432     -0.7116 )
    7     1     -98.8820    -15.6475   -400.8379         -96.0979    -15.6475   -400.9899
          2     -75.1012  -1343.6885     28.8016         -75.1012  -1341.1974     28.8016
          3    -417.3427     -1.1141   -803.8893        -417.4479     -1.1141   -801.0108
          (    -748.8199   1435.5117      0.5067 ) (    -746.1020   1435.9177      0.5065 )
    8     1    -904.0392    324.1307    235.6722        -901.2551    324.1307    235.5202
          2     173.3244   -277.4403    -66.4597         173.3244   -274.9491    -66.4597
          3     237.7655   -123.8150   -439.3383         237.6603   -123.8150   -436.4598
          (    -540.2726    900.6531     -0.6657 ) (    -537.5547    900.3289     -0.6661 )
    9     1    -589.4755     -0.5244    647.8812        -586.6914     -0.5244    647.7292
          2       5.2149   -945.4345     10.9024           5.2149   -942.9434     10.9024
          3     684.3533      8.9268   -467.1047         684.2481      8.9268   -464.2263
          (    -667.3383   1338.0131      0.6235 ) (    -664.6203   1337.7658      0.6241 )
   10     1    -269.5682      0.0029     80.4905        -266.7841      0.0029     80.3386
          2      -3.9629    -68.9931      4.8586          -3.9629    -66.5020      4.8586
          3     119.8845      3.3563   -246.3636         119.7792      3.3563   -243.4851
          (    -194.9750    289.9869     -0.3914 ) (    -192.2570    289.5247     -0.3919 )
   11     1    -476.0455      7.4620   -704.6384        -473.2614      7.4620   -704.7903
          2       0.7083  -1293.6508      1.2091           0.7083  -1291.1596      1.2091
          3    -699.2335     -5.0431   -653.6153        -699.3388     -5.0431   -650.7368
          (    -807.7705   1436.4498      0.9701 ) (    -805.0526   1436.9109      0.9698 )
   12     1    -775.3148     20.2832   -311.7621        -772.5307     20.2832   -311.9141
          2      22.2108   -249.3145    -31.2796          22.2108   -246.8233    -31.2796
          3    -337.0630    -43.6547   -348.8539        -337.1683    -43.6547   -345.9754
          (    -457.8277    795.9569     -0.7123 ) (    -455.1098    796.1432     -0.7116 )
   13     1    -253.9848      5.8178     -1.1799        -251.2007      5.8178     -1.3318
          2      -3.6313   -100.7915     -1.9630          -3.6313    -98.3004     -1.9630
          3      10.7259      0.0765   -126.7010          10.6206      0.0765   -123.8226
          (    -160.4925    153.4202     -0.6636 ) (    -157.7745    153.1182     -0.6679 )
   14     1     -98.8820     15.6475   -400.8379         -96.0979     15.6475   -400.9899
          2      75.1012  -1343.6885    -28.8016          75.1012  -1341.1974    -28.8016
          3    -417.3427      1.1141   -803.8893        -417.4479      1.1141   -801.0108
          (    -748.8199   1435.5117      0.5067 ) (    -746.1020   1435.9177      0.5065 )
   15     1    -405.3789      0.0000   -460.3056        -402.5948      0.0000   -460.4575
          2       0.0000   -547.7770      0.0000           0.0000   -545.2858      0.0000
          3    -422.4426      0.0000   -638.1716        -422.5478      0.0000   -635.2931
          (    -530.4425    912.9275      0.0570 ) (    -527.7246    913.1522      0.0577 )
   16     1    -216.0545     13.1390   -214.6957        -213.2704     13.1390   -214.8477
          2      11.3613   -240.8616     22.6727          11.3613   -238.3704     22.6727
          3    -260.1822     26.5146   -636.4489        -260.2874     26.5146   -633.5704
          (    -364.4550    635.7286     -0.5903 ) (    -361.7371    635.8594     -0.5891 )
   17     1    -427.0212     27.5105    311.7032        -424.2371     27.5105    311.5512
          2      16.9805   -112.7390     10.7227          16.9805   -110.2479     10.7227
          3     237.2304     16.4056   -642.7887         237.1251     16.4056   -639.9102
          (    -394.1830    722.1942     -0.6192 ) (    -391.4651    721.7246     -0.6195 )
   18     1    -904.0392   -324.1307    235.6722        -901.2551   -324.1307    235.5202
          2    -173.3244   -277.4403     66.4597        -173.3244   -274.9491     66.4597
          3     237.7655    123.8150   -439.3383         237.6603    123.8150   -436.4598
          (    -540.2726    900.6531     -0.6657 ) (    -537.5547    900.3289     -0.6661 )
   19     1    -589.4755      0.5244    647.8812        -586.6914      0.5244    647.7292
          2      -5.2149   -945.4345    -10.9024          -5.2149   -942.9434    -10.9024
          3     684.3533     -8.9268   -467.1047         684.2481     -8.9268   -464.2263
          (    -667.3383   1338.0131      0.6235 ) (    -664.6203   1337.7658      0.6241 )
   20     1    -476.0455     -7.4620   -704.6384        -473.2614     -7.4620   -704.7903
          2      -0.7083  -1293.6508     -1.2091          -0.7083  -1291.1596     -1.2091
          3    -699.2335      5.0431   -653.6153        -699.3388      5.0431   -650.7368
          (    -807.7705   1436.4498      0.9701 ) (    -805.0526   1436.9109      0.9698 )
   21     1    -269.5682     -0.0029     80.4905        -266.7841     -0.0029     80.3386
          2       3.9629    -68.9931     -4.8586           3.9629    -66.5020     -4.8586
          3     119.8845     -3.3563   -246.3636         119.7792     -3.3563   -243.4851
          (    -194.9750    289.9869     -0.3914 ) (    -192.2570    289.5247     -0.3919 )
   22     1    1237.0208     -2.1293      3.4070        1239.8049     -2.1293      3.2550
          2       0.0424   1241.4253      0.9301           0.0424   1243.9164      0.9301
          3       2.2615      2.9821   1240.8720           2.1563      2.9821   1243.7505
          (    1239.7727      8.4024     -0.4234 ) (    1242.4906      8.2031     -0.3846 )
   23     1    1237.0208      2.1293      3.4070        1239.8049      2.1293      3.2550
          2      -0.0424   1241.4253     -0.9301          -0.0424   1243.9164     -0.9301
          3       2.2615     -2.9821   1240.8720           2.1563     -2.9821   1243.7505
          (    1239.7727      8.4024     -0.4234 ) (    1242.4906      8.2031     -0.3846 )
   24     1   -1155.7078      9.6736   -236.6935       -1152.9237      9.6736   -236.8454
          2       6.7697  -1562.6084     -5.2877           6.7697  -1560.1173     -5.2877
          3    -270.6882      5.5611  -1331.3572        -270.7935      5.5611  -1328.4787
          (   -1349.8912    588.1532      0.8245 ) (   -1347.1732    588.5974      0.8238 )
   25     1   -1462.2702      2.6321    148.3363       -1459.4861      2.6321    148.1843
          2       6.9808  -1464.0187     13.1575           6.9808  -1461.5276     13.1575
          3     160.1077     10.9564  -1030.4961         160.0024     10.9564  -1027.6176
          (   -1318.9283    530.9923      0.8216 ) (   -1316.2104    530.9197      0.8230 )
   26     1   -1422.9377      7.9029    221.3895       -1420.1536      7.9029    221.2375
          2      14.9020  -1558.9385     10.9685          14.9020  -1556.4473     10.9685
          3     203.9902      1.9943  -1054.5923         203.8849      1.9943  -1051.7138
          (   -1345.4895    603.3532      0.8610 ) (   -1342.7716    603.6137      0.8598 )
   27     1   -1059.0192   -116.7795   -202.0302       -1056.2351   -116.7795   -202.1822
          2    -158.7501  -1415.0703     35.2631        -158.7501  -1412.5791     35.2631
          3    -210.6301     40.6339  -1454.7899        -210.7354     40.6339  -1451.9114
          (   -1309.6264    616.9234      0.6955 ) (   -1306.9085    617.0321      0.6962 )
   28     1   -1462.2702     -2.6321    148.3363       -1459.4861     -2.6321    148.1843
          2      -6.9808  -1464.0187    -13.1575          -6.9808  -1461.5276    -13.1575
          3     160.1077    -10.9564  -1030.4961         160.0024    -10.9564  -1027.6176
          (   -1318.9283    530.9923      0.8216 ) (   -1316.2104    530.9197      0.8230 )
   29     1   -1422.9377     -7.9029    221.3895       -1420.1536     -7.9029    221.2375
          2     -14.9020  -1558.9385    -10.9685         -14.9020  -1556.4473    -10.9685
          3     203.9902     -1.9943  -1054.5923         203.8849     -1.9943  -1051.7138
          (   -1345.4895    603.3532      0.8610 ) (   -1342.7716    603.6137      0.8598 )
   30     1   -1155.7078     -9.6736   -236.6935       -1152.9237     -9.6736   -236.8454
          2      -6.7697  -1562.6084      5.2877          -6.7697  -1560.1173      5.2877
          3    -270.6882     -5.5611  -1331.3572        -270.7935     -5.5611  -1328.4787
          (   -1349.8912    588.1532      0.8245 ) (   -1347.1732    588.5974      0.8238 )
   31     1   -1059.0192    116.7795   -202.0302       -1056.2351    116.7795   -202.1822
          2     158.7501  -1415.0703    -35.2631         158.7501  -1412.5791    -35.2631
          3    -210.6301    -40.6339  -1454.7899        -210.7354    -40.6339  -1451.9114
          (   -1309.6264    616.9234      0.6955 ) (   -1306.9085    617.0321      0.6962 )
```

The susceptibility's mean is -75.4. For a cell of 389.8 Å³ that is -0.321×10⁻⁶ by volume, so the sample's own field adds −(8π/3) × (-0.321) = 2.69 ppm. Atom 1's tensor without that term has the diagonal -427.02, -112.74, -642.79, whose mean is -394.18. With the term, and averaged over like atoms, O1 has -391.49 ppm. Like atoms differ by at most 0.00 ppm before they are averaged.

| Site | σ₁₁ | σ₂₂ | σ₃₃ | Isotropic |
| --- | --- | --- | --- | --- |
| O1 | -826.9 | -242.4 | -105.1 | -391.5 |
| O2 | -251.4 | -123.7 | -98.3 | -157.8 |
| O3 | -742.1 | -236.9 | -106.3 | -361.8 |
| O4 | -1219.4 | -1076.2 | 123.4 | -724.1 |
| O5 | -947.6 | -266.3 | -151.5 | -455.1 |
| O6 | -1342.9 | -988.5 | 93.0 | -746.1 |
| O7 | -1087.7 | -337.7 | -187.4 | -537.6 |
| O8 | -1194.4 | -942.9 | 143.4 | -664.6 |
| O9 | -356.0 | -154.4 | -66.4 | -192.3 |
| O10 | -1291.3 | -1269.6 | 145.6 | -805.1 |
| O11 | -975.5 | -545.3 | -62.4 | -527.8 |
| K1 | 1237.8 | 1243.5 | 1246.0 | 1242.5 |
| V1 | -1560.7 | -1508.8 | -972.1 | -1347.2 |
| V2 | -1508.9 | -1461.9 | -978.0 | -1316.2 |
| V3 | -1558.1 | -1515.8 | -954.5 | -1342.8 |
| V4 | -1543.8 | -1450.1 | -926.8 | -1306.9 |

The coarser mesh makes the crystal repeat after at least 14.9 Å, with 20 k-points. On it r²SCAN-L's least direct gap is 1.89 eV. VASP's susceptibility, in 10⁻⁶ cm³ per mole of cells, and its tensors, in ppm, are:

```
Approximate magnetic susceptibility, vGv (10^-6 cm^3/mole)
     1        -61.786741          0.000000         17.571527
     2          0.000000        -43.533572          0.000000
     3         17.779719          0.000000        -61.968143

CSA tensor (J. Mason, Solid State Nucl. Magn. Reson. 2, 285 (1993))
  for chemical shielding  (including the isotropic core contribution)
  BDIR labels direction of applied magnetic field (i.e. B0)
  For BDIR==1, B0 along x-axis, etc.
  Induced field listed along cartesian directions for each BDIR
 ------------------------------------------------------------------------------------------
                 EXCLUDING G=0 CONTRIBUTION              INCLUDING G=0 CONTRIBUTION
 ------------------------------------------------------------------------------------------
  ion  BDIR            X           Y           Z                X           Y           Z
          (   iso_shield        span        skew ) (   iso_shield        span        skew )
 ------------------------------------------------------------------------------------------
    1     1    -434.6707    -27.8416    307.4548        -432.1004    -27.8416    307.0066
          2     -16.6945   -113.8714    -10.4269         -16.6945   -111.8055    -10.4269
          3     229.0372    -15.8563   -650.2266         228.6244    -15.8563   -647.6132
          (    -399.5896    722.2942     -0.5882 ) (    -397.1730    721.3646     -0.5879 )
    2     1    -252.4426     -5.8873     -1.5631        -249.8723     -5.8873     -2.0113
          2       3.6322   -100.8852      1.9548           3.6322    -98.8193      1.9548
          3      10.1756     -0.2025   -123.7797           9.7628     -0.2025   -121.1663
          (    -159.0358    151.7497     -0.6992 ) (    -156.6193    151.2190     -0.7050 )
    3     1    -214.5221    -12.5243   -219.1542        -211.9519    -12.5243   -219.6024
          2     -11.3441   -238.3324    -22.5295         -11.3441   -236.2665    -22.5295
          3    -257.8364    -25.2526   -628.9910        -258.2491    -25.2526   -626.3776
          (    -360.6152    633.3346     -0.5859 ) (    -358.1986    633.9569     -0.5837 )
    4     1    -997.5383     12.7574    484.4716        -994.9680     12.7574    484.0234
          2      16.0301  -1077.4438      1.0956          16.0301  -1075.3779      1.0956
          3     511.7140      1.4720   -100.2999         511.3013      1.4720    -97.6866
          (    -725.0940   1341.8369      0.7854 ) (    -722.6775   1341.2329      0.7865 )
    5     1    -997.5383    -12.7574    484.4716        -994.9680    -12.7574    484.0234
          2     -16.0301  -1077.4438     -1.0956         -16.0301  -1075.3779     -1.0956
          3     511.7140     -1.4720   -100.2999         511.3013     -1.4720    -97.6866
          (    -725.0940   1341.8369      0.7854 ) (    -722.6775   1341.2329      0.7865 )
    6     1    -776.7856    -19.8304   -310.3768        -774.2153    -19.8304   -310.8250
          2     -22.1639   -249.3825     31.2543         -22.1639   -247.3166     31.2543
          3    -336.4390     43.6599   -349.2088        -336.8518     43.6599   -346.5954
          (    -458.4590    795.0327     -0.7147 ) (    -456.0424    795.6204     -0.7135 )
    7     1     -98.3219    -15.6377   -399.8936         -95.7517    -15.6377   -400.3418
          2     -75.3460  -1344.4529     28.8519         -75.3460  -1342.3870     28.8519
          3    -415.8739     -1.3295   -802.3033        -416.2867     -1.3295   -799.6900
          (    -748.3594   1436.1118      0.5026 ) (    -745.9429   1436.9479      0.5026 )
    8     1    -906.6685    322.5272    237.5322        -904.0982    322.5272    237.0841
          2     173.2115   -278.4601    -66.4131         173.2115   -276.3942    -66.4131
          3     238.2823   -124.3109   -436.6664         237.8695   -124.3109   -434.0531
          (    -540.5983    901.0957     -0.6758 ) (    -538.1818    900.4285     -0.6759 )
    9     1    -588.2983     -0.2180    647.8023        -585.7280     -0.2180    647.3542
          2       5.1685   -945.3823     10.9005           5.1685   -943.3164     10.9005
          3     683.7368      8.8277   -468.4982         683.3240      8.8277   -465.8848
          (    -667.3929   1337.0840      0.6237 ) (    -664.9764   1336.2308      0.6249 )
   10     1    -264.5994     -0.0112     85.3660        -262.0292     -0.0112     84.9179
          2      -4.1545    -68.8866      4.8765          -4.1545    -66.8207      4.8765
          3     123.5935      3.2384   -246.8750         123.1807      3.2384   -244.2616
          (    -193.4537    291.8614     -0.4373 ) (    -191.0372    290.9089     -0.4361 )
   11     1    -475.8240      7.3752   -706.3925        -473.2537      7.3752   -706.8406
          2       0.6757  -1292.4730      1.2791           0.6757  -1290.4071      1.2791
          3    -696.8173     -4.9689   -653.4167        -697.2301     -4.9689   -650.8034
          (    -807.2379   1435.1581      0.9710 ) (    -804.8214   1436.1080      0.9709 )
   12     1    -776.7856     19.8304   -310.3768        -774.2153     19.8304   -310.8250
          2      22.1639   -249.3825    -31.2543          22.1639   -247.3166    -31.2543
          3    -336.4390    -43.6599   -349.2088        -336.8518    -43.6599   -346.5954
          (    -458.4590    795.0327     -0.7147 ) (    -456.0424    795.6204     -0.7135 )
   13     1    -252.4426      5.8873     -1.5631        -249.8723      5.8873     -2.0113
          2      -3.6322   -100.8852     -1.9548          -3.6322    -98.8193     -1.9548
          3      10.1756      0.2025   -123.7797           9.7628      0.2025   -121.1663
          (    -159.0358    151.7497     -0.6992 ) (    -156.6193    151.2190     -0.7050 )
   14     1     -98.3219     15.6377   -399.8936         -95.7517     15.6377   -400.3418
          2      75.3460  -1344.4529    -28.8519          75.3460  -1342.3870    -28.8519
          3    -415.8739      1.3295   -802.3033        -416.2867      1.3295   -799.6900
          (    -748.3594   1436.1118      0.5026 ) (    -745.9429   1436.9479      0.5026 )
   15     1    -402.3456      0.0000   -466.4938        -399.7753      0.0000   -466.9420
          2       0.0000   -546.4390      0.0000           0.0000   -544.3731      0.0000
          3    -424.6179      0.0000   -642.7184        -425.0307      0.0000   -640.1051
          (    -530.5010    922.9622      0.0518 ) (    -528.0845    923.7823      0.0529 )
   16     1    -214.5221     12.5243   -219.1542        -211.9519     12.5243   -219.6024
          2      11.3441   -238.3324     22.5295          11.3441   -236.2665     22.5295
          3    -257.8364     25.2526   -628.9910        -258.2491     25.2526   -626.3776
          (    -360.6152    633.3346     -0.5859 ) (    -358.1986    633.9569     -0.5837 )
   17     1    -434.6707     27.8416    307.4548        -432.1004     27.8416    307.0066
          2      16.6945   -113.8714     10.4269          16.6945   -111.8055     10.4269
          3     229.0372     15.8563   -650.2266         228.6244     15.8563   -647.6132
          (    -399.5896    722.2942     -0.5882 ) (    -397.1730    721.3646     -0.5879 )
   18     1    -906.6685   -322.5272    237.5322        -904.0982   -322.5272    237.0841
          2    -173.2115   -278.4601     66.4131        -173.2115   -276.3942     66.4131
          3     238.2823    124.3109   -436.6664         237.8695    124.3109   -434.0531
          (    -540.5983    901.0957     -0.6758 ) (    -538.1818    900.4285     -0.6759 )
   19     1    -588.2983      0.2180    647.8023        -585.7280      0.2180    647.3542
          2      -5.1685   -945.3823    -10.9005          -5.1685   -943.3164    -10.9005
          3     683.7368     -8.8277   -468.4982         683.3240     -8.8277   -465.8848
          (    -667.3929   1337.0840      0.6237 ) (    -664.9764   1336.2308      0.6249 )
   20     1    -475.8240     -7.3752   -706.3925        -473.2537     -7.3752   -706.8406
          2      -0.6757  -1292.4730     -1.2791          -0.6757  -1290.4071     -1.2791
          3    -696.8173      4.9689   -653.4167        -697.2301      4.9689   -650.8034
          (    -807.2379   1435.1581      0.9710 ) (    -804.8214   1436.1080      0.9709 )
   21     1    -264.5994      0.0112     85.3660        -262.0292      0.0112     84.9179
          2       4.1545    -68.8866     -4.8765           4.1545    -66.8207     -4.8765
          3     123.5935     -3.2384   -246.8750         123.1807     -3.2384   -244.2616
          (    -193.4537    291.8614     -0.4373 ) (    -191.0372    290.9089     -0.4361 )
   22     1    1236.3703     -2.1852      3.5806        1238.9405     -2.1852      3.1325
          2       0.1007   1242.8426      0.9915           0.1007   1244.9085      0.9915
          3       2.5501      2.9987   1240.7817           2.1373      2.9987   1243.3951
          (    1239.9982      9.7564     -0.4490 ) (    1242.4147      9.0727     -0.3924 )
   23     1    1236.3703      2.1852      3.5806        1238.9405      2.1852      3.1325
          2      -0.1007   1242.8426     -0.9915          -0.1007   1244.9085     -0.9915
          3       2.5501     -2.9987   1240.7817           2.1373     -2.9987   1243.3951
          (    1239.9982      9.7564     -0.4490 ) (    1242.4147      9.0727     -0.3924 )
   24     1   -1151.9322      9.4881   -234.4266       -1149.3619      9.4881   -234.8747
          2       6.6805  -1564.1211     -5.2486           6.6805  -1562.0552     -5.2486
          3    -273.3058      5.1672  -1332.5431        -273.7186      5.1672  -1329.9298
          (   -1349.5321    591.8864      0.8198 ) (   -1347.1156    592.8098      0.8197 )
   25     1   -1461.7413      2.5361    144.7716       -1459.1710      2.5361    144.3234
          2       6.7876  -1463.3588     13.0469           6.7876  -1461.2929     13.0469
          3     157.0702     11.2881  -1030.3790         156.6575     11.2881  -1027.7657
          (   -1318.4930    526.8460      0.8268 ) (   -1316.0765    526.3886      0.8295 )
   26     1   -1420.9172      7.9498    225.1843       -1418.3469      7.9498    224.7361
          2      14.8282  -1559.3478     10.9706          14.8282  -1557.2819     10.9706
          3     203.5567      1.8498  -1054.2876         203.1439      1.8498  -1051.6742
          (   -1344.8509    605.6002      0.8589 ) (   -1342.4343    605.7873      0.8564 )
   27     1   -1059.9284   -116.3533   -200.2775       -1057.3582   -116.3533   -200.7257
          2    -158.6490  -1415.0480     35.1983        -158.6490  -1412.9820     35.1983
          3    -208.7545     40.8257  -1454.7991        -209.1673     40.8257  -1452.1858
          (   -1309.9252    613.6455      0.6984 ) (   -1307.5087    614.2020      0.6990 )
   28     1   -1461.7413     -2.5361    144.7716       -1459.1710     -2.5361    144.3234
          2      -6.7876  -1463.3588    -13.0469          -6.7876  -1461.2929    -13.0469
          3     157.0702    -11.2881  -1030.3790         156.6575    -11.2881  -1027.7657
          (   -1318.4930    526.8460      0.8268 ) (   -1316.0765    526.3886      0.8295 )
   29     1   -1420.9172     -7.9498    225.1843       -1418.3469     -7.9498    224.7361
          2     -14.8282  -1559.3478    -10.9706         -14.8282  -1557.2819    -10.9706
          3     203.5567     -1.8498  -1054.2876         203.1439     -1.8498  -1051.6742
          (   -1344.8509    605.6002      0.8589 ) (   -1342.4343    605.7873      0.8564 )
   30     1   -1151.9322     -9.4881   -234.4266       -1149.3619     -9.4881   -234.8747
          2      -6.6805  -1564.1211      5.2486          -6.6805  -1562.0552      5.2486
          3    -273.3058     -5.1672  -1332.5431        -273.7186     -5.1672  -1329.9298
          (   -1349.5321    591.8864      0.8198 ) (   -1347.1156    592.8098      0.8197 )
   31     1   -1059.9284    116.3533   -200.2775       -1057.3582    116.3533   -200.7257
          2     158.6490  -1415.0480    -35.1983         158.6490  -1412.9820    -35.1983
          3    -208.7545    -40.8257  -1454.7991        -209.1673    -40.8257  -1452.1858
          (   -1309.9252    613.6455      0.6984 ) (   -1307.5087    614.2020      0.6990 )
```

The susceptibility's mean is -55.8. For a cell of 389.8 Å³ that is -0.238×10⁻⁶ by volume, so the sample's own field adds −(8π/3) × (-0.238) = 1.99 ppm. Atom 1's tensor without that term has the diagonal -434.67, -113.87, -650.23, whose mean is -399.59. With the term, and averaged over like atoms, O1 has -397.60 ppm. Like atoms differ by at most 0.00 ppm before they are averaged.

| Site | σ₁₁ | σ₂₂ | σ₃₃ | Isotropic |
| --- | --- | --- | --- | --- |
| O1 | -828.7 | -256.4 | -107.7 | -397.6 |
| O2 | -250.4 | -121.5 | -99.3 | -157.0 |
| O3 | -737.4 | -235.4 | -103.1 | -358.6 |
| O4 | -1217.7 | -1074.8 | 123.2 | -723.1 |
| O5 | -949.0 | -267.3 | -153.1 | -456.5 |
| O6 | -1344.6 | -987.2 | 92.7 | -746.4 |
| O7 | -1090.1 | -335.8 | -189.9 | -538.6 |
| O8 | -1194.1 | -943.8 | 141.7 | -665.4 |
| O9 | -357.8 | -149.3 | -67.2 | -191.5 |
| O10 | -1291.0 | -1270.2 | 145.4 | -805.2 |
| O11 | -982.4 | -544.9 | -58.2 | -528.5 |
| K1 | 1237.1 | 1243.0 | 1245.9 | 1242.0 |
| V1 | -1563.0 | -1509.7 | -969.9 | -1347.5 |
| V2 | -1506.7 | -1462.1 | -980.6 | -1316.5 |
| V3 | -1559.4 | -1515.6 | -953.6 | -1342.9 |
| V4 | -1543.6 | -1451.1 | -929.1 | -1307.9 |

| Site | Atoms | Isotropic shielding (ppm) | Span (ppm) | Skew |
| --- | --- | --- | --- | --- |
| O1 | 2 | -391.5 ± 6.1 | 721.8 ± 0.7 | -0.62 |
| O2 | 2 | -157.8 ± 0.8 | 153.1 ± 2.1 | -0.67 |
| O3 | 2 | -361.8 ± 3.1 | 635.8 ± 1.5 | -0.59 |
| O4 | 2 | -724.1 ± 1.0 | 1342.8 ± 1.9 | +0.79 |
| O5 | 2 | -455.1 ± 1.3 | 796.1 ± 0.2 | -0.71 |
| O6 | 2 | -746.1 ± 0.2 | 1435.9 ± 1.4 | +0.51 |
| O7 | 2 | -537.6 ± 1.0 | 900.4 ± 0.2 | -0.67 |
| O8 | 2 | -664.6 ± 0.8 | 1337.8 ± 2.0 | +0.62 |
| O9 | 2 | -192.3 ± 0.8 | 289.6 ± 1.0 | -0.39 |
| O10 | 2 | -805.1 ± 0.2 | 1436.9 ± 0.4 | +0.97 |
| O11 | 1 | -527.8 ± 0.8 | 913.1 ± 11.1 | +0.06 |
| K1 | 2 | 1242.5 ± 0.5 | 8.2 ± 0.6 | -0.39 |
| V1 | 2 | -1347.2 ± 0.3 | 588.6 ± 4.6 | +0.82 |
| V2 | 2 | -1316.2 ± 0.3 | 530.9 ± 4.8 | +0.82 |
| V3 | 2 | -1342.8 ± 0.1 | 603.6 ± 2.1 | +0.86 |
| V4 | 2 | -1306.9 ± 1.0 | 617.0 ± 2.5 | +0.70 |

### Au2O3, a competing phase

Within 0.02 Å its space group is Fdd2, and its cell of 10 atoms has these vectors in Å, which fix x, y and z: a₁ = (0.0000, 0.0000, 3.8459); a₂ = (-5.2661, 0.0000, -1.9230); a₃ = (0.0000, -6.4248, -1.9230). Each atom's number in VASP's tables for this cell (a supercell has its own), its site and its fractional coordinates are:

```
  1 O1    0.93215 0.00000 0.00000
  2 O1    0.68215 0.50000 0.50000
  3 O2    0.97361 0.53687 0.16456
  4 O2    0.27219 0.46314 0.83544
  5 O2    0.55905 0.03687 0.33544
  6 O2    0.18675 0.96314 0.66456
  7 Au1   0.07541 0.73419 0.90875
  8 Au1   0.43247 0.26582 0.09125
  9 Au1   0.09122 0.76582 0.40875
 10 Au1   0.91666 0.23419 0.59125
```

| Site | Atoms in the cell | Neighbours (within 1.2 times either atom's nearest, as they are or scaled by covalent radii, with no atom but hydrogen between; a cation among anions lists only those) |
| --- | --- | --- |
| O1 | 2 | 2 Au at 1.96 Å |
| O2 | 4 | 3 Au at 2.01–2.07 Å |
| Au1 | 4 | 4 O at 1.96–2.07 Å |

The main mesh makes the crystal repeat after at least 50 Å, with 1040 k-points. On it r²SCAN-L's least direct gap is 1.41 eV. VASP's susceptibility, in 10⁻⁶ cm³ per mole of cells, and its tensors, in ppm, are:

```
Approximate magnetic susceptibility, vGv (10^-6 cm^3/mole)
     1        -98.074719          0.000000          0.000000
     2          0.000000        -96.374653          0.000000
     3          0.000000          0.000000        -94.895646

CSA tensor (J. Mason, Solid State Nucl. Magn. Reson. 2, 285 (1993))
  for chemical shielding  (including the isotropic core contribution)
  BDIR labels direction of applied magnetic field (i.e. B0)
  For BDIR==1, B0 along x-axis, etc.
  Induced field listed along cartesian directions for each BDIR
 ------------------------------------------------------------------------------------------
                 EXCLUDING G=0 CONTRIBUTION              INCLUDING G=0 CONTRIBUTION
 ------------------------------------------------------------------------------------------
  ion  BDIR            X           Y           Z                X           Y           Z
          (   iso_shield        span        skew ) (   iso_shield        span        skew )
 ------------------------------------------------------------------------------------------
    1     1      -6.8730      2.9091      0.0000           7.3161      2.9091      0.0000
          2      -4.3729     54.5289      0.0000          -4.3729     68.4865      0.0000
          3       0.0000      0.0000     73.0716           0.0000      0.0000     86.7314
          (      40.2425     79.9534     -0.5364 ) (      54.1780     79.4240     -0.5408 )
    2     1      -6.8730     -2.9091      0.0000           7.3161     -2.9091      0.0000
          2       4.3729     54.5289      0.0000           4.3729     68.4865      0.0000
          3       0.0000      0.0000     73.0716           0.0000      0.0000     86.7314
          (      40.2425     79.9534     -0.5364 ) (      54.1780     79.4240     -0.5408 )
    3     1     130.5751    -14.2554     25.3600         144.7642    -14.2554     25.3600
          2      15.2341    136.0661    -27.7804          15.2341    150.0237    -27.7804
          3      44.7501    -45.1433    152.0151          44.7501    -45.1433    165.6748
          (     139.5521    103.0999      0.1687 ) (     153.4876    103.0117      0.1648 )
    4     1     130.5751    -14.2554    -25.3600         144.7642    -14.2554    -25.3600
          2      15.2341    136.0661     27.7804          15.2341    150.0237     27.7804
          3     -44.7501     45.1433    152.0151         -44.7501     45.1433    165.6748
          (     139.5521    103.0999      0.1687 ) (     153.4876    103.0117      0.1648 )
    5     1     130.5751     14.2554     25.3600         144.7642     14.2554     25.3600
          2     -15.2341    136.0661     27.7804         -15.2341    150.0237     27.7804
          3      44.7501     45.1433    152.0151          44.7501     45.1433    165.6748
          (     139.5521    103.0999      0.1687 ) (     153.4876    103.0117      0.1648 )
    6     1     130.5751     14.2554    -25.3600         144.7642     14.2554    -25.3600
          2     -15.2341    136.0661    -27.7804         -15.2341    150.0237    -27.7804
          3     -44.7501    -45.1433    152.0151         -44.7501    -45.1433    165.6748
          (     139.5521    103.0999      0.1687 ) (     153.4876    103.0117      0.1648 )
    7     1    4049.1512   -965.7439   1663.0854        4063.3404   -965.7439   1663.0854
          2    -861.6841   3331.2793   2120.2950        -861.6841   3345.2370   2120.2950
          3    2190.4102   2379.5635   1837.1689        2190.4102   2379.5635   1850.8287
          (    3072.5331   6034.6443     -0.7656 ) (    3086.4687   6034.7603     -0.7656 )
    8     1    4049.1512   -965.7439  -1663.0854        4063.3404   -965.7439  -1663.0854
          2    -861.6841   3331.2793  -2120.2950        -861.6841   3345.2370  -2120.2950
          3   -2190.4102  -2379.5635   1837.1689       -2190.4102  -2379.5635   1850.8287
          (    3072.5331   6034.6443     -0.7656 ) (    3086.4687   6034.7603     -0.7656 )
    9     1    4049.1512    965.7439  -1663.0854        4063.3404    965.7439  -1663.0854
          2     861.6841   3331.2793   2120.2950         861.6841   3345.2370   2120.2950
          3   -2190.4102   2379.5635   1837.1689       -2190.4102   2379.5635   1850.8287
          (    3072.5331   6034.6443     -0.7656 ) (    3086.4687   6034.7603     -0.7656 )
   10     1    4049.1512    965.7439   1663.0854        4063.3404    965.7439   1663.0854
          2     861.6841   3331.2793  -2120.2950         861.6841   3345.2370  -2120.2950
          3    2190.4102  -2379.5635   1837.1689        2190.4102  -2379.5635   1850.8287
          (    3072.5331   6034.6443     -0.7656 ) (    3086.4687   6034.7603     -0.7656 )
```

The susceptibility's mean is -96.4. For a cell of 130.1 Å³ that is -1.231×10⁻⁶ by volume, so the sample's own field adds −(8π/3) × (-1.231) = 10.31 ppm. Atom 1's tensor without that term has the diagonal -6.87, 54.53, 73.07, whose mean is 40.24. With the term, and averaged over like atoms, O1 has 50.55 ppm. Like atoms differ by at most 0.00 ppm before they are averaged.

| Site | σ₁₁ | σ₂₂ | σ₃₃ | Isotropic |
| --- | --- | --- | --- | --- |
| O1 | 3.6 | 64.8 | 83.2 | 50.6 |
| O2 | 101.2 | 144.1 | 204.2 | 149.9 |
| Au1 | -704.5 | 4622.9 | 5330.2 | 3082.8 |

The coarser mesh makes the crystal repeat after at least 34.6 Å, with 432 k-points. On it r²SCAN-L's least direct gap is 1.44 eV. VASP's susceptibility, in 10⁻⁶ cm³ per mole of cells, and its tensors, in ppm, are:

```
Approximate magnetic susceptibility, vGv (10^-6 cm^3/mole)
     1        -97.735323          0.000000         -0.000000
     2          0.000000        -96.019990          0.000000
     3         -0.000000          0.000000        -94.718861

CSA tensor (J. Mason, Solid State Nucl. Magn. Reson. 2, 285 (1993))
  for chemical shielding  (including the isotropic core contribution)
  BDIR labels direction of applied magnetic field (i.e. B0)
  For BDIR==1, B0 along x-axis, etc.
  Induced field listed along cartesian directions for each BDIR
 ------------------------------------------------------------------------------------------
                 EXCLUDING G=0 CONTRIBUTION              INCLUDING G=0 CONTRIBUTION
 ------------------------------------------------------------------------------------------
  ion  BDIR            X           Y           Z                X           Y           Z
          (   iso_shield        span        skew ) (   iso_shield        span        skew )
 ------------------------------------------------------------------------------------------
    1     1      -6.8105      2.9362      0.0000           7.3304      2.9362      0.0000
          2      -4.3356     54.5596      0.0000          -4.3356     68.4744      0.0000
          3       0.0000      0.0000     73.0897           0.0000      0.0000     86.7170
          (      40.2796     79.9082     -0.5364 ) (      54.1739     79.3946     -0.5407 )
    2     1      -6.8105     -2.9362      0.0000           7.3304     -2.9362      0.0000
          2       4.3356     54.5596      0.0000           4.3356     68.4744      0.0000
          3       0.0000      0.0000     73.0897           0.0000      0.0000     86.7170
          (      40.2796     79.9082     -0.5364 ) (      54.1739     79.3946     -0.5407 )
    3     1     130.6432    -14.2714     25.3927         144.7842    -14.2714     25.3927
          2      15.2121    136.0980    -27.7962          15.2121    150.0128    -27.7962
          3      44.7644    -45.1633    152.0464          44.7644    -45.1633    165.6737
          (     139.5959    103.1483      0.1689 ) (     153.4902    103.0630      0.1652 )
    4     1     130.6432    -14.2714    -25.3927         144.7842    -14.2714    -25.3927
          2      15.2121    136.0980     27.7962          15.2121    150.0128     27.7962
          3     -44.7644     45.1633    152.0464         -44.7644     45.1633    165.6737
          (     139.5959    103.1483      0.1689 ) (     153.4902    103.0630      0.1652 )
    5     1     130.6432     14.2714     25.3927         144.7842     14.2714     25.3927
          2     -15.2121    136.0980     27.7962         -15.2121    150.0128     27.7962
          3      44.7644     45.1633    152.0464          44.7644     45.1633    165.6737
          (     139.5959    103.1483      0.1689 ) (     153.4902    103.0630      0.1652 )
    6     1     130.6432     14.2714    -25.3927         144.7842     14.2714    -25.3927
          2     -15.2121    136.0980    -27.7962         -15.2121    150.0128    -27.7962
          3     -44.7644    -45.1633    152.0464         -44.7644    -45.1633    165.6737
          (     139.5959    103.1483      0.1689 ) (     153.4902    103.0630      0.1652 )
    7     1    4048.5846   -965.7700   1663.1800        4062.7255   -965.7700   1663.1800
          2    -861.6584   3330.2168   2120.3818        -861.6584   3344.1316   2120.3818
          3    2190.6167   2379.7018   1836.5690        2190.6167   2379.7018   1850.1963
          (    3071.7901   6035.0604     -0.7655 ) (    3085.6845   6035.1731     -0.7655 )
    8     1    4048.5846   -965.7700  -1663.1800        4062.7255   -965.7700  -1663.1800
          2    -861.6584   3330.2168  -2120.3818        -861.6584   3344.1316  -2120.3818
          3   -2190.6167  -2379.7018   1836.5690       -2190.6167  -2379.7018   1850.1963
          (    3071.7901   6035.0604     -0.7655 ) (    3085.6845   6035.1731     -0.7655 )
    9     1    4048.5846    965.7700  -1663.1800        4062.7255    965.7700  -1663.1800
          2     861.6584   3330.2168   2120.3818         861.6584   3344.1316   2120.3818
          3   -2190.6167   2379.7018   1836.5690       -2190.6167   2379.7018   1850.1963
          (    3071.7901   6035.0604     -0.7655 ) (    3085.6845   6035.1731     -0.7655 )
   10     1    4048.5846    965.7700   1663.1800        4062.7255    965.7700   1663.1800
          2     861.6584   3330.2168  -2120.3818         861.6584   3344.1316  -2120.3818
          3    2190.6167  -2379.7018   1836.5690        2190.6167  -2379.7018   1850.1963
          (    3071.7901   6035.0604     -0.7655 ) (    3085.6845   6035.1731     -0.7655 )
```

The susceptibility's mean is -96.2. For a cell of 130.1 Å³ that is -1.227×10⁻⁶ by volume, so the sample's own field adds −(8π/3) × (-1.227) = 10.28 ppm. Atom 1's tensor without that term has the diagonal -6.81, 54.56, 73.09, whose mean is 40.28. With the term, and averaged over like atoms, O1 has 50.56 ppm. Like atoms differ by at most 0.00 ppm before they are averaged.

| Site | σ₁₁ | σ₂₂ | σ₃₃ | Isotropic |
| --- | --- | --- | --- | --- |
| O1 | 3.6 | 64.8 | 83.2 | 50.6 |
| O2 | 101.2 | 144.1 | 204.3 | 149.9 |
| Au1 | -705.4 | 4622.0 | 5329.7 | 3082.1 |

| Site | Atoms | Isotropic shielding (ppm) | Span (ppm) | Skew |
| --- | --- | --- | --- | --- |
| O1 | 2 | 50.6 ± <0.1 | 79.6 ± <0.1 | -0.54 |
| O2 | 4 | 149.9 ± <0.1 | 103.0 ± 0.1 | +0.17 |
| Au1 | 4 | 3082.8 ± 0.8 | 6034.7 ± 0.4 | -0.77 |

### V2O5, a competing phase

Within 0.02 Å its space group is Pmmn, and its cell of 14 atoms has these vectors in Å, which fix x, y and z: a₁ = (-3.5364, 0.0000, 0.0000); a₂ = (0.0000, 0.0000, -4.2247); a₃ = (0.0000, -11.5607, 0.0000). Each atom's number in VASP's tables for this cell (a supercell has its own), its site and its fractional coordinates are:

```
  1 O1    0.50000 0.98473 0.64655
  2 O1    0.00000 0.01527 0.85345
  3 O1    0.50000 0.98473 0.35345
  4 O1    0.00000 0.01527 0.14655
  5 O2    0.50000 0.49652 0.81867
  6 O2    0.00000 0.50348 0.68133
  7 O2    0.50000 0.49652 0.18133
  8 O2    0.00000 0.50348 0.31867
  9 O3    0.50000 0.50542 0.50000
 10 O3    0.00000 0.49458 0.00000
 11 V1    0.50000 0.61127 0.64813
 12 V1    0.00000 0.38873 0.85187
 13 V1    0.50000 0.61127 0.35187
 14 V1    0.00000 0.38873 0.14813
```

| Site | Atoms in the cell | Neighbours (within 1.2 times either atom's nearest, as they are or scaled by covalent radii, with no atom but hydrogen between; a cation among anions lists only those) |
| --- | --- | --- |
| O1 | 4 | 1 V at 1.58 Å |
| O2 | 4 | 3 V at 1.87–2.03 Å |
| O3 | 2 | 2 V at 1.77 Å |
| V1 | 4 | 5 O at 1.58–2.03 Å |

The main mesh makes the crystal repeat after at least 38.9 Å, with 440 k-points. On it r²SCAN-L's least direct gap is 2.16 eV. VASP's susceptibility, in 10⁻⁶ cm³ per mole of cells, and its tensors, in ppm, are:

```
Approximate magnetic susceptibility, vGv (10^-6 cm^3/mole)
     1        -11.255369          0.000000          0.000000
     2          0.000000        -11.177714          0.000000
     3          0.000000          0.000000        -24.326294

CSA tensor (J. Mason, Solid State Nucl. Magn. Reson. 2, 285 (1993))
  for chemical shielding  (including the isotropic core contribution)
  BDIR labels direction of applied magnetic field (i.e. B0)
  For BDIR==1, B0 along x-axis, etc.
  Induced field listed along cartesian directions for each BDIR
 ------------------------------------------------------------------------------------------
                 EXCLUDING G=0 CONTRIBUTION              INCLUDING G=0 CONTRIBUTION
 ------------------------------------------------------------------------------------------
  ion  BDIR            X           Y           Z                X           Y           Z
          (   iso_shield        span        skew ) (   iso_shield        span        skew )
 ------------------------------------------------------------------------------------------
    1     1   -1214.2084     -0.0000      0.0000       -1213.0871     -0.0000      0.0000
          2       0.0000  -1245.3194     -1.0066           0.0000  -1244.1925     -1.0066
          3       0.0000    -18.7395    157.2146           0.0000    -18.7395    159.3469
          (    -767.4377   1402.6731      0.9555 ) (    -765.9776   1403.6782      0.9556 )
    2     1   -1214.2084     -0.0000      0.0000       -1213.0871     -0.0000      0.0000
          2       0.0000  -1245.3194     -1.0066           0.0000  -1244.1925     -1.0066
          3       0.0000    -18.7395    157.2146           0.0000    -18.7395    159.3469
          (    -767.4377   1402.6731      0.9555 ) (    -765.9776   1403.6782      0.9556 )
    3     1   -1214.2084      0.0000      0.0000       -1213.0871      0.0000      0.0000
          2      -0.0000  -1245.3194      1.0066          -0.0000  -1244.1925      1.0066
          3       0.0000     18.7395    157.2146           0.0000     18.7395    159.3469
          (    -767.4377   1402.6731      0.9555 ) (    -765.9776   1403.6782      0.9556 )
    4     1   -1214.2084      0.0000      0.0000       -1213.0871      0.0000      0.0000
          2      -0.0000  -1245.3194      1.0066          -0.0000  -1244.1925      1.0066
          3       0.0000     18.7395    157.2146           0.0000     18.7395    159.3469
          (    -767.4377   1402.6731      0.9555 ) (    -765.9776   1403.6782      0.9556 )
    5     1    -193.7427      0.0000      0.0000        -192.6215      0.0000      0.0000
          2       0.0000   -264.2139     99.3223           0.0000   -263.0869     99.3223
          3      -0.0000     79.4838   -301.9203          -0.0000     79.4838   -299.7881
          (    -253.2923    182.7385     -0.9776 ) (    -251.8321    182.5338     -0.9731 )
    6     1    -193.7427     -0.0000      0.0000        -192.6215     -0.0000      0.0000
          2       0.0000   -264.2139     99.3223           0.0000   -263.0869     99.3223
          3      -0.0000     79.4838   -301.9203          -0.0000     79.4838   -299.7881
          (    -253.2923    182.7385     -0.9776 ) (    -251.8321    182.5338     -0.9731 )
    7     1    -193.7427      0.0000      0.0000        -192.6215      0.0000      0.0000
          2      -0.0000   -264.2139    -99.3223          -0.0000   -263.0869    -99.3223
          3       0.0000    -79.4838   -301.9203           0.0000    -79.4838   -299.7881
          (    -253.2923    182.7385     -0.9776 ) (    -251.8321    182.5338     -0.9731 )
    8     1    -193.7427      0.0000      0.0000        -192.6215      0.0000      0.0000
          2      -0.0000   -264.2139    -99.3223          -0.0000   -263.0869    -99.3223
          3       0.0000    -79.4838   -301.9203           0.0000    -79.4838   -299.7881
          (    -253.2923    182.7385     -0.9776 ) (    -251.8321    182.5338     -0.9731 )
    9     1    -368.6847      0.0000      0.0000        -367.5634      0.0000      0.0000
          2       0.0000   -193.2848      0.0000           0.0000   -192.1578      0.0000
          3       0.0000      0.0000  -1000.6287           0.0000      0.0000   -998.4965
          (    -520.8661    807.3440     -0.5655 ) (    -519.4059    806.3387     -0.5649 )
   10     1    -368.6847      0.0000      0.0000        -367.5634      0.0000      0.0000
          2       0.0000   -193.2848      0.0000           0.0000   -192.1578      0.0000
          3       0.0000      0.0000  -1000.6287           0.0000      0.0000   -998.4965
          (    -520.8661    807.3440     -0.5655 ) (    -519.4059    806.3387     -0.5649 )
   11     1   -1514.9275     -0.0000      0.0000       -1513.8062     -0.0000      0.0000
          2       0.0000  -1483.8504    127.4122           0.0000  -1482.7234    127.4122
          3       0.0000     34.7332   -854.9938           0.0000     34.7332   -852.8616
          (   -1284.5906    670.2175      0.9380 ) (   -1283.1304    671.2125      0.9380 )
   12     1   -1514.9275      0.0000      0.0000       -1513.8062      0.0000      0.0000
          2       0.0000  -1483.8504    127.4122           0.0000  -1482.7234    127.4122
          3       0.0000     34.7332   -854.9938           0.0000     34.7332   -852.8616
          (   -1284.5906    670.2175      0.9380 ) (   -1283.1304    671.2125      0.9380 )
   13     1   -1514.9275      0.0000      0.0000       -1513.8062      0.0000      0.0000
          2      -0.0000  -1483.8504   -127.4122          -0.0000  -1482.7234   -127.4122
          3       0.0000    -34.7332   -854.9938           0.0000    -34.7332   -852.8616
          (   -1284.5906    670.2175      0.9380 ) (   -1283.1304    671.2125      0.9380 )
   14     1   -1514.9275      0.0000      0.0000       -1513.8062      0.0000      0.0000
          2      -0.0000  -1483.8504   -127.4122          -0.0000  -1482.7234   -127.4122
          3       0.0000    -34.7332   -854.9938           0.0000    -34.7332   -852.8616
          (   -1284.5906    670.2175      0.9380 ) (   -1283.1304    671.2125      0.9380 )
```

The susceptibility's mean is -15.6. For a cell of 172.7 Å³ that is -0.150×10⁻⁶ by volume, so the sample's own field adds −(8π/3) × (-0.150) = 1.26 ppm. Atom 1's tensor without that term has the diagonal -1214.21, -1245.32, 157.21, whose mean is -767.44. With the term, and averaged over like atoms, O1 has -766.18 ppm. Like atoms differ by at most 0.00 ppm before they are averaged.

| Site | σ₁₁ | σ₂₂ | σ₃₃ | Isotropic |
| --- | --- | --- | --- | --- |
| O1 | -1244.5 | -1213.3 | 159.2 | -766.2 |
| O2 | -372.9 | -192.8 | -190.4 | -252.0 |
| O3 | -998.7 | -367.8 | -192.4 | -519.6 |
| V1 | -1514.0 | -1493.2 | -842.8 | -1283.3 |

The coarser mesh makes the crystal repeat after at least 28.3 Å, with 168 k-points. On it r²SCAN-L's least direct gap is 2.17 eV. VASP's susceptibility, in 10⁻⁶ cm³ per mole of cells, and its tensors, in ppm, are:

```
Approximate magnetic susceptibility, vGv (10^-6 cm^3/mole)
     1         55.362249          0.000000          0.000000
     2          0.000000         55.414936          0.000000
     3          0.000000          0.000000         23.694206

CSA tensor (J. Mason, Solid State Nucl. Magn. Reson. 2, 285 (1993))
  for chemical shielding  (including the isotropic core contribution)
  BDIR labels direction of applied magnetic field (i.e. B0)
  For BDIR==1, B0 along x-axis, etc.
  Induced field listed along cartesian directions for each BDIR
 ------------------------------------------------------------------------------------------
                 EXCLUDING G=0 CONTRIBUTION              INCLUDING G=0 CONTRIBUTION
 ------------------------------------------------------------------------------------------
  ion  BDIR            X           Y           Z                X           Y           Z
          (   iso_shield        span        skew ) (   iso_shield        span        skew )
 ------------------------------------------------------------------------------------------
    1     1   -1214.6673      0.0000     -0.0000       -1215.8481      0.0000     -0.0000
          2       0.0000  -1245.6465     -0.9223           0.0000  -1246.7666     -0.9223
          3       0.0000    -18.7357    157.3152           0.0000    -18.7357    158.0941
          (    -767.6662   1403.0995      0.9557 ) (    -768.1735   1404.9982      0.9559 )
    2     1   -1214.6673      0.0000      0.0000       -1215.8481      0.0000      0.0000
          2       0.0000  -1245.6465     -0.9223           0.0000  -1246.7666     -0.9223
          3       0.0000    -18.7357    157.3152           0.0000    -18.7357    158.0941
          (    -767.6662   1403.0995      0.9557 ) (    -768.1735   1404.9982      0.9559 )
    3     1   -1214.6673     -0.0000     -0.0000       -1215.8481     -0.0000     -0.0000
          2       0.0000  -1245.6465      0.9223           0.0000  -1246.7666      0.9223
          3       0.0000     18.7357    157.3152           0.0000     18.7357    158.0941
          (    -767.6662   1403.0995      0.9557 ) (    -768.1735   1404.9982      0.9559 )
    4     1   -1214.6673     -0.0000     -0.0000       -1215.8481     -0.0000     -0.0000
          2       0.0000  -1245.6465      0.9223           0.0000  -1246.7666      0.9223
          3       0.0000     18.7357    157.3152           0.0000     18.7357    158.0941
          (    -767.6662   1403.0995      0.9557 ) (    -768.1735   1404.9982      0.9559 )
    5     1    -193.8166      0.0000     -0.0000        -194.9974      0.0000     -0.0000
          2      -0.0000   -264.4575     99.4656          -0.0000   -265.5776     99.4656
          3      -0.0000     79.8107   -301.9905          -0.0000     79.8107   -301.2116
          (    -253.4215    183.1632     -0.9763 ) (    -253.9288    182.7835     -0.9672 )
    6     1    -193.8166     -0.0000     -0.0000        -194.9974     -0.0000     -0.0000
          2      -0.0000   -264.4575     99.4656          -0.0000   -265.5776     99.4656
          3       0.0000     79.8107   -301.9905           0.0000     79.8107   -301.2116
          (    -253.4215    183.1632     -0.9763 ) (    -253.9288    182.7835     -0.9672 )
    7     1    -193.8166      0.0000     -0.0000        -194.9974      0.0000     -0.0000
          2       0.0000   -264.4575    -99.4656           0.0000   -265.5776    -99.4656
          3      -0.0000    -79.8107   -301.9905          -0.0000    -79.8107   -301.2116
          (    -253.4215    183.1632     -0.9763 ) (    -253.9288    182.7835     -0.9672 )
    8     1    -193.8166      0.0000     -0.0000        -194.9974      0.0000     -0.0000
          2       0.0000   -264.4575    -99.4656           0.0000   -265.5776    -99.4656
          3      -0.0000    -79.8107   -301.9905          -0.0000    -79.8107   -301.2116
          (    -253.4215    183.1632     -0.9763 ) (    -253.9288    182.7835     -0.9672 )
    9     1    -369.0689      0.0000      0.0000        -370.2496      0.0000      0.0000
          2       0.0000   -193.1784      0.0000           0.0000   -194.2984      0.0000
          3       0.0000      0.0000  -1000.7078           0.0000      0.0000   -999.9289
          (    -520.9850    807.5294     -0.5644 ) (    -521.4923    805.6305     -0.5632 )
   10     1    -369.0689      0.0000      0.0000        -370.2496      0.0000      0.0000
          2       0.0000   -193.1784      0.0000           0.0000   -194.2984      0.0000
          3       0.0000      0.0000  -1000.7078           0.0000      0.0000   -999.9289
          (    -520.9850    807.5294     -0.5644 ) (    -521.4923    805.6305     -0.5632 )
   11     1   -1515.9010      0.0000     -0.0000       -1517.0818      0.0000     -0.0000
          2      -0.0000  -1485.0027    127.1336          -0.0000  -1486.1227    127.1336
          3       0.0000     34.4258   -855.8713           0.0000     34.4258   -855.0924
          (   -1285.5917    670.2362      0.9383 ) (   -1286.0990    672.1661      0.9382 )
   12     1   -1515.9010      0.0000      0.0000       -1517.0818      0.0000      0.0000
          2      -0.0000  -1485.0027    127.1336          -0.0000  -1486.1227    127.1336
          3       0.0000     34.4258   -855.8713           0.0000     34.4258   -855.0924
          (   -1285.5917    670.2362      0.9383 ) (   -1286.0990    672.1661      0.9382 )
   13     1   -1515.9010      0.0000     -0.0000       -1517.0818      0.0000     -0.0000
          2       0.0000  -1485.0027   -127.1336           0.0000  -1486.1227   -127.1336
          3       0.0000    -34.4258   -855.8713           0.0000    -34.4258   -855.0924
          (   -1285.5917    670.2362      0.9383 ) (   -1286.0990    672.1661      0.9382 )
   14     1   -1515.9010      0.0000      0.0000       -1517.0818      0.0000      0.0000
          2       0.0000  -1485.0027   -127.1336           0.0000  -1486.1227   -127.1336
          3       0.0000    -34.4258   -855.8713           0.0000    -34.4258   -855.0924
          (   -1285.5917    670.2362      0.9383 ) (   -1286.0990    672.1661      0.9382 )
```

The susceptibility's mean is 44.8. For a cell of 172.7 Å³ that is 0.431×10⁻⁶ by volume, so the sample's own field adds −(8π/3) × (0.431) = -3.61 ppm. Atom 1's tensor without that term has the diagonal -1214.67, -1245.65, 157.32, whose mean is -767.67. With the term, and averaged over like atoms, O1 has -771.28 ppm. Like atoms differ by at most 0.00 ppm before they are averaged.

| Site | σ₁₁ | σ₂₂ | σ₃₃ | Isotropic |
| --- | --- | --- | --- | --- |
| O1 | -1250.2 | -1219.1 | 155.5 | -771.3 |
| O2 | -377.7 | -198.3 | -195.1 | -257.0 |
| O3 | -1002.6 | -373.5 | -197.6 | -524.6 |
| V1 | -1520.4 | -1499.6 | -847.6 | -1289.2 |

| Site | Atoms | Isotropic shielding (ppm) | Span (ppm) | Skew |
| --- | --- | --- | --- | --- |
| O1 | 4 | -766.2 ± 5.1 | 1403.7 ± 1.9 | +0.96 |
| O2 | 4 | -252.0 ± 5.0 | 182.5 ± 0.1 | -0.97 |
| O3 | 2 | -519.6 ± 5.0 | 806.3 ± 1.3 | -0.56 |
| V1 | 4 | -1283.3 ± 5.9 | 671.3 ± 1.5 | +0.94 |

### Au, a competing phase

It has no shieldings, since it has next to no gap in r²SCAN.

### Shifts

O's mean shielding in K2V8O21 is -504.7 ppm, so O1 has a shift of -504.7 − (-343.8) = -161.0 ppm. The others follow in the same way.

| Element | Reference | Its mean shielding (ppm) |
| --- | --- | --- |
| O | K2V8O21 | -504.7 |
| K | K2V8O21 | 1242.5 |
| V | K2V8O21 | -1328.3 |
| Au | Au2O3 | 3082.8 |

| Phase | Site | Reference | Shift (ppm) |
| --- | --- | --- | --- |
| S420 | O1 | K2V8O21 | -161.0 ± 8.0 |
| S420 | O2 | K2V8O21 | -105.2 ± 5.7 |
| S420 | O3 | K2V8O21 | +207.6 ± 2.1 |
| S420 | O4 | K2V8O21 | -124.0 ± 1.2 |
| S420 | O5 | K2V8O21 | +67.0 ± 3.5 |
| S420 | O6 | K2V8O21 | -115.4 ± 11.4 |
| S420 | O7 | K2V8O21 | -160.6 ± 1.9 |
| S420 | O8 | K2V8O21 | -105.0 ± 0.1 |
| S420 | O9 | K2V8O21 | -226.0 ± 5.6 |
| S420 | O10 | K2V8O21 | -183.1 ± 6.3 |
| S420 | O11 | K2V8O21 | -125.1 ± 2.0 |
| S420 | O12 | K2V8O21 | -124.0 ± 8.9 |
| S420 | O13 | K2V8O21 | -8.1 ± 0.9 |
| S420 | O14 | K2V8O21 | -114.0 ± 3.4 |
| S420 | O15 | K2V8O21 | -158.6 ± 11.6 |
| S420 | O16 | K2V8O21 | -114.9 ± 4.6 |
| S420 | O17 | K2V8O21 | -107.2 ± 11.6 |
| S420 | O18 | K2V8O21 | -145.0 ± 4.3 |
| S420 | O19 | K2V8O21 | -130.1 ± 11.6 |
| S420 | O20 | K2V8O21 | -101.8 ± 11.6 |
| S420 | O21 | K2V8O21 | -122.2 ± 1.2 |
| S420 | O22 | K2V8O21 | -27.3 ± 4.3 |
| S420 | O23 | K2V8O21 | -84.4 ± 8.1 |
| S420 | O24 | K2V8O21 | +216.9 ± 6.7 |
| S420 | O25 | K2V8O21 | -162.2 ± 1.1 |
| S420 | O26 | K2V8O21 | +95.1 ± 5.6 |
| S420 | O27 | K2V8O21 | -152.4 ± 7.2 |
| S420 | O28 | K2V8O21 | -210.8 ± 1.5 |
| S420 | O29 | K2V8O21 | -83.6 ± 2.3 |
| S420 | O30 | K2V8O21 | -166.4 ± 16.5 |
| S420 | O31 | K2V8O21 | -138.5 ± 18.0 |
| S420 | O32 | K2V8O21 | -85.2 ± 4.6 |
| S420 | O33 | K2V8O21 | -119.6 ± 1.3 |
| S420 | O34 | K2V8O21 | -135.6 ± 0.3 |
| S420 | O35 | K2V8O21 | -73.5 ± 7.6 |
| S420 | O36 | K2V8O21 | -173.7 ± 15.9 |
| K2V8O21 | O1 | K2V8O21 | -113.3 ± 5.7 |
| K2V8O21 | O2 | K2V8O21 | -346.9 ± 1.2 |
| K2V8O21 | O3 | K2V8O21 | -143.0 ± 3.5 |
| K2V8O21 | O4 | K2V8O21 | +219.3 ± 1.4 |
| K2V8O21 | O5 | K2V8O21 | -49.6 ± 0.9 |
| K2V8O21 | O6 | K2V8O21 | +241.4 ± 0.2 |
| K2V8O21 | O7 | K2V8O21 | +32.8 ± 0.6 |
| K2V8O21 | O8 | K2V8O21 | +159.9 ± 0.3 |
| K2V8O21 | O9 | K2V8O21 | -312.5 ± 1.2 |
| K2V8O21 | O10 | K2V8O21 | +300.3 ± 0.2 |
| K2V8O21 | O11 | K2V8O21 | +23.0 ± 0.3 |
| Au2O3 | O1 | K2V8O21 | -555.3 ± 0.4 |
| Au2O3 | O2 | K2V8O21 | -654.6 ± 0.4 |
| V2O5 | O1 | K2V8O21 | +261.4 ± 4.7 |
| V2O5 | O2 | K2V8O21 | -252.7 ± 4.6 |
| V2O5 | O3 | K2V8O21 | +14.9 ± 4.6 |
| S420 | K1 | K2V8O21 | +0.6 ± 2.5 |
| S420 | V1 | K2V8O21 | +42.7 ± 2.1 |
| S420 | V2 | K2V8O21 | +54.5 ± 32.9 |
| S420 | V3 | K2V8O21 | -15.2 ± 32.9 |
| S420 | V4 | K2V8O21 | +63.8 ± 1.6 |
| S420 | V5 | K2V8O21 | +103.3 ± 0.9 |
| S420 | V6 | K2V8O21 | +54.0 ± 0.8 |
| S420 | V7 | K2V8O21 | +92.5 ± 5.3 |
| S420 | V8 | K2V8O21 | +54.0 ± 4.4 |
| S420 | V9 | K2V8O21 | +4.1 ± 12.2 |
| S420 | V10 | K2V8O21 | +64.5 ± 7.4 |
| S420 | V11 | K2V8O21 | +52.0 ± 30.6 |
| S420 | V12 | K2V8O21 | +79.0 ± 7.4 |
| K2V8O21 | V1 | K2V8O21 | +18.9 ± 0.1 |
| K2V8O21 | V2 | K2V8O21 | -12.1 ± 0.2 |
| K2V8O21 | V3 | K2V8O21 | +14.5 ± 0.4 |
| K2V8O21 | V4 | K2V8O21 | -21.4 ± 0.6 |
| V2O5 | V1 | K2V8O21 | -45.0 ± 5.4 |
| S420 | Au1 | Au2O3 | -2741.5 ± 45.3 |
| S420 | Au2 | Au2O3 | -2677.5 ± 34.5 |
| S420 | Au3 | Au2O3 | -2679.3 ± 143.4 |
| S420 | Au4 | Au2O3 | -2526.3 ± 126.0 |
| S420 | Au5 | Au2O3 | -2502.9 ± 56.9 |
| S420 | Au6 | Au2O3 | -2683.7 ± 56.0 |
| S420 | Au7 | Au2O3 | -2771.9 ± 21.6 |
| S420 | Au8 | Au2O3 | -2904.0 ± 74.5 |
| S420 | Au9 | Au2O3 | -2667.6 ± 45.6 |

### Pictures

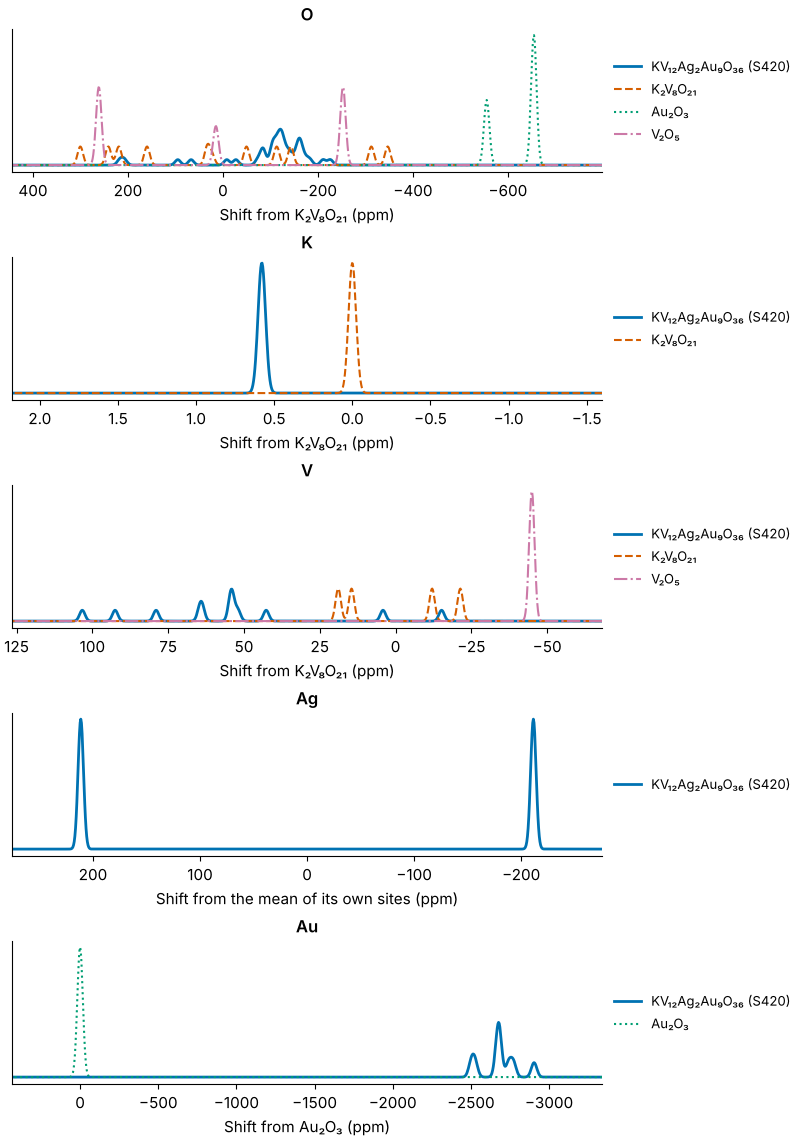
The isotropic NMR lines of KV12Ag2Au9O36 (S420) and of its competing phases, as fast spinning would leave them, in r²SCAN-L. Areas follow the numbers of atoms. The widths are only for drawing, and quadrupolar shifts and broadening are left out.

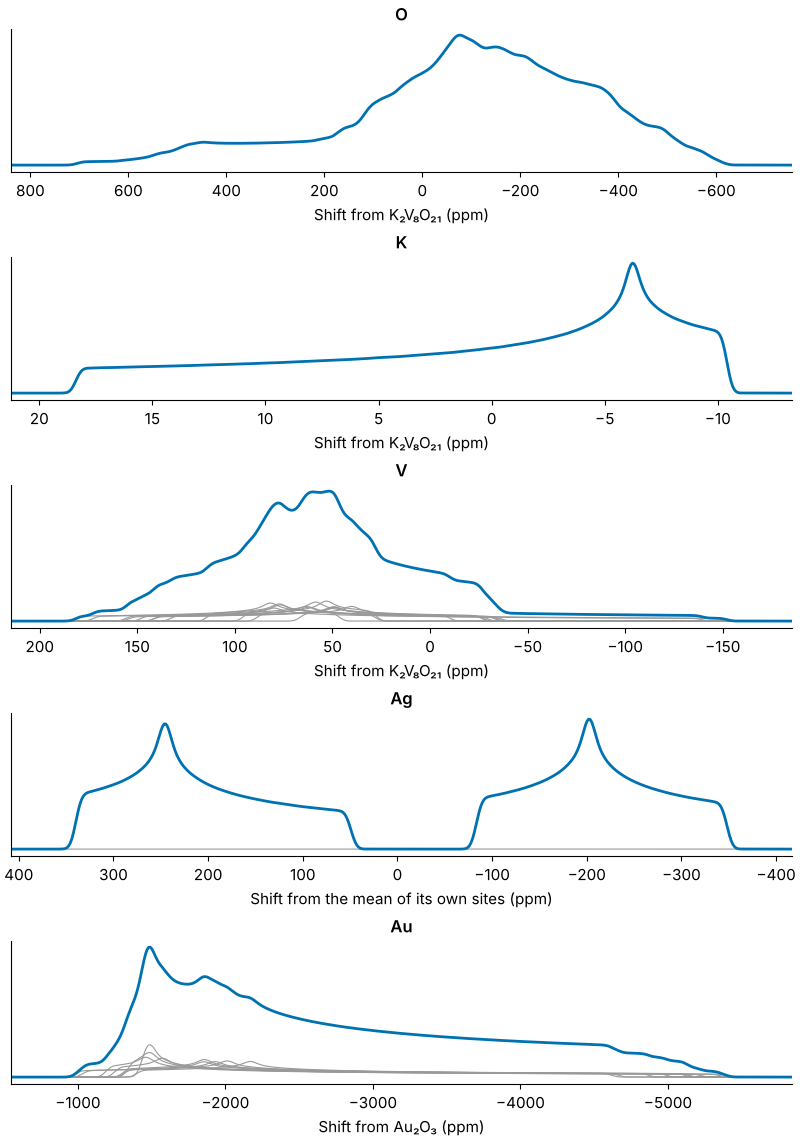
The lines of a powder of KV12Ag2Au9O36 (S420) at rest, from the shieldings' anisotropy alone. Thick lines are the sums, and thin ones single sites. Quadrupolar and dipolar broadening are left out.

### Wall times

Each is the whole time from the start to the converged result. Like runs can differ several times over from one machine to another.

```
VASP, r²SCAN-L, NMR shieldings, KV12Ag2Au9O36 (S420), 60 atoms, 600 eV, 4 k-points: 237.6 min on 16 virtual CPU cores (AMD EPYC)
VASP, r²SCAN-L, NMR shieldings, KV12Ag2Au9O36 (S420), 60 atoms, 600 eV, 2 k-points: 131.5 min on 16 virtual CPU cores (AMD EPYC)
VASP, r²SCAN-L, NMR shieldings, K2V8O21, 31 atoms, 600 eV, 56 k-points: 225.4 min on 16 virtual CPU cores (AMD EPYC)
VASP, r²SCAN-L, NMR shieldings, K2V8O21, 31 atoms, 600 eV, 20 k-points: 51.0 min on 16 virtual CPU cores (AMD EPYC)
VASP, r²SCAN-L, NMR shieldings, Au2O3, 10 atoms, 600 eV, 1040 k-points: 131.9 min on 16 virtual CPU cores (AMD EPYC)
VASP, r²SCAN-L, NMR shieldings, Au2O3, 10 atoms, 600 eV, 432 k-points: 54.0 min on 16 virtual CPU cores (Intel(R) Xeon(R) Processor @ 2.80GHz)
VASP, r²SCAN-L, NMR shieldings, V2O5, 14 atoms, 600 eV, 440 k-points: 119.8 min on 16 virtual CPU cores (AMD EPYC)
VASP, r²SCAN-L, NMR shieldings, V2O5, 14 atoms, 600 eV, 168 k-points: 21.2 min on 16 virtual CPU cores (AMD EPYC)
```

## Core-level photoemission of KV12Ag2Au9O36, polymorph S420

A core electron's binding energy is the cost of taking it out, and has two parts. The first is the depth of its level in the ground state, which follows the electrostatic potential at the atom. The second is the energy that the other electrons gain as they screen the hole. The second's change between crystals can outweigh the first's, so both are calculated. What the hole adds to the depth is E(hole) − E(ground) + the level in that supercell + the images' correction, or in a metal less the Fermi level in place of that correction. Softer PAW files move the zero of all levels, so a supercell's level differs from that in the crystal's own cell.

The depths come from the crystal's own cell, in r²SCAN at a cutoff of 500 eV, on the structure that r²SCAN+rVV10 relaxed. They are repeated in LAK, a meta-GGA of another design, for an error bar. A level includes exchange and correlation, and feels the potential over its own shell, so its shifts differ from shell to shell, and from those of the electrostatic potential at the core. The holes are made one at a time in supercells, in the same functional at 450 eV with the atoms held, and with softer PAW files for the atoms that only screen. They are made on sites that are picked to differ in depth and in neighbours, and each other site takes the screening of the one that is most like it in both.

Every energy with a hole holds a constant of that atom's PAW file, so the sums below aren't binding energies, and only their differences between crystals or sites have meaning. Each crystal's energies are counted from its own valence top, or from its Fermi level if it has no gap. A spectrometer counts from the Fermi level, whose place in a gap depends on the sample, so a measurement would shift all of one insulator's lines together, and their spacings are the safer test. Spin–orbit partners, multiplets and satellites aren't calculated.

Polymorph S420 has the space group P1 and 60 atoms in its cell. Taken as metals: Au.

For reference, V3AgO8, K2V8O21, Au2O3, V2O5 and Au are relaxed in the same way and put through the same calculation. They made up the lowest mixture of competing phases at 0 K in the learned potential of the structure search. DFT may favour another mixture, so a sample that split could hold other phases, with other spectra.

### KV12Ag2Au9O36, polymorph S420

Within 0.02 Å its space group is P1, and its cell of 60 atoms has these vectors in Å, which fix x, y and z: a₁ = (8.7668, -0.0009, -0.0040); a₂ = (4.3666, 8.3830, 0.0273); a₃ = (0.0615, 4.7856, 12.4861). Each atom's number in VASP's tables for this cell (a supercell has its own), its site and its fractional coordinates are:

(This output is printed above, under “Field gradients at the nuclei of KV12Ag2Au9O36, polymorph S420”.)

(This table is printed above, under “NMR shieldings of KV12Ag2Au9O36, polymorph S420”.)

The ground state in r²SCAN, on a 3×3×2 mesh, where the highest filled level is at 2.7024 and the lowest empty one at 4.0777 eV. Its core levels, by atom, are:

```
       N       E                     dE             d eps       ncg     rms          rms(c)
DAV:  13    -0.101426908651E+04   -0.36132E-05   -0.57848E-05  6256   0.481E-02
   1 F= -.10142691E+04 E0= -.10142691E+04  d E =-.798200E-77

the core state eigenenergies are
   1-  1s   -516.4799
   2-  1s   -516.2796
   3-  1s   -515.6583
   4-  1s   -516.2507
   5-  1s   -515.8516
   6-  1s   -516.0828
   7-  1s   -516.0945
   8-  1s   -516.4129
   9-  1s   -516.4402
  10-  1s   -516.2522
  11-  1s   -516.1476
  12-  1s   -516.6978
  13-  1s   -516.1499
  14-  1s   -516.3257
  15-  1s   -516.7293
  16-  1s   -516.0739
  17-  1s   -516.3087
  18-  1s   -516.3096
  19-  1s   -516.2196
  20-  1s   -516.1598
  21-  1s   -516.0405
  22-  1s   -516.1200
  23-  1s   -516.3549
  24-  1s   -515.6776
  25-  1s   -516.3298
  26-  1s   -515.9620
  27-  1s   -516.6360
  28-  1s   -516.4337
  29-  1s   -516.4729
  30-  1s   -516.3369
  31-  1s   -516.3931
  32-  1s   -516.4950
  33-  1s   -516.3236
  34-  1s   -516.6271
  35-  1s   -516.5305
  36-  1s   -516.5590
  37-  1s  -3550.9107  2s   -355.4219  2p   -282.3751
  38-  1s  -5404.4776  2s   -610.7040  2p   -511.8588
  39-  1s  -5404.6224  2s   -610.8447  2p   -511.9999
  40-  1s  -5404.3361  2s   -610.5529  2p   -511.7083
  41-  1s  -5404.2166  2s   -610.4105  2p   -511.5682
  42-  1s  -5404.4372  2s   -610.6397  2p   -511.7965
  43-  1s  -5404.2142  2s   -610.4095  2p   -511.5670
  44-  1s  -5404.4015  2s   -610.6154  2p   -511.7713
  45-  1s  -5404.5510  2s   -610.7785  2p   -511.9331
  46-  1s  -5404.4541  2s   -610.6619  2p   -511.8182
  47-  1s  -5404.6983  2s   -610.9228  2p   -512.0777
  48-  1s  -5404.6741  2s   -610.8892  2p   -512.0451
  49-  1s  -5404.7317  2s   -610.9466  2p   -512.1023
  50-  1s -25427.3079  2s  -3760.7072  2p  -3378.3769  3s   -693.4646  3p   -566.6324
       3d   -366.5676
  51-  1s -25427.5109  2s  -3760.8698  2p  -3378.5421  3s   -693.6168  3p   -566.7844
       3d   -366.7187
  52-  1s -80956.7478  2s -14322.8027  2p -12389.6184  3s  -3396.7084  3p  -2834.4106
       3d  -2235.6589  4s   -745.1707  4p   -559.7427  4d   -336.8533  4f    -89.0976
  53-  1s -80956.5726  2s -14322.6261  2p -12389.4421  3s  -3396.5275  3p  -2834.2296
       3d  -2235.4784  4s   -744.9828  4p   -559.5541  4d   -336.6640  4f    -88.9072
  54-  1s -80956.6569  2s -14322.7054  2p -12389.5211  3s  -3396.6125  3p  -2834.3146
       3d  -2235.5624  4s   -745.0760  4p   -559.6478  4d   -336.7581  4f    -89.0028
  55-  1s -80956.4843  2s -14322.5355  2p -12389.3514  3s  -3396.4404  3p  -2834.1426
       3d  -2235.3907  4s   -744.9007  4p   -559.4724  4d   -336.5826  4f    -88.8267
  56-  1s -80956.3666  2s -14322.4167  2p -12389.2325  3s  -3396.3227  3p  -2834.0248
       3d  -2235.2728  4s   -744.7847  4p   -559.3565  4d   -336.4668  4f    -88.7113
  57-  1s -80956.5736  2s -14322.6213  2p -12389.4372  3s  -3396.5269  3p  -2834.2290
       3d  -2235.4770  4s   -744.9881  4p   -559.5597  4d   -336.6698  4f    -88.9140
  58-  1s -80956.4387  2s -14322.4882  2p -12389.3042  3s  -3396.3927  3p  -2834.0948
       3d  -2235.3429  4s   -744.8527  4p   -559.4243  4d   -336.5344  4f    -88.7785
  59-  1s -80956.5420  2s -14322.5895  2p -12389.4056  3s  -3396.4918  3p  -2834.1939
       3d  -2235.4422  4s   -744.9482  4p   -559.5195  4d   -336.6291  4f    -88.8726
  60-  1s -80956.5461  2s -14322.5983  2p -12389.4141  3s  -3396.5033  3p  -2834.2054
       3d  -2235.4537  4s   -744.9640  4p   -559.5358  4d   -336.6460  4f    -88.8901
```

The ground state in LAK, on a 3×3×2 mesh, where the highest filled level is at 2.8831 and the lowest empty one at 4.3200 eV. Its core levels, by atom, are:

```
       N       E                     dE             d eps       ncg     rms          rms(c)
DAV:  41     0.244736541148E+03    0.25271E-05   -0.52131E-05  6856   0.393E-02
   1 F= 0.24473654E+03 E0= 0.24473654E+03  d E =-.338426E-43

the core state eigenenergies are
   1-  1s   -516.9923
   2-  1s   -516.7996
   3-  1s   -516.2383
   4-  1s   -516.8284
   5-  1s   -516.3983
   6-  1s   -516.6517
   7-  1s   -516.6583
   8-  1s   -516.9344
   9-  1s   -516.9852
  10-  1s   -516.7617
  11-  1s   -516.6660
  12-  1s   -517.2017
  13-  1s   -516.6521
  14-  1s   -516.8449
  15-  1s   -517.2375
  16-  1s   -516.6424
  17-  1s   -516.8251
  18-  1s   -516.8827
  19-  1s   -516.7994
  20-  1s   -516.6693
  21-  1s   -516.6123
  22-  1s   -516.6254
  23-  1s   -516.8704
  24-  1s   -516.2658
  25-  1s   -516.8479
  26-  1s   -516.5107
  27-  1s   -517.1505
  28-  1s   -516.9864
  29-  1s   -516.9949
  30-  1s   -516.8984
  31-  1s   -516.9628
  32-  1s   -517.0109
  33-  1s   -516.8999
  34-  1s   -517.1388
  35-  1s   -517.0411
  36-  1s   -517.0799
  37-  1s  -3556.8916  2s   -358.3564  2p   -285.3521
  38-  1s  -5413.2302  2s   -614.7488  2p   -516.3376
  39-  1s  -5413.3781  2s   -614.8917  2p   -516.4809
  40-  1s  -5413.0822  2s   -614.5896  2p   -516.1791
  41-  1s  -5412.9762  2s   -614.4590  2p   -516.0505
  42-  1s  -5413.1842  2s   -614.6799  2p   -516.2702
  43-  1s  -5412.9713  2s   -614.4555  2p   -516.0469
  44-  1s  -5413.1537  2s   -614.6603  2p   -516.2498
  45-  1s  -5413.3045  2s   -614.8254  2p   -516.4140
  46-  1s  -5413.2047  2s   -614.7025  2p   -516.2928
  47-  1s  -5413.4491  2s   -614.9639  2p   -516.5528
  48-  1s  -5413.4279  2s   -614.9353  2p   -516.5250
  49-  1s  -5413.4782  2s   -614.9831  2p   -516.5727
  50-  1s -25448.4629  2s  -3772.2407  2p  -3390.9642  3s   -697.9973  3p   -571.1790
       3d   -371.3696
  51-  1s -25448.7322  2s  -3772.4714  2p  -3391.1971  3s   -698.2115  3p   -571.3930
       3d   -371.5839
  52-  1s -80990.6959  2s -14344.2123  2p -12413.1107  3s  -3406.2249  3p  -2844.4742
       3d  -2247.0461  4s   -749.6330  4p   -564.1460  4d   -341.2997  4f    -92.9028
  53-  1s -80990.5395  2s -14344.0550  2p -12412.9538  3s  -3406.0624  3p  -2844.3116
       3d  -2246.8842  4s   -749.4620  4p   -563.9744  4d   -341.1275  4f    -92.7289
  54-  1s -80990.5785  2s -14344.0878  2p -12412.9862  3s  -3406.1036  3p  -2844.3530
       3d  -2246.9241  4s   -749.5156  4p   -564.0286  4d   -341.1820  4f    -92.7861
  55-  1s -80990.4260  2s -14343.9388  2p -12412.8373  3s  -3405.9511  3p  -2844.2004
       3d  -2246.7721  4s   -749.3578  4p   -563.8706  4d   -341.0239  4f    -92.6268
  56-  1s -80990.3048  2s -14343.8165  2p -12412.7149  3s  -3405.8303  3p  -2844.0796
       3d  -2246.6510  4s   -749.2393  4p   -563.7522  4d   -340.9056  4f    -92.5090
  57-  1s -80990.5060  2s -14344.0149  2p -12412.9134  3s  -3406.0282  3p  -2844.2776
       3d  -2246.8490  4s   -749.4366  4p   -563.9492  4d   -341.1023  4f    -92.7057
  58-  1s -80990.4179  2s -14343.9295  2p -12412.8281  3s  -3405.9394  3p  -2844.1887
       3d  -2246.7607  4s   -749.3427  4p   -563.8552  4d   -341.0082  4f    -92.6104
  59-  1s -80990.5140  2s -14344.0236  2p -12412.9224  3s  -3406.0308  3p  -2844.2801
       3d  -2246.8524  4s   -749.4300  4p   -563.9420  4d   -341.0945  4f    -92.6960
  60-  1s -80990.4720  2s -14343.9855  2p -12412.8840  3s  -3405.9981  3p  -2844.2475
       3d  -2246.8192  4s   -749.4059  4p   -563.9187  4d   -341.0721  4f    -92.6753
```

A level's depth is the highest filled level less its own energy:

| Site | Shell | Depth in r²SCAN (eV) | Depth in LAK (eV) |
| --- | --- | --- | --- |
| O1 | 1s | 519.182 | 519.875 |
| O2 | 1s | 518.982 | 519.683 |
| O3 | 1s | 518.361 | 519.121 |
| O4 | 1s | 518.953 | 519.712 |
| O5 | 1s | 518.554 | 519.281 |
| O6 | 1s | 518.785 | 519.535 |
| O7 | 1s | 518.797 | 519.541 |
| O8 | 1s | 519.115 | 519.817 |
| O9 | 1s | 519.143 | 519.868 |
| O10 | 1s | 518.955 | 519.645 |
| O11 | 1s | 518.850 | 519.549 |
| O12 | 1s | 519.400 | 520.085 |
| O13 | 1s | 518.852 | 519.535 |
| O14 | 1s | 519.028 | 519.728 |
| O15 | 1s | 519.432 | 520.121 |
| O16 | 1s | 518.776 | 519.525 |
| O17 | 1s | 519.011 | 519.708 |
| O18 | 1s | 519.012 | 519.766 |
| O19 | 1s | 518.922 | 519.683 |
| O20 | 1s | 518.862 | 519.552 |
| O21 | 1s | 518.743 | 519.495 |
| O22 | 1s | 518.822 | 519.509 |
| O23 | 1s | 519.057 | 519.754 |
| O24 | 1s | 518.380 | 519.149 |
| O25 | 1s | 519.032 | 519.731 |
| O26 | 1s | 518.664 | 519.394 |
| O27 | 1s | 519.338 | 520.034 |
| O28 | 1s | 519.136 | 519.870 |
| O29 | 1s | 519.175 | 519.878 |
| O30 | 1s | 519.039 | 519.782 |
| O31 | 1s | 519.096 | 519.846 |
| O32 | 1s | 519.197 | 519.894 |
| O33 | 1s | 519.026 | 519.783 |
| O34 | 1s | 519.330 | 520.022 |
| O35 | 1s | 519.233 | 519.924 |
| O36 | 1s | 519.261 | 519.963 |
| K1 | 2p | 285.077 | 288.235 |
| V1 | 2p | 514.561 | 519.221 |
| V2 | 2p | 514.702 | 519.364 |
| V3 | 2p | 514.411 | 519.062 |
| V4 | 2p | 514.271 | 518.934 |
| V5 | 2p | 514.499 | 519.153 |
| V6 | 2p | 514.269 | 518.930 |
| V7 | 2p | 514.474 | 519.133 |
| V8 | 2p | 514.635 | 519.297 |
| V9 | 2p | 514.521 | 519.176 |
| V10 | 2p | 514.780 | 519.436 |
| V11 | 2p | 514.748 | 519.408 |
| V12 | 2p | 514.805 | 519.456 |
| Ag1 | 3d | 369.270 | 374.253 |
| Ag2 | 3d | 369.421 | 374.467 |
| Au1 | 4f | 91.800 | 95.786 |
| Au2 | 4f | 91.610 | 95.612 |
| Au3 | 4f | 91.705 | 95.669 |
| Au4 | 4f | 91.529 | 95.510 |
| Au5 | 4f | 91.414 | 95.392 |
| Au6 | 4f | 91.616 | 95.589 |
| Au7 | 4f | 91.481 | 95.493 |
| Au8 | 4f | 91.575 | 95.579 |
| Au9 | 4f | 91.593 | 95.558 |

Its holes are made in a supercell of 60 atoms, in which a hole's images lie at least 8.8 Å away. The electron leaves the cell, whose charge a uniform background cancels.

The charge's images are screened by the electrons' permittivity, which r²SCAN gives, for independent particles and at zero frequency, as:

```
  frequency dependent      REAL DIELECTRIC FUNCTION (independent particle, no local field effects) density-density
     E(ev)        X           Y           Z
  ------------------------------------------------
    0.000000    6.062680    6.744945    6.648745
```

Only the diagonal is shown and used.

With it, Ewald's sum for a point charge in this supercell gives 0.313 eV, which the images have taken off the hole's energy and is added back.

A hole in O3's 1s shell, on a 3×3×2 mesh. The settings with the hole are below, and then the last cycles without it and with it.

```
ENCUT = 450
LREAL = Auto
NBANDS = 247
ISMEAR = 0
SIGMA = 0.03
METAGGA = R2SCAN
ICORELEVEL = 2
CLNT = 1
CLN = 1
CLL = 0
CLZ = 1
NELECT = 476.0

       N       E                     dE             d eps       ncg     rms          rms(c)
DAV:   9    -0.994365285258E+03    0.90279E-04   -0.23790E-03  6784   0.132E-01    0.887E-02
DAV:  10    -0.994365237340E+03    0.47918E-04   -0.22379E-04  3680   0.609E-02
   1 F= -.99436524E+03 E0= -.99436524E+03  d E =-.620952E-11
the core state eigenenergies are
   1-  1s   -516.9478

       N       E                     dE             d eps       ncg     rms          rms(c)
DAV:  26    -0.112354181736E+04    0.42010E-03   -0.13267E-03  6536   0.134E-01    0.961E-02
DAV:  27    -0.112354184388E+04   -0.26519E-04   -0.23436E-04  3872   0.574E-02
   1 F= -.11235418E+04 E0= -.11235418E+04  d E =-.148413E-12
```

VASP's list of core levels for the supercell without the hole has it at -516.9478 eV. So the hole adds (-1123.542) − (-994.365) + (-516.948) + 0.313 = -645.812 eV to the level's depth.

A hole in O9's 1s shell, on a 3×3×2 mesh. The settings with the hole are below, and then the last cycles without it and with it.

```
ENCUT = 450
LREAL = Auto
NBANDS = 247
ISMEAR = 0
SIGMA = 0.03
METAGGA = R2SCAN
ICORELEVEL = 2
CLNT = 1
CLN = 1
CLL = 0
CLZ = 1
NELECT = 476.0

       N       E                     dE             d eps       ncg     rms          rms(c)
DAV:   9    -0.994344147818E+03    0.10128E-03   -0.24898E-03  6752   0.136E-01    0.843E-02
DAV:  10    -0.994344090742E+03    0.57076E-04   -0.23600E-04  3776   0.601E-02
   1 F= -.99434409E+03 E0= -.99434409E+03  d E =-.125890E-13
the core state eigenenergies are
   1-  1s   -517.7201

       N       E                     dE             d eps       ncg     rms          rms(c)
DAV:  16    -0.112261685501E+04    0.53601E-04   -0.80965E-04  6544   0.897E-02    0.100E-01
DAV:  17    -0.112261685364E+04    0.13666E-05   -0.40240E-04  5048   0.662E-02
   1 F= -.11226169E+04 E0= -.11226169E+04  d E =-.994391E-31
```

VASP's list of core levels for the supercell without the hole has it at -517.7201 eV. So the hole adds (-1122.617) − (-994.344) + (-517.720) + 0.313 = -645.680 eV to the level's depth.

A hole in O11's 1s shell, on a 3×3×2 mesh. The settings with the hole are below, and then the last cycles without it and with it.

```
ENCUT = 450
LREAL = Auto
NBANDS = 247
ISMEAR = 0
SIGMA = 0.03
METAGGA = R2SCAN
ICORELEVEL = 2
CLNT = 1
CLN = 1
CLL = 0
CLZ = 1
NELECT = 476.0

       N       E                     dE             d eps       ncg     rms          rms(c)
DAV:  10    -0.994355066390E+03    0.68491E-04   -0.26867E-04  3840   0.643E-02    0.511E-02
DAV:  11    -0.994355059500E+03    0.68901E-05   -0.39463E-04  5088   0.484E-02
   1 F= -.99435506E+03 E0= -.99435506E+03  d E =-.119387E-11
the core state eigenenergies are
   1-  1s   -517.4459

       N       E                     dE             d eps       ncg     rms          rms(c)
DAV:  16    -0.112301819508E+04   -0.38517E-04   -0.70630E-04  5456   0.937E-02    0.766E-02
DAV:  17    -0.112301817465E+04    0.20427E-04   -0.43978E-04  5296   0.692E-02
   1 F= -.11230182E+04 E0= -.11230182E+04  d E =-.237125E-35
```

VASP's list of core levels for the supercell without the hole has it at -517.4459 eV. So the hole adds (-1123.018) − (-994.355) + (-517.446) + 0.313 = -645.796 eV to the level's depth.

A hole in O15's 1s shell, on a 3×3×2 mesh. The settings with the hole are below, and then the last cycles without it and with it.

```
ENCUT = 450
LREAL = Auto
NBANDS = 247
ISMEAR = 0
SIGMA = 0.03
METAGGA = R2SCAN
ICORELEVEL = 2
CLNT = 1
CLN = 1
CLL = 0
CLZ = 1
NELECT = 476.0

       N       E                     dE             d eps       ncg     rms          rms(c)
DAV:  10    -0.994340819339E+03    0.68824E-04   -0.28275E-04  3944   0.657E-02    0.537E-02
DAV:  11    -0.994340811607E+03    0.77323E-05   -0.42968E-04  5544   0.502E-02
   1 F= -.99434081E+03 E0= -.99434081E+03  d E =-.121803E-10
the core state eigenenergies are
   1-  1s   -518.0325

       N       E                     dE             d eps       ncg     rms          rms(c)
DAV:  21    -0.112244004155E+04    0.60319E-04   -0.64499E-05  3040   0.324E-02    0.109E-01
DAV:  22    -0.112243999796E+04    0.43597E-04   -0.78041E-05  2968   0.268E-02
   1 F= -.11224400E+04 E0= -.11224400E+04  d E =-.355633E-26
```

VASP's list of core levels for the supercell without the hole has it at -518.0325 eV. So the hole adds (-1122.440) − (-994.341) + (-518.033) + 0.313 = -645.819 eV to the level's depth.

A hole in O19's 1s shell, on a 3×3×2 mesh. The settings with the hole are below, and then the last cycles without it and with it.

```
ENCUT = 450
LREAL = Auto
NBANDS = 247
ISMEAR = 0
SIGMA = 0.03
METAGGA = R2SCAN
ICORELEVEL = 2
CLNT = 1
CLN = 1
CLL = 0
CLZ = 1
NELECT = 476.0

       N       E                     dE             d eps       ncg     rms          rms(c)
DAV:   9    -0.994345140485E+03    0.11099E-03   -0.25636E-03  6864   0.139E-01    0.837E-02
DAV:  10    -0.994345087089E+03    0.53395E-04   -0.23208E-04  3744   0.619E-02
   1 F= -.99434509E+03 E0= -.99434509E+03  d E =-.154787E-12
the core state eigenenergies are
   1-  1s   -517.5057

       N       E                     dE             d eps       ncg     rms          rms(c)
DAV:  19    -0.112286293087E+04    0.11950E-03   -0.30716E-04  4712   0.451E-02    0.380E-02
DAV:  20    -0.112286292181E+04    0.90650E-05   -0.35671E-05  2736   0.230E-02
   1 F= -.11228629E+04 E0= -.11228629E+04  d E =-.546325E-23
```

VASP's list of core levels for the supercell without the hole has it at -517.5057 eV. So the hole adds (-1122.863) − (-994.345) + (-517.506) + 0.313 = -645.711 eV to the level's depth.

A hole in O22's 1s shell, on a 3×3×2 mesh. The settings with the hole are below, and then the last cycles without it and with it.

```
ENCUT = 450
LREAL = Auto
NBANDS = 247
ISMEAR = 0
SIGMA = 0.03
METAGGA = R2SCAN
ICORELEVEL = 2
CLNT = 1
CLN = 1
CLL = 0
CLZ = 1
NELECT = 476.0

       N       E                     dE             d eps       ncg     rms          rms(c)
DAV:  10    -0.994352412962E+03    0.73255E-04   -0.27747E-04  3872   0.680E-02    0.550E-02
DAV:  11    -0.994352410388E+03    0.25741E-05   -0.53271E-04  6016   0.542E-02
   1 F= -.99435241E+03 E0= -.99435241E+03  d E =-.117832E-13
the core state eigenenergies are
   1-  1s   -517.4131

       N       E                     dE             d eps       ncg     rms          rms(c)
DAV:  28    -0.112312193535E+04   -0.11853E-04   -0.62675E-04  4592   0.106E-01    0.789E-02
DAV:  29    -0.112312194119E+04   -0.58396E-05   -0.97545E-05  2984   0.268E-02
   1 F= -.11231219E+04 E0= -.11231219E+04  d E =-.220927E-34
```

VASP's list of core levels for the supercell without the hole has it at -517.4131 eV. So the hole adds (-1123.122) − (-994.352) + (-517.413) + 0.313 = -645.870 eV to the level's depth.

A hole in O26's 1s shell, on a 3×3×2 mesh. The settings with the hole are below, and then the last cycles without it and with it.

```
ENCUT = 450
LREAL = Auto
NBANDS = 247
ISMEAR = 0
SIGMA = 0.03
METAGGA = R2SCAN
ICORELEVEL = 2
CLNT = 1
CLN = 1
CLL = 0
CLZ = 1
NELECT = 476.0

       N       E                     dE             d eps       ncg     rms          rms(c)
DAV:  10    -0.994357998069E+03    0.69317E-04   -0.25184E-04  3840   0.624E-02    0.526E-02
DAV:  11    -0.994357991852E+03    0.62172E-05   -0.42477E-04  5528   0.498E-02
   1 F= -.99435799E+03 E0= -.99435799E+03  d E =-.375500E-14
the core state eigenenergies are
   1-  1s   -517.2553

       N       E                     dE             d eps       ncg     rms          rms(c)
DAV:  26    -0.112324189197E+04    0.14078E-03   -0.89053E-04  6200   0.114E-01    0.308E-02
DAV:  27    -0.112324191628E+04   -0.24302E-04   -0.23623E-04  4168   0.461E-02
   1 F= -.11232419E+04 E0= -.11232419E+04  d E =-.180752E-29
```

VASP's list of core levels for the supercell without the hole has it at -517.2553 eV. So the hole adds (-1123.242) − (-994.358) + (-517.255) + 0.313 = -645.827 eV to the level's depth.

A hole in O33's 1s shell, on a 3×3×2 mesh. The settings with the hole are below, and then the last cycles without it and with it.

```
ENCUT = 450
LREAL = Auto
NBANDS = 247
ISMEAR = 0
SIGMA = 0.03
METAGGA = R2SCAN
ICORELEVEL = 2
CLNT = 1
CLN = 1
CLL = 0
CLZ = 1
NELECT = 476.0

       N       E                     dE             d eps       ncg     rms          rms(c)
DAV:   9    -0.994344929833E+03    0.92057E-04   -0.23088E-03  6776   0.130E-01    0.830E-02
DAV:  10    -0.994344876336E+03    0.53497E-04   -0.21574E-04  3696   0.590E-02
   1 F= -.99434488E+03 E0= -.99434488E+03  d E =-.113620E-10
the core state eigenenergies are
   1-  1s   -517.6103

       N       E                     dE             d eps       ncg     rms          rms(c)
DAV:  18    -0.112277718064E+04   -0.21494E-03   -0.99833E-04  6112   0.993E-02    0.976E-02
DAV:  19    -0.112277721637E+04   -0.35735E-04   -0.21821E-04  3696   0.493E-02
   1 F= -.11227772E+04 E0= -.11227772E+04  d E =-.999188E-32
```

VASP's list of core levels for the supercell without the hole has it at -517.6103 eV. So the hole adds (-1122.777) − (-994.345) + (-517.610) + 0.313 = -645.730 eV to the level's depth.

A hole in K1's 2p shell, on a 3×3×2 mesh. The settings with the hole are below, and then the last cycles without it and with it.

```
ENCUT = 450
LREAL = Auto
NBANDS = 248
ISMEAR = 0
SIGMA = 0.03
NELECT = 478.0
METAGGA = R2SCAN
ICORELEVEL = 2
CLNT = 2
CLN = 2
CLL = 1
CLZ = 1

       N       E                     dE             d eps       ncg     rms          rms(c)
DAV:  10    -0.996905071329E+03    0.37832E-04   -0.81632E-04  6424   0.821E-02    0.790E-02
DAV:  11    -0.996905049797E+03    0.21533E-04   -0.19427E-04  3680   0.561E-02
   1 F= -.99690505E+03 E0= -.99690505E+03  d E =-.121102E-25
the core state eigenenergies are
  37-  1s  -3551.8695  2s   -356.3866  2p   -283.3392

       N       E                     dE             d eps       ncg     rms          rms(c)
DAV:  17    -0.113681652910E+04    0.11285E-03   -0.93102E-04  6032   0.680E-02    0.447E-02
DAV:  18    -0.113681651326E+04    0.15834E-04   -0.91404E-05  3000   0.343E-02
   1 F= -.11368165E+04 E0= -.11368165E+04  d E =-.179972E-11
```

VASP's list of core levels for the supercell without the hole has it at -283.3392 eV. So the hole adds (-1136.817) − (-996.905) + (-283.339) + 0.313 = -422.938 eV to the level's depth.

A hole in V6's 2p shell, on a 3×3×2 mesh. The settings with the hole are below, and then the last cycles without it and with it.

```
ENCUT = 450
LREAL = Auto
NBANDS = 248
ISMEAR = 0
SIGMA = 0.03
NELECT = 478.0
METAGGA = R2SCAN
ICORELEVEL = 2
CLNT = 3
CLN = 2
CLL = 1
CLZ = 1

       N       E                     dE             d eps       ncg     rms          rms(c)
DAV:  10    -0.996623238822E+03    0.86472E-04   -0.35464E-04  4696   0.851E-02    0.432E-02
DAV:  11    -0.996623239990E+03   -0.11682E-05   -0.32673E-04  4560   0.758E-02
   1 F= -.99662324E+03 E0= -.99662324E+03  d E =-.436290E-24
the core state eigenenergies are
  38-  1s  -5405.2511  2s   -611.4674  2p   -512.6219

       N       E                     dE             d eps       ncg     rms          rms(c)
DAV:  18    -0.128429400328E+04    0.98564E-04   -0.24881E-04  3312   0.104E-01    0.655E-02
DAV:  19    -0.128429397541E+04    0.27870E-04   -0.36624E-04  4448   0.735E-02
   1 F= -.12842940E+04 E0= -.12842940E+04  d E =-.869128E-13
```

VASP's list of core levels for the supercell without the hole has it at -512.6219 eV. So the hole adds (-1284.294) − (-996.623) + (-512.622) + 0.313 = -799.980 eV to the level's depth.

A hole in V9's 2p shell, on a 3×3×2 mesh. The settings with the hole are below, and then the last cycles without it and with it.

```
ENCUT = 450
LREAL = Auto
NBANDS = 248
ISMEAR = 0
SIGMA = 0.03
NELECT = 478.0
METAGGA = R2SCAN
ICORELEVEL = 2
CLNT = 3
CLN = 2
CLL = 1
CLZ = 1

       N       E                     dE             d eps       ncg     rms          rms(c)
DAV:  10    -0.996624303282E+03    0.93448E-04   -0.51728E-04  6104   0.914E-02    0.468E-02
DAV:  11    -0.996624287454E+03    0.15828E-04   -0.21117E-04  3560   0.704E-02
   1 F= -.99662429E+03 E0= -.99662429E+03  d E =-.203006E-15
the core state eigenenergies are
  38-  1s  -5405.4908  2s   -611.7209  2p   -512.8740

       N       E                     dE             d eps       ncg     rms          rms(c)
DAV:  18    -0.128419904662E+04   -0.27873E-04   -0.10900E-03  7504   0.128E-01    0.981E-02
DAV:  19    -0.128419904431E+04    0.23001E-05   -0.97464E-05  3136   0.507E-02
   1 F= -.12841990E+04 E0= -.12841990E+04  d E =-.701459E-07
```

VASP's list of core levels for the supercell without the hole has it at -512.8740 eV. So the hole adds (-1284.199) − (-996.624) + (-512.874) + 0.313 = -800.136 eV to the level's depth.

A hole in V12's 2p shell, on a 3×3×2 mesh. The settings with the hole are below, and then the last cycles without it and with it.

```
ENCUT = 450
LREAL = Auto
NBANDS = 248
ISMEAR = 0
SIGMA = 0.03
NELECT = 478.0
METAGGA = R2SCAN
ICORELEVEL = 2
CLNT = 3
CLN = 2
CLL = 1
CLZ = 1

       N       E                     dE             d eps       ncg     rms          rms(c)
DAV:  10    -0.996614517697E+03    0.96300E-04   -0.42885E-04  5352   0.968E-02    0.568E-02
DAV:  11    -0.996614503338E+03    0.14359E-04   -0.37578E-04  4944   0.748E-02
   1 F= -.99661450E+03 E0= -.99661450E+03  d E =-.432891E-18
the core state eigenenergies are
  38-  1s  -5405.7686  2s   -612.0044  2p   -513.1572

       N       E                     dE             d eps       ncg     rms          rms(c)
DAV:  19    -0.128400614344E+04   -0.93260E-04   -0.49094E-04  5568   0.766E-02    0.151E-01
DAV:  20    -0.128400608879E+04    0.54657E-04   -0.73664E-05  2664   0.413E-02
   1 F= -.12840061E+04 E0= -.12840061E+04  d E =-.301454E-04
```

VASP's list of core levels for the supercell without the hole has it at -513.1572 eV. So the hole adds (-1284.006) − (-996.615) + (-513.157) + 0.313 = -800.236 eV to the level's depth.

A hole in Ag1's 3d shell, on a 3×3×2 mesh. The settings with the hole are below, and then the last cycles without it and with it.

```
ENCUT = 450
LREAL = Auto
NBANDS = 251
ISMEAR = 0
SIGMA = 0.03
NELECT = 484.0
METAGGA = R2SCAN
ICORELEVEL = 2
CLNT = 4
CLN = 3
CLL = 2
CLZ = 1

       N       E                     dE             d eps       ncg     rms          rms(c)
DAV:  10    -0.992244961755E+03   -0.15866E-04   -0.17559E-03  7640   0.130E-01    0.987E-02
DAV:  11    -0.992244917809E+03    0.43946E-04   -0.50170E-04  5584   0.724E-02
   1 F= -.99224492E+03 E0= -.99224492E+03  d E =-.146625E-52
the core state eigenenergies are
  50-  1s -25428.3328  2s  -3761.7653  2p  -3379.4302  3s   -694.5796  3p   -567.7472
       3d   -367.6781

       N       E                     dE             d eps       ncg     rms          rms(c)
DAV:  16    -0.141884017484E+04    0.28114E-04   -0.10482E-03  6128   0.803E-02    0.534E-02
DAV:  17    -0.141884016325E+04    0.11592E-04   -0.91987E-05  2968   0.413E-02
   1 F= -.14188402E+04 E0= -.14188402E+04  d E =-.161416E-85
```

VASP's list of core levels for the supercell without the hole has it at -367.6781 eV. So the hole adds (-1418.840) − (-992.245) + (-367.678) + 0.313 = -793.961 eV to the level's depth.

A hole in Ag2's 3d shell, on a 3×3×2 mesh. The settings with the hole are below, and then the last cycles without it and with it.

```
ENCUT = 450
LREAL = Auto
NBANDS = 251
ISMEAR = 0
SIGMA = 0.03
NELECT = 484.0
METAGGA = R2SCAN
ICORELEVEL = 2
CLNT = 4
CLN = 3
CLL = 2
CLZ = 1

       N       E                     dE             d eps       ncg     rms          rms(c)
DAV:  11    -0.992250072208E+03    0.38706E-04   -0.68683E-04  6232   0.861E-02    0.547E-02
DAV:  12    -0.992250036002E+03    0.36206E-04   -0.25201E-04  3968   0.506E-02
   1 F= -.99225004E+03 E0= -.99225004E+03  d E =-.269771E-43
the core state eigenenergies are
  50-  1s -25428.5282  2s  -3761.9192  2p  -3379.5868  3s   -694.7223  3p   -567.8898
       3d   -367.8198

       N       E                     dE             d eps       ncg     rms          rms(c)
DAV:  15    -0.141828178068E+04    0.26043E-04   -0.11013E-03  6296   0.864E-02    0.870E-02
DAV:  16    -0.141828176290E+04    0.17786E-04   -0.34060E-04  4832   0.553E-02
   1 F= -.14182818E+04 E0= -.14182818E+04  d E =-.140778E-83
```

VASP's list of core levels for the supercell without the hole has it at -367.8198 eV. So the hole adds (-1418.282) − (-992.250) + (-367.820) + 0.313 = -793.539 eV to the level's depth.

A hole in Au1's 4f shell, on a 3×3×2 mesh. The settings with the hole are below, and then the last cycles without it and with it.

```
ENCUT = 450
LREAL = Auto
NBANDS = 251
ISMEAR = 0
SIGMA = 0.03
NELECT = 484.0
METAGGA = R2SCAN
ICORELEVEL = 2
CLNT = 5
CLN = 4
CLL = 3
CLZ = 1

       N       E                     dE             d eps       ncg     rms          rms(c)
DAV:   9    -0.993646497218E+03   -0.21186E-04   -0.12912E-03  6992   0.118E-01    0.774E-02
DAV:  10    -0.993646464777E+03    0.32441E-04   -0.15579E-04  3120   0.622E-02
   1 F= -.99364646E+03 E0= -.99364646E+03  d E =-.199816E-22
the core state eigenenergies are
  52-  1s -80957.9527  2s -14324.0085  2p -12390.8244  3s  -3397.9109  3p  -2835.6130
       3d  -2236.8619  4s   -746.3677  4p   -560.9392  4d   -338.0492  4f    -90.2923

       N       E                     dE             d eps       ncg     rms          rms(c)
DAV:  16    -0.136077361960E+04    0.13094E-03   -0.99471E-04  7024   0.819E-02    0.147E-01
DAV:  17    -0.136077361013E+04    0.94763E-05   -0.92405E-05  3048   0.509E-02
   1 F= -.13607736E+04 E0= -.13607736E+04  d E =-.416046E-40
```

VASP's list of core levels for the supercell without the hole has it at -90.2923 eV. So the hole adds (-1360.774) − (-993.646) + (-90.292) + 0.313 = -457.107 eV to the level's depth.

A hole in Au5's 4f shell, on a 3×3×2 mesh. The settings with the hole are below, and then the last cycles without it and with it.

```
ENCUT = 450
LREAL = Auto
NBANDS = 251
ISMEAR = 0
SIGMA = 0.03
NELECT = 484.0
METAGGA = R2SCAN
ICORELEVEL = 2
CLNT = 5
CLN = 4
CLL = 3
CLZ = 1

       N       E                     dE             d eps       ncg     rms          rms(c)
DAV:   9    -0.993644444387E+03    0.14887E-04   -0.13539E-03  7656   0.122E-01    0.886E-02
DAV:  10    -0.993644399188E+03    0.45198E-04   -0.30033E-04  4280   0.665E-02
   1 F= -.99364440E+03 E0= -.99364440E+03  d E =-.241815E-24
the core state eigenenergies are
  52-  1s -80957.5695  2s -14323.6203  2p -12390.4362  3s  -3397.5232  3p  -2835.2253
       3d  -2236.4738  4s   -745.9801  4p   -560.5514  4d   -337.6612  4f    -89.9045

       N       E                     dE             d eps       ncg     rms          rms(c)
DAV:  16    -0.136111144990E+04    0.98547E-04   -0.90652E-04  6808   0.193E-01    0.400E-01
DAV:  17    -0.136111144675E+04    0.31516E-05   -0.45565E-04  5256   0.818E-02
   1 F= -.13611114E+04 E0= -.13611114E+04  d E =-.341216E-75
```

VASP's list of core levels for the supercell without the hole has it at -89.9045 eV. So the hole adds (-1361.111) − (-993.644) + (-89.904) + 0.313 = -457.059 eV to the level's depth.

A hole in Au7's 4f shell, on a 3×3×2 mesh. The settings with the hole are below, and then the last cycles without it and with it.

```
ENCUT = 450
LREAL = Auto
NBANDS = 251
ISMEAR = 0
SIGMA = 0.03
NELECT = 484.0
METAGGA = R2SCAN
ICORELEVEL = 2
CLNT = 5
CLN = 4
CLL = 3
CLZ = 1

       N       E                     dE             d eps       ncg     rms          rms(c)
DAV:  10    -0.993645154356E+03    0.60735E-04   -0.50118E-04  5832   0.739E-02    0.493E-02
DAV:  11    -0.993645139192E+03    0.15164E-04   -0.21227E-04  3844   0.533E-02
   1 F= -.99364514E+03 E0= -.99364514E+03  d E =-.176219E-22
the core state eigenenergies are
  52-  1s -80957.6357  2s -14323.6860  2p -12390.5021  3s  -3397.5879  3p  -2835.2900
       3d  -2236.5386  4s   -746.0434  4p   -560.6146  4d   -337.7242  4f    -89.9673

       N       E                     dE             d eps       ncg     rms          rms(c)
DAV:  16    -0.136091223571E+04    0.56679E-04   -0.17666E-03  8080   0.133E-01    0.283E-01
DAV:  17    -0.136091221096E+04    0.24744E-04   -0.33787E-04  4592   0.607E-02
   1 F= -.13609122E+04 E0= -.13609122E+04  d E =-.126797E-39
```

VASP's list of core levels for the supercell without the hole has it at -89.9673 eV. So the hole adds (-1360.912) − (-993.645) + (-89.967) + 0.313 = -456.922 eV to the level's depth.

A hole in Au8's 4f shell, on a 3×3×2 mesh. The settings with the hole are below, and then the last cycles without it and with it.

```
ENCUT = 450
LREAL = Auto
NBANDS = 251
ISMEAR = 0
SIGMA = 0.03
NELECT = 484.0
METAGGA = R2SCAN
ICORELEVEL = 2
CLNT = 5
CLN = 4
CLL = 3
CLZ = 1

       N       E                     dE             d eps       ncg     rms          rms(c)
DAV:   9    -0.993643880605E+03    0.60764E-04   -0.10697E-03  7780   0.115E-01    0.742E-02
DAV:  10    -0.993643843956E+03    0.36649E-04   -0.27779E-04  4176   0.600E-02
   1 F= -.99364384E+03 E0= -.99364384E+03  d E =-.343570E-18
the core state eigenenergies are
  52-  1s -80957.7400  2s -14323.7882  2p -12390.6044  3s  -3397.6874  3p  -2835.3894
       3d  -2236.6383  4s   -746.1389  4p   -560.7096  4d   -337.8188  4f    -90.0611

       N       E                     dE             d eps       ncg     rms          rms(c)
DAV:  18    -0.136082643496E+04   -0.27315E-04   -0.64762E-04  6128   0.804E-02    0.823E-02
DAV:  19    -0.136082644433E+04   -0.93619E-05   -0.80901E-05  2880   0.435E-02
   1 F= -.13608264E+04 E0= -.13608264E+04  d E =-.674281E-23
```

VASP's list of core levels for the supercell without the hole has it at -90.0611 eV. So the hole adds (-1360.826) − (-993.644) + (-90.061) + 0.313 = -456.931 eV to the level's depth.

A hole in Au9's 4f shell, on a 3×3×2 mesh. The settings with the hole are below, and then the last cycles without it and with it.

```
ENCUT = 450
LREAL = Auto
NBANDS = 251
ISMEAR = 0
SIGMA = 0.03
NELECT = 484.0
METAGGA = R2SCAN
ICORELEVEL = 2
CLNT = 5
CLN = 4
CLL = 3
CLZ = 1

       N       E                     dE             d eps       ncg     rms          rms(c)
DAV:   9    -0.993645334964E+03   -0.76197E-05   -0.20243E-03  7796   0.141E-01    0.802E-02
DAV:  10    -0.993645291891E+03    0.43073E-04   -0.35247E-04  4560   0.708E-02
   1 F= -.99364529E+03 E0= -.99364529E+03  d E =-.495280E-20
the core state eigenenergies are
  52-  1s -80957.7536  2s -14323.8066  2p -12390.6226  3s  -3397.7080  3p  -2835.4101
       3d  -2236.6590  4s   -746.1629  4p   -560.7341  4d   -337.8438  4f    -90.0865

       N       E                     dE             d eps       ncg     rms          rms(c)
DAV:  17    -0.136103103450E+04    0.12066E-03   -0.74396E-04  6568   0.921E-02    0.197E-01
DAV:  18    -0.136103100586E+04    0.28644E-04   -0.20469E-04  3808   0.613E-02
   1 F= -.13610310E+04 E0= -.13610310E+04  d E =-.965590E-66
```

VASP's list of core levels for the supercell without the hole has it at -90.0865 eV. So the hole adds (-1361.031) − (-993.645) + (-90.087) + 0.313 = -457.160 eV to the level's depth.

| Site | Depth (eV) | Hole taken from | What it adds (eV) | Sum (eV) |
| --- | --- | --- | --- | --- |
| O1 | 519.182 | O15 | -645.819 | -126.637 |
| O2 | 518.982 | O11 | -645.796 | -126.814 |
| O3 | 518.361 | O3 | -645.812 | -127.451 |
| O4 | 518.953 | O19 | -645.711 | -126.758 |
| O5 | 518.554 | O26 | -645.827 | -127.273 |
| O6 | 518.785 | O19 | -645.711 | -126.926 |
| O7 | 518.797 | O19 | -645.711 | -126.914 |
| O8 | 519.115 | O11 | -645.796 | -126.681 |
| O9 | 519.143 | O9 | -645.680 | -126.538 |
| O10 | 518.955 | O11 | -645.796 | -126.842 |
| O11 | 518.850 | O11 | -645.796 | -126.946 |
| O12 | 519.400 | O15 | -645.819 | -126.419 |
| O13 | 518.852 | O22 | -645.870 | -127.018 |
| O14 | 519.028 | O11 | -645.796 | -126.768 |
| O15 | 519.432 | O15 | -645.819 | -126.387 |
| O16 | 518.776 | O19 | -645.711 | -126.935 |
| O17 | 519.011 | O11 | -645.796 | -126.785 |
| O18 | 519.012 | O33 | -645.730 | -126.718 |
| O19 | 518.922 | O19 | -645.711 | -126.789 |
| O20 | 518.862 | O11 | -645.796 | -126.934 |
| O21 | 518.743 | O19 | -645.711 | -126.968 |
| O22 | 518.822 | O22 | -645.870 | -127.048 |
| O23 | 519.057 | O11 | -645.796 | -126.739 |
| O24 | 518.380 | O3 | -645.812 | -127.432 |
| O25 | 519.032 | O11 | -645.796 | -126.764 |
| O26 | 518.664 | O26 | -645.827 | -127.162 |
| O27 | 519.338 | O15 | -645.819 | -126.481 |
| O28 | 519.136 | O9 | -645.680 | -126.544 |
| O29 | 519.175 | O15 | -645.819 | -126.644 |
| O30 | 519.039 | O33 | -645.730 | -126.691 |
| O31 | 519.096 | O9 | -645.680 | -126.585 |
| O32 | 519.197 | O15 | -645.819 | -126.622 |
| O33 | 519.026 | O33 | -645.730 | -126.704 |
| O34 | 519.330 | O15 | -645.819 | -126.490 |
| O35 | 519.233 | O15 | -645.819 | -126.586 |
| O36 | 519.261 | O15 | -645.819 | -126.558 |
| K1 | 285.077 | K1 | -422.938 | -137.861 |
| V1 | 514.561 | V9 | -800.136 | -285.575 |
| V2 | 514.702 | V12 | -800.236 | -285.534 |
| V3 | 514.411 | V9 | -800.136 | -285.725 |
| V4 | 514.271 | V6 | -799.980 | -285.709 |
| V5 | 514.499 | V9 | -800.136 | -285.637 |
| V6 | 514.269 | V6 | -799.980 | -285.711 |
| V7 | 514.474 | V9 | -800.136 | -285.662 |
| V8 | 514.635 | V9 | -800.136 | -285.501 |
| V9 | 514.521 | V9 | -800.136 | -285.616 |
| V10 | 514.780 | V12 | -800.236 | -285.456 |
| V11 | 514.748 | V12 | -800.236 | -285.489 |
| V12 | 514.805 | V12 | -800.236 | -285.431 |
| Ag1 | 369.270 | Ag1 | -793.961 | -424.691 |
| Ag2 | 369.421 | Ag2 | -793.539 | -424.118 |
| Au1 | 91.800 | Au1 | -457.107 | -365.307 |
| Au2 | 91.610 | Au1 | -457.107 | -365.497 |
| Au3 | 91.705 | Au9 | -457.160 | -365.454 |
| Au4 | 91.529 | Au9 | -457.160 | -365.631 |
| Au5 | 91.414 | Au5 | -457.059 | -365.645 |
| Au6 | 91.616 | Au9 | -457.160 | -365.543 |
| Au7 | 91.481 | Au7 | -456.922 | -365.441 |
| Au8 | 91.575 | Au8 | -456.931 | -365.356 |
| Au9 | 91.593 | Au9 | -457.160 | -365.567 |

### V3AgO8, a competing phase

Within 0.02 Å its space group is P-1, and its cell of 24 atoms has these vectors in Å, which fix x, y and z: a₁ = (3.5546, -0.0016, -0.0025); a₂ = (0.0182, 7.0760, 0.0245); a₃ = (0.0071, 3.5022, 11.5764). Each atom's number in VASP's tables for this cell (a supercell has its own), its site and its fractional coordinates are:

(This output is printed above, under “Field gradients at the nuclei of KV12Ag2Au9O36, polymorph S420”.)

(This table is printed above, under “Field gradients at the nuclei of KV12Ag2Au9O36, polymorph S420”.)

The ground state in r²SCAN, on a 7×4×2 mesh, where the highest filled level is at 3.5215 and the lowest empty one at 4.3216 eV. Its core levels, by atom, are:

```
       N       E                     dE             d eps       ncg     rms          rms(c)
DAV:  14    -0.285031715495E+03    0.17208E-05   -0.27688E-05  7208   0.487E-02
   1 F= -.28503172E+03 E0= -.28503172E+03  d E =-.182567E-36

the core state eigenenergies are
   1-  1s   -515.4796
   2-  1s   -515.2922
   3-  1s   -514.7466
   4-  1s   -515.1280
   5-  1s   -515.0016
   6-  1s   -514.7768
   7-  1s   -514.9056
   8-  1s   -514.9114
   9-  1s   -514.9114
  10-  1s   -515.0016
  11-  1s   -514.9056
  12-  1s   -514.7768
  13-  1s   -515.1280
  14-  1s   -514.7466
  15-  1s   -515.2922
  16-  1s   -515.4796
  17-  1s  -5403.7340  2s   -609.9518  2p   -511.1082
  18-  1s  -5404.0047  2s   -610.2565  2p   -511.4104
  19-  1s  -5403.5475  2s   -609.7647  2p   -510.9210
  20-  1s  -5403.5475  2s   -609.7647  2p   -510.9210
  21-  1s  -5403.7340  2s   -609.9518  2p   -511.1082
  22-  1s  -5404.0047  2s   -610.2565  2p   -511.4104
  23-  1s -25425.9190  2s  -3759.3037  2p  -3376.9736  3s   -692.0710  3p   -565.2386
       3d   -365.1721
  24-  1s -25425.9190  2s  -3759.3037  2p  -3376.9736  3s   -692.0710  3p   -565.2386
       3d   -365.1721
```

The ground state in LAK, on a 7×4×2 mesh, where the highest filled level is at 3.6743 and the lowest empty one at 4.5704 eV. Its core levels, by atom, are:

```
       N       E                     dE             d eps       ncg     rms          rms(c)
DAV:  14    -0.908424791186E+02   -0.46279E-06   -0.44118E-05  7056   0.605E-02
   1 F= -.90842479E+02 E0= -.90842479E+02  d E =-.638378E-64

the core state eigenenergies are
   1-  1s   -516.0179
   2-  1s   -515.8127
   3-  1s   -515.2360
   4-  1s   -515.6412
   5-  1s   -515.4895
   6-  1s   -515.2482
   7-  1s   -515.3837
   8-  1s   -515.4403
   9-  1s   -515.4403
  10-  1s   -515.4895
  11-  1s   -515.3837
  12-  1s   -515.2482
  13-  1s   -515.6412
  14-  1s   -515.2360
  15-  1s   -515.8127
  16-  1s   -516.0179
  17-  1s  -5412.5017  2s   -614.0000  2p   -515.5916
  18-  1s  -5412.7880  2s   -614.3174  2p   -515.9073
  19-  1s  -5412.3024  2s   -613.8011  2p   -515.3925
  20-  1s  -5412.3024  2s   -613.8011  2p   -515.3925
  21-  1s  -5412.5017  2s   -614.0000  2p   -515.5916
  22-  1s  -5412.7880  2s   -614.3174  2p   -515.9073
  23-  1s -25447.0392  2s  -3770.8031  2p  -3389.5265  3s   -696.5674  3p   -569.7490
       3d   -369.9386
  24-  1s -25447.0392  2s  -3770.8031  2p  -3389.5265  3s   -696.5674  3p   -569.7490
       3d   -369.9386
```

A level's depth is the highest filled level less its own energy:

| Site | Shell | Depth in r²SCAN (eV) | Depth in LAK (eV) |
| --- | --- | --- | --- |
| O1 | 1s | 519.001 | 519.692 |
| O2 | 1s | 518.814 | 519.487 |
| O3 | 1s | 518.268 | 518.910 |
| O4 | 1s | 518.649 | 519.316 |
| O5 | 1s | 518.523 | 519.164 |
| O6 | 1s | 518.298 | 518.923 |
| O7 | 1s | 518.427 | 519.058 |
| O8 | 1s | 518.433 | 519.115 |
| V1 | 2p | 514.630 | 519.266 |
| V2 | 2p | 514.932 | 519.582 |
| V3 | 2p | 514.442 | 519.067 |
| Ag1 | 3d | 368.694 | 373.613 |

Its holes are made in a supercell of 96 atoms, in which a hole's images lie at least 10.0 Å away. The electron leaves the cell, whose charge a uniform background cancels.

The charge's images are screened by the electrons' permittivity, which r²SCAN gives, for independent particles and at zero frequency, as:

```
  frequency dependent      REAL DIELECTRIC FUNCTION (independent particle, no local field effects) density-density
     E(ev)        X           Y           Z          XY          YZ          ZX
  --------------------------------------------------------------------------------------------------------------
    0.000000    6.935554    6.859630    8.546935    0.160481   -0.262761    0.013247
```

With it, Ewald's sum for a point charge in this supercell gives 0.263 eV, which the images have taken off the hole's energy and is added back.

A hole in O1's 1s shell, on a 2×3×2 mesh. The hole pulls an empty level down to the valence top or below it, and the gap, which is negative if an empty level of one spin lies under a filled one of the other, goes from 0.78 to 0.07 eV. Electrons flow into that level, and the charge may spread. The settings with the hole are below, and then the last cycles without it and with it.

```
ENCUT = 450
LREAL = Auto
NBANDS = 383
ISMEAR = 0
SIGMA = 0.03
METAGGA = R2SCAN
ICORELEVEL = 2
CLNT = 1
CLN = 1
CLL = 0
CLZ = 1
NELECT = 736.0

       N       E                     dE             d eps       ncg     rms          rms(c)
DAV:  12    -0.110173110817E+04    0.10103E-03   -0.39489E-03  8160   0.129E-01    0.879E-02
DAV:  13    -0.110173108892E+04    0.19248E-04   -0.74729E-04  6752   0.718E-02
   1 F= -.11017311E+04 E0= -.11017311E+04  d E =-.151767E-12
the core state eigenenergies are
   1-  1s   -517.1883

       N       E                     dE             d eps       ncg     rms          rms(c)
DAV:  94    -0.123082620567E+04    0.18699E-02   -0.18663E-04  3816   0.451E-02    0.193E+00
DAV:  95    -0.123082618519E+04    0.20476E-04   -0.41803E-05  3264   0.184E-02
   1 F= -.12308262E+04 E0= -.12308250E+04  d E =-.238662E-02
```

VASP's list of core levels for the supercell without the hole has it at -517.1883 eV. So the hole adds (-1230.825) − (-1101.731) + (-517.188) + 0.263 = -646.019 eV to the level's depth.

A hole in O3's 1s shell, on a 2×3×2 mesh. The settings with the hole are below, and then the last cycles without it and with it.

```
ENCUT = 450
LREAL = Auto
NBANDS = 383
ISMEAR = 0
SIGMA = 0.03
METAGGA = R2SCAN
ICORELEVEL = 2
CLNT = 1
CLN = 1
CLL = 0
CLZ = 1
NELECT = 736.0

       N       E                     dE             d eps       ncg     rms          rms(c)
DAV:  12    -0.110170910434E+04    0.22737E-03   -0.37237E-03  8120   0.131E-01    0.971E-02
DAV:  13    -0.110170905495E+04    0.49393E-04   -0.86403E-04  7024   0.797E-02
   1 F= -.11017091E+04 E0= -.11017091E+04  d E =-.471324E-12
the core state eigenenergies are
   1-  1s   -516.4468

       N       E                     dE             d eps       ncg     rms          rms(c)
DAV:  17    -0.123124483957E+04    0.15639E-03   -0.16205E-03  8688   0.984E-02    0.704E-02
DAV:  18    -0.123124486799E+04   -0.28416E-04   -0.73508E-04  6536   0.623E-02
   1 F= -.12312449E+04 E0= -.12312449E+04  d E =-.222293E-28
```

VASP's list of core levels for the supercell without the hole has it at -516.4468 eV. So the hole adds (-1231.245) − (-1101.709) + (-516.447) + 0.263 = -645.719 eV to the level's depth.

A hole in O5's 1s shell, on a 2×3×2 mesh. The settings with the hole are below, and then the last cycles without it and with it.

```
ENCUT = 450
LREAL = Auto
NBANDS = 383
ISMEAR = 0
SIGMA = 0.03
METAGGA = R2SCAN
ICORELEVEL = 2
CLNT = 1
CLN = 1
CLL = 0
CLZ = 1
NELECT = 736.0

       N       E                     dE             d eps       ncg     rms          rms(c)
DAV:  12    -0.110170926857E+04    0.17252E-03   -0.24986E-03  8064   0.107E-01    0.733E-02
DAV:  13    -0.110170924527E+04    0.23301E-04   -0.49234E-04  5184   0.613E-02
   1 F= -.11017092E+04 E0= -.11017092E+04  d E =-.194152E-13
the core state eigenenergies are
   1-  1s   -516.7022

       N       E                     dE             d eps       ncg     rms          rms(c)
DAV:  19    -0.123122549346E+04    0.16625E-03   -0.19126E-03  7160   0.793E-02    0.697E-02
DAV:  20    -0.123122551050E+04   -0.17034E-04   -0.17250E-04  3664   0.389E-02
   1 F= -.12312255E+04 E0= -.12312255E+04  d E =-.941147E-15
```

VASP's list of core levels for the supercell without the hole has it at -516.7022 eV. So the hole adds (-1231.226) − (-1101.709) + (-516.702) + 0.263 = -645.955 eV to the level's depth.

A hole in O7's 1s shell, on a 2×3×2 mesh. The settings with the hole are below, and then the last cycles without it and with it.

```
ENCUT = 450
LREAL = Auto
NBANDS = 383
ISMEAR = 0
SIGMA = 0.03
METAGGA = R2SCAN
ICORELEVEL = 2
CLNT = 1
CLN = 1
CLL = 0
CLZ = 1
NELECT = 736.0

       N       E                     dE             d eps       ncg     rms          rms(c)
DAV:  12    -0.110171808946E+04    0.97479E-04   -0.26907E-03  8096   0.110E-01    0.751E-02
DAV:  13    -0.110171806258E+04    0.26882E-04   -0.49973E-04  5376   0.633E-02
   1 F= -.11017181E+04 E0= -.11017181E+04  d E =-.107996E-11
the core state eigenenergies are
   1-  1s   -516.6124

       N       E                     dE             d eps       ncg     rms          rms(c)
DAV:  18    -0.123132775002E+04    0.38327E-03   -0.15267E-03  7888   0.935E-02    0.145E-01
DAV:  19    -0.123132766796E+04    0.82058E-04   -0.58160E-04  5776   0.519E-02
   1 F= -.12313277E+04 E0= -.12313277E+04  d E =-.374717E-27
```

VASP's list of core levels for the supercell without the hole has it at -516.6124 eV. So the hole adds (-1231.328) − (-1101.718) + (-516.612) + 0.263 = -645.959 eV to the level's depth.

A hole in V2's 2p shell, on a 2×3×2 mesh. The hole pulls an empty level down to the valence top or below it, and the gap, which is negative if an empty level of one spin lies under a filled one of the other, goes from 0.79 to 0.03 eV. Electrons flow into that level, and the charge may spread. The settings with the hole are below, and then the last cycles without it and with it.

```
ENCUT = 450
LREAL = Auto
NBANDS = 384
ISMEAR = 0
SIGMA = 0.03
NELECT = 738.0
METAGGA = R2SCAN
ICORELEVEL = 2
CLNT = 2
CLN = 2
CLL = 1
CLZ = 1

       N       E                     dE             d eps       ncg     rms          rms(c)
DAV:  12    -0.110396944268E+04    0.90354E-04   -0.21456E-03  9376   0.110E-01    0.708E-02
DAV:  13    -0.110396943678E+04    0.59015E-05   -0.23764E-04  4008   0.509E-02
   1 F= -.11039694E+04 E0= -.11039694E+04  d E =-.842521E-26
the core state eigenenergies are
  65-  1s  -5405.4638  2s   -611.7379  2p   -512.8887

       N       E                     dE             d eps       ncg     rms          rms(c)
DAV:  30    -0.139175803284E+04    0.11884E-03   -0.92652E-05  3488   0.641E-02    0.252E-01
DAV:  31    -0.139175803911E+04   -0.62732E-05   -0.32293E-04  4240   0.846E-02
   1 F= -.13917580E+04 E0= -.13917509E+04  d E =-.142307E-01
```

VASP's list of core levels for the supercell without the hole has it at -512.8887 eV. So the hole adds (-1391.751) − (-1103.969) + (-512.889) + 0.263 = -800.407 eV to the level's depth.

A hole in V3's 2p shell, on a 2×3×2 mesh. The settings with the hole are below, and then the last cycles without it and with it.

```
ENCUT = 450
LREAL = Auto
NBANDS = 384
ISMEAR = 0
SIGMA = 0.03
NELECT = 738.0
METAGGA = R2SCAN
ICORELEVEL = 2
CLNT = 2
CLN = 2
CLL = 1
CLZ = 1

       N       E                     dE             d eps       ncg     rms          rms(c)
DAV:  11    -0.110397093150E+04    0.31284E-03   -0.15241E-03  9472   0.112E-01    0.968E-02
DAV:  12    -0.110397086594E+04    0.65559E-04   -0.57241E-04  6328   0.770E-02
   1 F= -.11039709E+04 E0= -.11039709E+04  d E =-.478883E-26
the core state eigenenergies are
  65-  1s  -5405.0085  2s   -611.2485  2p   -512.4016

       N       E                     dE             d eps       ncg     rms          rms(c)
DAV:  17    -0.139210513935E+04   -0.51893E-04   -0.20896E-03  8536   0.100E-01    0.614E-02
DAV:  18    -0.139210509651E+04    0.42839E-04   -0.16503E-04  3472   0.767E-02
   1 F= -.13921051E+04 E0= -.13921051E+04  d E =-.177005E-06
```

VASP's list of core levels for the supercell without the hole has it at -512.4016 eV. So the hole adds (-1392.105) − (-1103.971) + (-512.402) + 0.263 = -800.273 eV to the level's depth.

A hole in Ag1's 3d shell, on a 2×3×2 mesh. The settings with the hole are below, and then the last cycles without it and with it.

```
ENCUT = 450
LREAL = Auto
NBANDS = 387
ISMEAR = 0
SIGMA = 0.03
NELECT = 744.0
METAGGA = R2SCAN
ICORELEVEL = 2
CLNT = 3
CLN = 3
CLL = 2
CLZ = 1

       N       E                     dE             d eps       ncg     rms          rms(c)
DAV:  11    -0.109961651133E+04    0.18955E-03   -0.11390E-03  7636   0.958E-02    0.848E-02
DAV:  12    -0.109961648367E+04    0.27664E-04   -0.47427E-04  5440   0.549E-02
   1 F= -.10996165E+04 E0= -.10996165E+04  d E =-.577994E-46
the core state eigenenergies are
  89-  1s -25427.3610  2s  -3760.7779  2p  -3378.4430  3s   -693.6003  3p   -566.7678
       3d   -366.6971

       N       E                     dE             d eps       ncg     rms          rms(c)
DAV:  14    -0.152720843405E+04   -0.69954E-04   -0.16652E-03  7872   0.909E-02    0.746E-02
DAV:  15    -0.152720841154E+04    0.22513E-04   -0.16957E-04  3632   0.487E-02
   1 F= -.15272084E+04 E0= -.15272084E+04  d E =-.259355E-17
```

VASP's list of core levels for the supercell without the hole has it at -366.6971 eV. So the hole adds (-1527.208) − (-1099.616) + (-366.697) + 0.263 = -794.026 eV to the level's depth.

| Site | Depth (eV) | Hole taken from | What it adds (eV) | Sum (eV) |
| --- | --- | --- | --- | --- |
| O1 | 519.001 | O1 | -646.019 | -127.018 |
| O2 | 518.814 | O1 | -646.019 | -127.205 |
| O3 | 518.268 | O3 | -645.719 | -127.451 |
| O4 | 518.649 | O1 | -646.019 | -127.369 |
| O5 | 518.523 | O5 | -645.955 | -127.432 |
| O6 | 518.298 | O3 | -645.719 | -127.421 |
| O7 | 518.427 | O7 | -645.959 | -127.532 |
| O8 | 518.433 | O7 | -645.959 | -127.526 |
| V1 | 514.630 | V3 | -800.273 | -285.643 |
| V2 | 514.932 | V2 | -800.407 | -285.475 |
| V3 | 514.442 | V3 | -800.273 | -285.830 |
| Ag1 | 368.694 | Ag1 | -794.026 | -425.332 |

### K2V8O21, a competing phase

Within 0.02 Å its space group is C2, and its cell of 31 atoms has these vectors in Å, which fix x, y and z: a₁ = (0.0000, -3.5724, 0.0000); a₂ = (-7.4334, 1.7862, -0.0038); a₃ = (0.3269, 0.0000, -14.6771). Each atom's number in VASP's tables for this cell (a supercell has its own), its site and its fractional coordinates are:

(This output is printed above, under “NMR shieldings of KV12Ag2Au9O36, polymorph S420”.)

(This table is printed above, under “NMR shieldings of KV12Ag2Au9O36, polymorph S420”.)

The ground state in r²SCAN, on a 7×3×2 mesh, where the highest filled level is at 2.2356 and the lowest empty one at 3.6187 eV. Its core levels, by atom, are:

```
       N       E                     dE             d eps       ncg     rms          rms(c)
DAV:  13    -0.350075690584E+03    0.15914E-05   -0.11460E-05  5736   0.440E-02
   1 F= -.35007569E+03 E0= -.35007569E+03  d E =-.120891E-17

the core state eigenenergies are
   1-  1s   -515.2781
   2-  1s   -515.0949
   3-  1s   -515.2678
   4-  1s   -515.5600
   5-  1s   -515.5600
   6-  1s   -515.1525
   7-  1s   -515.2761
   8-  1s   -514.6906
   9-  1s   -515.2731
  10-  1s   -515.0028
  11-  1s   -515.5052
  12-  1s   -515.1526
  13-  1s   -515.0949
  14-  1s   -515.2761
  15-  1s   -515.2601
  16-  1s   -515.2678
  17-  1s   -515.2781
  18-  1s   -514.6906
  19-  1s   -515.2731
  20-  1s   -515.5052
  21-  1s   -515.0028
  22-  1s  -3549.9860  2s   -354.4952  2p   -281.4487
  23-  1s  -3549.9860  2s   -354.4952  2p   -281.4487
  24-  1s  -5404.0557  2s   -610.2981  2p   -511.4527
  25-  1s  -5404.3890  2s   -610.6603  2p   -511.8131
  26-  1s  -5403.9203  2s   -610.1511  2p   -511.3067
  27-  1s  -5403.7904  2s   -610.0206  2p   -511.1763
  28-  1s  -5404.3889  2s   -610.6602  2p   -511.8130
  29-  1s  -5403.9202  2s   -610.1511  2p   -511.3066
  30-  1s  -5404.0557  2s   -610.2981  2p   -511.4527
  31-  1s  -5403.7905  2s   -610.0207  2p   -511.1763
```

The ground state in LAK, on a 7×3×2 mesh, where the highest filled level is at 2.3548 and the lowest empty one at 3.8399 eV. Its core levels, by atom, are:

```
       N       E                     dE             d eps       ncg     rms          rms(c)
DAV:  16    -0.203545406286E+03   -0.29328E-05   -0.26693E-06  5456   0.242E-02
   1 F= -.20354541E+03 E0= -.20354541E+03  d E =-.155375E-11

the core state eigenenergies are
   1-  1s   -515.8021
   2-  1s   -515.6261
   3-  1s   -515.7809
   4-  1s   -516.1660
   5-  1s   -516.1656
   6-  1s   -515.7040
   7-  1s   -515.8930
   8-  1s   -515.2199
   9-  1s   -515.9009
  10-  1s   -515.5090
  11-  1s   -516.1301
  12-  1s   -515.7038
  13-  1s   -515.6262
  14-  1s   -515.8928
  15-  1s   -515.7994
  16-  1s   -515.7809
  17-  1s   -515.8020
  18-  1s   -515.2211
  19-  1s   -515.9013
  20-  1s   -516.1300
  21-  1s   -515.5098
  22-  1s  -3555.9445  2s   -357.4038  2p   -284.4002
  23-  1s  -3555.9443  2s   -357.4037  2p   -284.4001
  24-  1s  -5412.8650  2s   -614.3845  2p   -515.9750
  25-  1s  -5413.2029  2s   -614.7512  2p   -516.3404
  26-  1s  -5412.7156  2s   -614.2265  2p   -515.8174
  27-  1s  -5412.5936  2s   -614.1011  2p   -515.6925
  28-  1s  -5413.2043  2s   -614.7525  2p   -516.3417
  29-  1s  -5412.7146  2s   -614.2255  2p   -515.8164
  30-  1s  -5412.8645  2s   -614.3840  2p   -515.9745
  31-  1s  -5412.5938  2s   -614.1014  2p   -515.6927
```

A level's depth is the highest filled level less its own energy:

| Site | Shell | Depth in r²SCAN (eV) | Depth in LAK (eV) |
| --- | --- | --- | --- |
| O1 | 1s | 517.514 | 518.157 |
| O2 | 1s | 517.331 | 517.981 |
| O3 | 1s | 517.503 | 518.136 |
| O4 | 1s | 517.796 | 518.521 |
| O5 | 1s | 517.388 | 518.059 |
| O6 | 1s | 517.512 | 518.248 |
| O7 | 1s | 516.926 | 517.575 |
| O8 | 1s | 517.509 | 518.256 |
| O9 | 1s | 517.238 | 517.864 |
| O10 | 1s | 517.741 | 518.485 |
| O11 | 1s | 517.496 | 518.154 |
| K1 | 2p | 283.684 | 286.755 |
| V1 | 2p | 513.688 | 518.330 |
| V2 | 2p | 514.049 | 518.696 |
| V3 | 2p | 513.542 | 518.172 |
| V4 | 2p | 513.412 | 518.047 |

Its holes are made in a supercell of 93 atoms, in which a hole's images lie at least 9.2 Å away. The electron leaves the cell, whose charge a uniform background cancels.

The charge's images are screened by the electrons' permittivity, which r²SCAN gives, for independent particles and at zero frequency, as:

```
  frequency dependent      REAL DIELECTRIC FUNCTION (independent particle, no local field effects) density-density
     E(ev)        X           Y           Z
  ------------------------------------------------
    0.000000    5.602037    6.199120    5.959551
```

Only the diagonal is shown and used.

With it, Ewald's sum for a point charge in this supercell gives 0.300 eV, which the images have taken off the hole's energy and is added back.

A hole in O3's 1s shell, on a 3×3×2 mesh. The settings with the hole are below, and then the last cycles without it and with it.

```
ENCUT = 450
LREAL = Auto
NBANDS = 356
ISMEAR = 0
SIGMA = 0.03
METAGGA = R2SCAN
ICORELEVEL = 2
CLNT = 1
CLN = 1
CLL = 0
CLZ = 1
NELECT = 684.0

       N       E                     dE             d eps       ncg     rms          rms(c)
DAV:  10    -0.979325712689E+03   -0.20536E-03   -0.21342E-03  8288   0.964E-02    0.878E-02
DAV:  11    -0.979325770585E+03   -0.57896E-04   -0.25430E-04  4656   0.549E-02
   1 F= -.97932577E+03 E0= -.97932577E+03  d E =-.462783E-18
the core state eigenenergies are
   1-  1s   -517.9152

       N       E                     dE             d eps       ncg     rms          rms(c)
DAV:  20    -0.110749677250E+04    0.10090E-03   -0.91166E-04  7200   0.687E-02    0.710E-02
DAV:  21    -0.110749674616E+04    0.26343E-04   -0.12787E-04  3920   0.325E-02
   1 F= -.11074967E+04 E0= -.11074967E+04  d E =-.303712E-15
```

VASP's list of core levels for the supercell without the hole has it at -517.9152 eV. So the hole adds (-1107.497) − (-979.326) + (-517.915) + 0.300 = -645.786 eV to the level's depth.

A hole in O4's 1s shell, on a 3×3×2 mesh. The settings with the hole are below, and then the last cycles without it and with it.

```
ENCUT = 450
LREAL = Auto
NBANDS = 356
ISMEAR = 0
SIGMA = 0.03
METAGGA = R2SCAN
ICORELEVEL = 2
CLNT = 1
CLN = 1
CLL = 0
CLZ = 1
NELECT = 684.0

       N       E                     dE             d eps       ncg     rms          rms(c)
DAV:  10    -0.979350692816E+03   -0.20608E-03   -0.19847E-03  8384   0.967E-02    0.977E-02
DAV:  11    -0.979350742540E+03   -0.49724E-04   -0.30661E-04  5540   0.561E-02
   1 F= -.97935074E+03 E0= -.97935074E+03  d E =-.872841E-18
the core state eigenenergies are
   1-  1s   -518.2120

       N       E                     dE             d eps       ncg     rms          rms(c)
DAV:  24    -0.110728485648E+04    0.43092E-04   -0.11330E-03  8056   0.742E-02    0.101E-01
DAV:  25    -0.110728482123E+04    0.35249E-04   -0.16039E-04  4288   0.449E-02
   1 F= -.11072848E+04 E0= -.11072848E+04  d E =-.356201E-34
```

VASP's list of core levels for the supercell without the hole has it at -518.2120 eV. So the hole adds (-1107.285) − (-979.351) + (-518.212) + 0.300 = -645.846 eV to the level's depth.

A hole in O7's 1s shell, on a 3×3×2 mesh. The settings with the hole are below, and then the last cycles without it and with it.

```
ENCUT = 450
LREAL = Auto
NBANDS = 356
ISMEAR = 0
SIGMA = 0.03
METAGGA = R2SCAN
ICORELEVEL = 2
CLNT = 1
CLN = 1
CLL = 0
CLZ = 1
NELECT = 684.0

       N       E                     dE             d eps       ncg     rms          rms(c)
DAV:  10    -0.979329321680E+03   -0.16979E-03   -0.20960E-03  8416   0.961E-02    0.883E-02
DAV:  11    -0.979329394601E+03   -0.72921E-04   -0.31084E-04  5248   0.563E-02
   1 F= -.97932939E+03 E0= -.97932939E+03  d E =-.332394E-18
the core state eigenenergies are
   1-  1s   -517.3557

       N       E                     dE             d eps       ncg     rms          rms(c)
DAV:  17    -0.110810708023E+04    0.13166E-03   -0.44225E-04  6576   0.608E-02    0.631E-02
DAV:  18    -0.110810701464E+04    0.65590E-04   -0.29542E-04  5088   0.541E-02
   1 F= -.11081070E+04 E0= -.11081070E+04  d E =-.337118E-17
```

VASP's list of core levels for the supercell without the hole has it at -517.3557 eV. So the hole adds (-1108.107) − (-979.329) + (-517.356) + 0.300 = -645.833 eV to the level's depth.

A hole in O8's 1s shell, on a 3×3×2 mesh. The settings with the hole are below, and then the last cycles without it and with it.

```
ENCUT = 450
LREAL = Auto
NBANDS = 356
ISMEAR = 0
SIGMA = 0.03
METAGGA = R2SCAN
ICORELEVEL = 2
CLNT = 1
CLN = 1
CLL = 0
CLZ = 1
NELECT = 684.0

       N       E                     dE             d eps       ncg     rms          rms(c)
DAV:  10    -0.979357047651E+03   -0.21566E-03   -0.17960E-03  8560   0.932E-02    0.949E-02
DAV:  11    -0.979357121440E+03   -0.73790E-04   -0.33362E-04  5296   0.583E-02
   1 F= -.97935712E+03 E0= -.97935712E+03  d E =-.193030E-18
the core state eigenenergies are
   1-  1s   -517.9304

       N       E                     dE             d eps       ncg     rms          rms(c)
DAV:  40    -0.110739006275E+04    0.43412E-03   -0.37413E-03  8168   0.124E-01    0.117E-01
DAV:  41    -0.110739006316E+04   -0.41515E-06   -0.83543E-04  7752   0.609E-02
   1 F= -.11073901E+04 E0= -.11073901E+04  d E =-.639195E-23
```

VASP's list of core levels for the supercell without the hole has it at -517.9304 eV. So the hole adds (-1107.390) − (-979.357) + (-517.930) + 0.300 = -645.663 eV to the level's depth.

A hole in K1's 2p shell, on a 3×3×2 mesh. The settings with the hole are below, and then the last cycles without it and with it.

```
ENCUT = 450
LREAL = Auto
NBANDS = 357
ISMEAR = 0
SIGMA = 0.03
NELECT = 686.0
METAGGA = R2SCAN
ICORELEVEL = 2
CLNT = 2
CLN = 2
CLL = 1
CLZ = 1

       N       E                     dE             d eps       ncg     rms          rms(c)
DAV:  10    -0.981867411705E+03   -0.60725E-04   -0.17447E-03  9936   0.106E-01    0.968E-02
DAV:  11    -0.981867429707E+03   -0.18002E-04   -0.45930E-04  6532   0.618E-02
   1 F= -.98186743E+03 E0= -.98186743E+03  d E =-.239654E-23
the core state eigenenergies are
  64-  1s  -3552.3379  2s   -356.8540  2p   -283.8067

       N       E                     dE             d eps       ncg     rms          rms(c)
DAV:  16    -0.112108367351E+04    0.69907E-03   -0.29544E-03  9456   0.119E-01    0.140E-01
DAV:  17    -0.112108360490E+04    0.68610E-04   -0.80622E-04  7880   0.714E-02
   1 F= -.11210836E+04 E0= -.11210836E+04  d E =-.208912E-12
```

VASP's list of core levels for the supercell without the hole has it at -283.8067 eV. So the hole adds (-1121.084) − (-981.867) + (-283.807) + 0.300 = -422.723 eV to the level's depth.

A hole in V1's 2p shell, on a 3×3×2 mesh. The settings with the hole are below, and then the last cycles without it and with it.

```
ENCUT = 450
LREAL = Auto
NBANDS = 357
ISMEAR = 0
SIGMA = 0.03
NELECT = 686.0
METAGGA = R2SCAN
ICORELEVEL = 2
CLNT = 3
CLN = 2
CLL = 1
CLZ = 1

       N       E                     dE             d eps       ncg     rms          rms(c)
DAV:  10    -0.981612615787E+03   -0.15981E-03   -0.41891E-03 11654   0.170E-01    0.205E-01
DAV:  11    -0.981612632416E+03   -0.16629E-04   -0.88417E-04  9618   0.923E-02
   1 F= -.98161263E+03 E0= -.98161263E+03  d E =-.222107E-52
the core state eigenenergies are
  70-  1s  -5406.4510  2s   -612.7190  2p   -513.8701

       N       E                     dE             d eps       ncg     rms          rms(c)
DAV:  14    -0.126787806604E+04    0.24544E-03   -0.18662E-03 11234   0.211E-01    0.145E-01
DAV:  15    -0.126787801151E+04    0.54527E-04   -0.65456E-04  7568   0.989E-02
   1 F= -.12678780E+04 E0= -.12678780E+04  d E =-.168528E-12
```

VASP's list of core levels for the supercell without the hole has it at -513.8701 eV. So the hole adds (-1267.878) − (-981.613) + (-513.870) + 0.300 = -799.836 eV to the level's depth.

A hole in V2's 2p shell, on a 3×3×2 mesh. The settings with the hole are below, and then the last cycles without it and with it.

```
ENCUT = 450
LREAL = Auto
NBANDS = 357
ISMEAR = 0
SIGMA = 0.03
NELECT = 686.0
METAGGA = R2SCAN
ICORELEVEL = 2
CLNT = 3
CLN = 2
CLL = 1
CLZ = 1

       N       E                     dE             d eps       ncg     rms          rms(c)
DAV:  10    -0.981598556996E+03   -0.11902E-03   -0.40357E-03 11724   0.181E-01    0.197E-01
DAV:  11    -0.981598569789E+03   -0.12793E-04   -0.79983E-04  8744   0.842E-02
   1 F= -.98159857E+03 E0= -.98159857E+03  d E =-.943306E-53
the core state eigenenergies are
  70-  1s  -5406.7807  2s   -613.0775  2p   -514.2268

       N       E                     dE             d eps       ncg     rms          rms(c)
DAV:  18    -0.126764091521E+04    0.12841E-03   -0.50049E-04  6610   0.866E-02    0.671E-02
DAV:  19    -0.126764086003E+04    0.55179E-04   -0.18091E-04  4360   0.643E-02
   1 F= -.12676409E+04 E0= -.12676409E+04  d E =-.219628E-05
```

VASP's list of core levels for the supercell without the hole has it at -514.2268 eV. So the hole adds (-1267.641) − (-981.599) + (-514.227) + 0.300 = -799.969 eV to the level's depth.

A hole in V4's 2p shell, on a 3×3×2 mesh. The settings with the hole are below, and then the last cycles without it and with it.

```
ENCUT = 450
LREAL = Auto
NBANDS = 357
ISMEAR = 0
SIGMA = 0.03
NELECT = 686.0
METAGGA = R2SCAN
ICORELEVEL = 2
CLNT = 3
CLN = 2
CLL = 1
CLZ = 1

       N       E                     dE             d eps       ncg     rms          rms(c)
DAV:  12    -0.981608623181E+03   -0.10675E-03   -0.44204E-04  6458   0.940E-02    0.615E-02
DAV:  13    -0.981608674570E+03   -0.51389E-04   -0.39745E-04  5996   0.709E-02
   1 F= -.98160867E+03 E0= -.98160867E+03  d E =-.479836E-12
the core state eigenenergies are
  70-  1s  -5406.2099  2s   -612.4639  2p   -513.6162

       N       E                     dE             d eps       ncg     rms          rms(c)
DAV:  17    -0.126802567465E+04    0.19034E-04   -0.10180E-03  8088   0.820E-02    0.834E-02
DAV:  18    -0.126802563174E+04    0.42916E-04   -0.14044E-04  4140   0.694E-02
   1 F= -.12680256E+04 E0= -.12680256E+04  d E =-.294644E-12
```

VASP's list of core levels for the supercell without the hole has it at -513.6162 eV. So the hole adds (-1268.026) − (-981.609) + (-513.616) + 0.300 = -799.733 eV to the level's depth.

| Site | Depth (eV) | Hole taken from | What it adds (eV) | Sum (eV) |
| --- | --- | --- | --- | --- |
| O1 | 517.514 | O3 | -645.786 | -128.273 |
| O2 | 517.331 | O3 | -645.786 | -128.456 |
| O3 | 517.503 | O3 | -645.786 | -128.283 |
| O4 | 517.796 | O4 | -645.846 | -128.051 |
| O5 | 517.388 | O3 | -645.786 | -128.398 |
| O6 | 517.512 | O8 | -645.663 | -128.152 |
| O7 | 516.926 | O7 | -645.833 | -128.907 |
| O8 | 517.509 | O8 | -645.663 | -128.155 |
| O9 | 517.238 | O3 | -645.786 | -128.548 |
| O10 | 517.741 | O4 | -645.846 | -128.105 |
| O11 | 517.496 | O3 | -645.786 | -128.291 |
| K1 | 283.684 | K1 | -422.723 | -139.039 |
| V1 | 513.688 | V1 | -799.836 | -286.147 |
| V2 | 514.049 | V2 | -799.969 | -285.921 |
| V3 | 513.542 | V4 | -799.733 | -286.191 |
| V4 | 513.412 | V4 | -799.733 | -286.321 |

### Au2O3, a competing phase

Within 0.02 Å its space group is Fdd2, and its cell of 10 atoms has these vectors in Å, which fix x, y and z: a₁ = (0.0000, 0.0000, 3.8459); a₂ = (-5.2661, 0.0000, -1.9230); a₃ = (0.0000, -6.4248, -1.9230). Each atom's number in VASP's tables for this cell (a supercell has its own), its site and its fractional coordinates are:

(This output is printed above, under “NMR shieldings of KV12Ag2Au9O36, polymorph S420”.)

(This table is printed above, under “NMR shieldings of KV12Ag2Au9O36, polymorph S420”.)

The ground state in r²SCAN, on a 7×5×4 mesh, where the highest filled level is at 4.4603 and the lowest empty one at 5.7862 eV. Its core levels, by atom, are:

```
       N       E                     dE             d eps       ncg     rms          rms(c)
DAV:   9    -0.236975912700E+03    0.12191E-05   -0.38094E-06  6500   0.233E-02
   1 F= -.23697591E+03 E0= -.23697591E+03  d E =-.807535E-58

the core state eigenenergies are
   1-  1s   -514.0164
   2-  1s   -514.0164
   3-  1s   -514.7728
   4-  1s   -514.7728
   5-  1s   -514.7728
   6-  1s   -514.7728
   7-  1s -80956.0230  2s -14322.1157  2p -12388.9310  3s  -3396.0120  3p  -2833.7140
       3d  -2234.9662  4s   -744.4602  4p   -559.0317  4d   -336.1426  4f    -88.3822
   8-  1s -80956.0230  2s -14322.1157  2p -12388.9310  3s  -3396.0120  3p  -2833.7140
       3d  -2234.9662  4s   -744.4602  4p   -559.0317  4d   -336.1426  4f    -88.3822
   9-  1s -80956.0230  2s -14322.1157  2p -12388.9310  3s  -3396.0120  3p  -2833.7140
       3d  -2234.9662  4s   -744.4602  4p   -559.0317  4d   -336.1426  4f    -88.3822
  10-  1s -80956.0230  2s -14322.1157  2p -12388.9310  3s  -3396.0120  3p  -2833.7140
       3d  -2234.9662  4s   -744.4602  4p   -559.0317  4d   -336.1426  4f    -88.3822
```

The ground state in LAK, on a 7×5×4 mesh, where the highest filled level is at 4.6065 and the lowest empty one at 6.0804 eV. Its core levels, by atom, are:

```
       N       E                     dE             d eps       ncg     rms          rms(c)
DAV:  14     0.195247539696E+03   -0.14331E-05   -0.11713E-05  9572   0.292E-02
   1 F= 0.19524754E+03 E0= 0.19524754E+03  d E =-.716742E-12

the core state eigenenergies are
   1-  1s   -514.4423
   2-  1s   -514.4412
   3-  1s   -515.1271
   4-  1s   -515.1254
   5-  1s   -515.1251
   6-  1s   -515.1249
   7-  1s -80989.9808  2s -14343.5338  2p -12412.4316  3s  -3405.5377  3p  -2843.7868
       3d  -2246.3620  4s   -748.9357  4p   -563.4499  4d   -340.6062  4f    -92.2097
   8-  1s -80989.9809  2s -14343.5338  2p -12412.4316  3s  -3405.5377  3p  -2843.7868
       3d  -2246.3620  4s   -748.9357  4p   -563.4499  4d   -340.6063  4f    -92.2098
   9-  1s -80989.9809  2s -14343.5338  2p -12412.4316  3s  -3405.5377  3p  -2843.7868
       3d  -2246.3621  4s   -748.9357  4p   -563.4499  4d   -340.6063  4f    -92.2098
  10-  1s -80989.9809  2s -14343.5338  2p -12412.4316  3s  -3405.5378  3p  -2843.7868
       3d  -2246.3621  4s   -748.9357  4p   -563.4500  4d   -340.6063  4f    -92.2098
```

A level's depth is the highest filled level less its own energy:

| Site | Shell | Depth in r²SCAN (eV) | Depth in LAK (eV) |
| --- | --- | --- | --- |
| O1 | 1s | 518.477 | 519.048 |
| O2 | 1s | 519.233 | 519.732 |
| Au1 | 4f | 92.843 | 96.816 |

Its holes are made in a supercell of 50 atoms, in which a hole's images lie at least 8.6 Å away. The electron leaves the cell, whose charge a uniform background cancels.

The charge's images are screened by the electrons' permittivity, which r²SCAN gives, for independent particles and at zero frequency, as:

```
  frequency dependent      REAL DIELECTRIC FUNCTION (independent particle, no local field effects) density-density
     E(ev)        X           Y           Z
  ------------------------------------------------
    0.000000   10.250523    8.976691    7.247764
```

Only the diagonal is shown and used.

With it, Ewald's sum for a point charge in this supercell gives 0.272 eV, which the images have taken off the hole's energy and is added back.

A hole in O1's 1s shell, on a 3×3×3 mesh. The settings with the hole are below, and then the last cycles without it and with it.

```
ENCUT = 450
LREAL = Auto
NBANDS = 208
ISMEAR = 0
SIGMA = 0.03
METAGGA = R2SCAN
ICORELEVEL = 2
CLNT = 1
CLN = 1
CLL = 0
CLZ = 1
NELECT = 400.0

       N       E                     dE             d eps       ncg     rms          rms(c)
DAV:   7    -0.119835421772E+04    0.74753E-04   -0.39839E-04  6832   0.863E-02    0.460E-02
DAV:   8    -0.119835420186E+04    0.15860E-04   -0.18817E-04  4608   0.434E-02
   1 F= -.11983542E+04 E0= -.11983542E+04  d E =-.326806E-11
the core state eigenenergies are
   1-  1s   -514.3159

       N       E                     dE             d eps       ncg     rms          rms(c)
DAV:  14    -0.133058650843E+04    0.45412E-04   -0.50882E-04  6880   0.957E-02    0.455E-02
DAV:  15    -0.133058651907E+04   -0.10639E-04   -0.91619E-05  3800   0.322E-02
   1 F= -.13305865E+04 E0= -.13305865E+04  d E =-.257089E-12
```

VASP's list of core levels for the supercell without the hole has it at -514.3159 eV. So the hole adds (-1330.587) − (-1198.354) + (-514.316) + 0.272 = -646.276 eV to the level's depth.

A hole in O2's 1s shell, on a 3×3×3 mesh. The settings with the hole are below, and then the last cycles without it and with it.

```
ENCUT = 450
LREAL = Auto
NBANDS = 208
ISMEAR = 0
SIGMA = 0.03
METAGGA = R2SCAN
ICORELEVEL = 2
CLNT = 1
CLN = 1
CLL = 0
CLZ = 1
NELECT = 400.0

       N       E                     dE             d eps       ncg     rms          rms(c)
DAV:   6    -0.119834228439E+04    0.64252E-04   -0.24521E-03  8744   0.159E-01    0.767E-02
DAV:   7    -0.119834223756E+04    0.46835E-04   -0.40800E-04  6336   0.668E-02
   1 F= -.11983422E+04 E0= -.11983422E+04  d E =-.400050E-11
the core state eigenenergies are
   1-  1s   -515.0800

       N       E                     dE             d eps       ncg     rms          rms(c)
DAV:  12    -0.132979751750E+04   -0.14718E-03   -0.15334E-03  8664   0.120E-01    0.134E-01
DAV:  13    -0.132979756047E+04   -0.42975E-04   -0.29846E-04  4696   0.670E-02
   1 F= -.13297976E+04 E0= -.13297976E+04  d E =-.174639E-12
```

VASP's list of core levels for the supercell without the hole has it at -515.0800 eV. So the hole adds (-1329.798) − (-1198.342) + (-515.080) + 0.272 = -646.263 eV to the level's depth.

A hole in Au1's 4f shell, on a 3×3×3 mesh. The settings with the hole are below, and then the last cycles without it and with it.

```
ENCUT = 450
LREAL = Auto
NBANDS = 212
ISMEAR = 0
SIGMA = 0.03
NELECT = 408.0
METAGGA = R2SCAN
ICORELEVEL = 2
CLNT = 2
CLN = 4
CLL = 3
CLZ = 1

       N       E                     dE             d eps       ncg     rms          rms(c)
DAV:   8    -0.119765188121E+04    0.43424E-05   -0.29662E-03 10968   0.193E-01    0.675E-02
DAV:   9    -0.119765187760E+04    0.36141E-05   -0.14149E-04  4032   0.883E-02
   1 F= -.11976519E+04 E0= -.11976519E+04  d E =-.704070E-33
the core state eigenenergies are
  31-  1s -80956.2464  2s -14322.3400  2p -12389.1554  3s  -3396.2338  3p  -2833.9358
       3d  -2235.1884  4s   -744.6778  4p   -559.2489  4d   -336.3594  4f    -88.5980

       N       E                     dE             d eps       ncg     rms          rms(c)
DAV:  20    -0.156678046104E+04   -0.21719E-03   -0.25128E-04  5032   0.848E-02    0.111E+00
DAV:  21    -0.156678042456E+04    0.36478E-04   -0.31523E-05  3472   0.346E-02
   1 F= -.15667804E+04 E0= -.15667804E+04  d E =-.855204E-20
```

VASP's list of core levels for the supercell without the hole has it at -88.5980 eV. So the hole adds (-1566.780) − (-1197.652) + (-88.598) + 0.272 = -457.454 eV to the level's depth.

| Site | Depth (eV) | Hole taken from | What it adds (eV) | Sum (eV) |
| --- | --- | --- | --- | --- |
| O1 | 518.477 | O1 | -646.276 | -127.799 |
| O2 | 519.233 | O2 | -646.263 | -127.030 |
| Au1 | 92.843 | Au1 | -457.454 | -364.612 |

### V2O5, a competing phase

Within 0.02 Å its space group is Pmmn, and its cell of 14 atoms has these vectors in Å, which fix x, y and z: a₁ = (-3.5364, 0.0000, 0.0000); a₂ = (0.0000, 0.0000, -4.2247); a₃ = (0.0000, -11.5607, 0.0000). Each atom's number in VASP's tables for this cell (a supercell has its own), its site and its fractional coordinates are:

(This output is printed above, under “NMR shieldings of KV12Ag2Au9O36, polymorph S420”.)

(This table is printed above, under “NMR shieldings of KV12Ag2Au9O36, polymorph S420”.)

The ground state in r²SCAN, on a 7×6×2 mesh, where the highest filled level is at 1.5462 and the lowest empty one at 3.5962 eV. Its core levels, by atom, are:

```
       N       E                     dE             d eps       ncg     rms          rms(c)
DAV:  10    -0.159168060745E+03   -0.14262E-05   -0.17094E-06  3456   0.316E-02
   1 F= -.15916806E+03 E0= -.15916806E+03  d E =-.657594E-21

the core state eigenenergies are
   1-  1s   -515.9335
   2-  1s   -515.9335
   3-  1s   -515.9335
   4-  1s   -515.9335
   5-  1s   -515.5913
   6-  1s   -515.5913
   7-  1s   -515.5913
   8-  1s   -515.5913
   9-  1s   -515.6468
  10-  1s   -515.6468
  11-  1s  -5404.5590  2s   -610.7966  2p   -511.9519
  12-  1s  -5404.5590  2s   -610.7966  2p   -511.9519
  13-  1s  -5404.5590  2s   -610.7966  2p   -511.9519
  14-  1s  -5404.5590  2s   -610.7966  2p   -511.9519
```

The ground state in LAK, on a 7×6×2 mesh, where the highest filled level is at 1.6562 and the lowest empty one at 3.8348 eV. Its core levels, by atom, are:

```
       N       E                     dE             d eps       ncg     rms          rms(c)
DAV:  14    -0.948556966399E+02    0.85924E-06   -0.10451E-06  3456   0.240E-02
   1 F= -.94855697E+02 E0= -.94855697E+02  d E =-.100894E-20

the core state eigenenergies are
   1-  1s   -516.5308
   2-  1s   -516.5308
   3-  1s   -516.5308
   4-  1s   -516.5308
   5-  1s   -516.1165
   6-  1s   -516.1165
   7-  1s   -516.1165
   8-  1s   -516.1165
   9-  1s   -516.2036
  10-  1s   -516.2036
  11-  1s  -5413.3510  2s   -614.8694  2p   -516.4602
  12-  1s  -5413.3510  2s   -614.8694  2p   -516.4602
  13-  1s  -5413.3510  2s   -614.8694  2p   -516.4602
  14-  1s  -5413.3510  2s   -614.8694  2p   -516.4602
```

A level's depth is the highest filled level less its own energy:

| Site | Shell | Depth in r²SCAN (eV) | Depth in LAK (eV) |
| --- | --- | --- | --- |
| O1 | 1s | 517.480 | 518.187 |
| O2 | 1s | 517.138 | 517.773 |
| O3 | 1s | 517.193 | 517.860 |
| V1 | 2p | 513.498 | 518.116 |

Its holes are made in a supercell of 84 atoms, in which a hole's images lie at least 9.2 Å away. The electron leaves the cell, whose charge a uniform background cancels.

The charge's images are screened by the electrons' permittivity, which r²SCAN gives, for independent particles and at zero frequency, as:

```
  frequency dependent      REAL DIELECTRIC FUNCTION (independent particle, no local field effects) density-density
     E(ev)        X           Y           Z          XY          YZ          ZX
  --------------------------------------------------------------------------------------------------------------
    0.000000    5.839358    6.385927    6.142795    0.000000    0.000000    0.000000
```

With it, Ewald's sum for a point charge in this supercell gives 0.328 eV, which the images have taken off the hole's energy and is added back.

A hole in O1's 1s shell, on a 2×2×2 mesh. The settings with the hole are below, and then the last cycles without it and with it.

```
ENCUT = 450
LREAL = Auto
NBANDS = 325
ISMEAR = 0
SIGMA = 0.03
METAGGA = R2SCAN
ICORELEVEL = 2
CLNT = 1
CLN = 1
CLL = 0
CLZ = 1
NELECT = 624.0

       N       E                     dE             d eps       ncg     rms          rms(c)
DAV:  11    -0.899000149450E+03    0.76329E-04   -0.10276E-03  5728   0.762E-02    0.578E-02
DAV:  12    -0.899000102989E+03    0.46461E-04   -0.56433E-05  2728   0.305E-02
   1 F= -.89900010E+03 E0= -.89900010E+03  d E =-.301706E-30
the core state eigenenergies are
   1-  1s   -517.9517

       N       E                     dE             d eps       ncg     rms          rms(c)
DAV:  23    -0.102718402305E+04    0.18710E-04   -0.14584E-03  6064   0.813E-02    0.453E-02
DAV:  24    -0.102718399659E+04    0.26457E-04   -0.79911E-05  2912   0.378E-02
   1 F= -.10271840E+04 E0= -.10271840E+04  d E =-.183045E-12
```

VASP's list of core levels for the supercell without the hole has it at -517.9517 eV. So the hole adds (-1027.184) − (-899.000) + (-517.952) + 0.328 = -645.808 eV to the level's depth.

A hole in O2's 1s shell, on a 2×2×2 mesh. The settings with the hole are below, and then the last cycles without it and with it.

```
ENCUT = 450
LREAL = Auto
NBANDS = 325
ISMEAR = 0
SIGMA = 0.03
METAGGA = R2SCAN
ICORELEVEL = 2
CLNT = 1
CLN = 1
CLL = 0
CLZ = 1
NELECT = 624.0

       N       E                     dE             d eps       ncg     rms          rms(c)
DAV:  10    -0.898970432467E+03    0.84722E-04   -0.11443E-03  6280   0.109E-01    0.794E-02
DAV:  11    -0.898970367853E+03    0.64614E-04   -0.10678E-04  2840   0.372E-02
   1 F= -.89897037E+03 E0= -.89897037E+03  d E =-.142423E-30
the core state eigenenergies are
   1-  1s   -517.6018

       N       E                     dE             d eps       ncg     rms          rms(c)
DAV:  17    -0.102737714739E+04    0.16146E-04   -0.11159E-03  6312   0.677E-02    0.583E-02
DAV:  18    -0.102737713367E+04    0.13719E-04   -0.14757E-04  3128   0.397E-02
   1 F= -.10273771E+04 E0= -.10273771E+04  d E =-.200443E-19
```

VASP's list of core levels for the supercell without the hole has it at -517.6018 eV. So the hole adds (-1027.377) − (-898.970) + (-517.602) + 0.328 = -645.681 eV to the level's depth.

A hole in O3's 1s shell, on a 2×2×2 mesh. The settings with the hole are below, and then the last cycles without it and with it.

```
ENCUT = 450
LREAL = Auto
NBANDS = 325
ISMEAR = 0
SIGMA = 0.03
METAGGA = R2SCAN
ICORELEVEL = 2
CLNT = 1
CLN = 1
CLL = 0
CLZ = 1
NELECT = 624.0

       N       E                     dE             d eps       ncg     rms          rms(c)
DAV:  11    -0.898975852560E+03    0.84435E-04   -0.15961E-04  2880   0.463E-02    0.789E-02
DAV:  12    -0.898975830469E+03    0.22092E-04   -0.98851E-05  2720   0.296E-02
   1 F= -.89897583E+03 E0= -.89897583E+03  d E =-.921375E-30
the core state eigenenergies are
   1-  1s   -517.6645

       N       E                     dE             d eps       ncg     rms          rms(c)
DAV:  16    -0.102741817358E+04   -0.50892E-04   -0.22906E-03  6336   0.108E-01    0.101E-01
DAV:  17    -0.102741815155E+04    0.22031E-04   -0.39544E-04  4424   0.597E-02
   1 F= -.10274182E+04 E0= -.10274182E+04  d E =-.313028E-13
```

VASP's list of core levels for the supercell without the hole has it at -517.6645 eV. So the hole adds (-1027.418) − (-898.976) + (-517.664) + 0.328 = -645.779 eV to the level's depth.

A hole in V1's 2p shell, on a 2×2×2 mesh. The settings with the hole are below, and then the last cycles without it and with it.

```
ENCUT = 450
LREAL = Auto
NBANDS = 326
ISMEAR = 0
SIGMA = 0.03
NELECT = 626.0
METAGGA = R2SCAN
ICORELEVEL = 2
CLNT = 2
CLN = 2
CLL = 1
CLZ = 1

       N       E                     dE             d eps       ncg     rms          rms(c)
DAV:  10    -0.901260741338E+03    0.15839E-03   -0.12951E-03  8084   0.123E-01    0.848E-02
DAV:  11    -0.901260709283E+03    0.32055E-04   -0.36253E-04  4516   0.653E-02
   1 F= -.90126071E+03 E0= -.90126071E+03  d E =-.140222E-17
the core state eigenenergies are
  61-  1s  -5406.3159  2s   -612.5778  2p   -513.7297

       N       E                     dE             d eps       ncg     rms          rms(c)
DAV:  14    -0.118767673839E+04   -0.16208E-03   -0.11788E-03  7160   0.121E-01    0.836E-02
DAV:  15    -0.118767674566E+04   -0.72745E-05   -0.18739E-04  3222   0.585E-02
   1 F= -.11876767E+04 E0= -.11876767E+04  d E =-.843990E-21
```

VASP's list of core levels for the supercell without the hole has it at -513.7297 eV. So the hole adds (-1187.677) − (-901.261) + (-513.730) + 0.328 = -799.818 eV to the level's depth.

| Site | Depth (eV) | Hole taken from | What it adds (eV) | Sum (eV) |
| --- | --- | --- | --- | --- |
| O1 | 517.480 | O1 | -645.808 | -128.328 |
| O2 | 517.138 | O2 | -645.681 | -128.543 |
| O3 | 517.193 | O3 | -645.779 | -128.586 |
| V1 | 513.498 | V1 | -799.818 | -286.320 |

### Au, a competing phase

Within 0.02 Å its space group is Fm-3m, and its cell of 1 atom has these vectors in Å, which fix x, y and z: a₁ = (0.0000, 2.0514, 2.0514); a₂ = (2.0514, 0.0000, 2.0514); a₃ = (2.0514, 2.0514, 0.0000). Each atom's number in VASP's tables for this cell (a supercell has its own), its site and its fractional coordinates are:

```
  1 Au1   0.00000 0.00000 0.00000
```

| Site | Atoms in the cell | Neighbours (within 1.2 times either atom's nearest, as they are or scaled by covalent radii, with no atom but hydrogen between; a cation among anions lists only those) |
| --- | --- | --- |
| Au1 | 1 | 12 Au at 2.90 Å |

The ground state in r²SCAN, on a 14×14×14 mesh, where the Fermi level is at 8.3817 eV. Its core levels, by atom, are:

```
       N       E                     dE             d eps       ncg     rms          rms(c)
DAV:   7    -0.498839659577E+02   -0.66982E-07   -0.11227E-08  2381   0.259E-03
   1 F= -.49883966E+02 E0= -.49883359E+02  d E =-.121470E-02

the core state eigenenergies are
   1-  1s -80951.9610  2s -14318.0118  2p -12384.8276  3s  -3391.9137  3p  -2829.6157
       3d  -2230.8646  4s   -740.3646  4p   -554.9352  4d   -332.0445  4f    -84.2882
```

The ground state in LAK, on a 14×14×14 mesh, where the Fermi level is at 8.8516 eV. Its core levels, by atom, are:

```
       N       E                     dE             d eps       ncg     rms          rms(c)
DAV:   7     0.565352377715E+02    0.11544E-06   -0.29683E-07  4276   0.189E-02
   1 F= 0.56535238E+02 E0= 0.56536059E+02  d E =-.164322E-02

the core state eigenenergies are
   1-  1s -80985.6348  2s -14339.1474  2p -12408.0455  3s  -3401.1644  3p  -2839.4137
       3d  -2241.9850  4s   -744.5748  4p   -559.0876  4d   -336.2407  4f    -87.8443
```

A level's depth is the Fermi level less its own energy:

| Site | Shell | Depth in r²SCAN (eV) | Depth in LAK (eV) |
| --- | --- | --- | --- |
| Au1 | 4f | 92.670 | 96.696 |

Its holes are made in a supercell of 27 atoms, in which a hole's images lie at least 8.7 Å away. It has no gap, so the electron stays in the cell, at the Fermi level.

A hole in Au1's 4f shell, on a 5×5×5 mesh. The settings with the hole are below, and then the last cycles without it and with it.

```
ENCUT = 450
LREAL = Auto
NBANDS = 165
ISMEAR = 0
SIGMA = 0.1
NELECT = 306.0
METAGGA = R2SCAN
ICORELEVEL = 2
CLNT = 1
CLN = 4
CLL = 3
CLZ = 1

       N       E                     dE             d eps       ncg     rms          rms(c)
DAV:   8    -0.136531378367E+04    0.32066E-04   -0.32675E-04  7665   0.185E-01    0.283E-02
DAV:   9    -0.136531380817E+04   -0.24503E-04   -0.23123E-04  6007   0.398E-02
   1 F= -.13653138E+04 E0= -.13652997E+04  d E =-.281264E-01
the core state eigenenergies are
   1-  1s -80951.3501  2s -14317.4018  2p -12384.2178  3s  -3391.3008  3p  -2829.0028
       3d  -2230.2523  4s   -739.7470  4p   -554.3171  4d   -331.4259  4f    -83.6685

       N       E                     dE             d eps       ncg     rms          rms(c)
DAV:   9    -0.173013749393E+04   -0.49475E-04   -0.13483E-03 10762   0.208E-01    0.510E-01
DAV:  10    -0.173013749863E+04   -0.47039E-05   -0.13297E-04  5232   0.896E-02
   1 F= -.17301375E+04 E0= -.17301057E+04  d E =-.635655E-01
```

VASP's list of core levels for the supercell without the hole has it at -83.6685 eV, and that run has its Fermi level at 9.2103 eV. So the hole adds (-1730.106) − (-1365.300) + (-83.668) − (9.210) = -457.685 eV to the level's depth.

| Site | Depth (eV) | Hole taken from | What it adds (eV) | Sum (eV) |
| --- | --- | --- | --- | --- |
| Au1 | 92.670 | Au1 | -457.685 | -365.015 |

### Shifts

The mean of O's sums in V3AgO8, weighted by atoms, is -127.369 eV. So O1's line lies at -126.637 − (-127.369) = +0.73 eV from it. The column without the hole is the same difference of the depths alone, and the error bar is how much that changes in LAK.

| Element | Reference | Mean of its sums (eV) |
| --- | --- | --- |
| O | V3AgO8 | -127.369 |
| K | K2V8O21 | -139.039 |
| V | V3AgO8 | -285.649 |
| Ag | V3AgO8 | -425.332 |
| Au | Au2O3 | -364.612 |

| Line | Phase | Site | Atoms | Reference | Shift (eV) | That shell's level, without the hole (eV) | Own hole |
| --- | --- | --- | --- | --- | --- | --- | --- |
| O 1s | S420 | O1 | 1 | V3AgO8 | +0.73 ± 0.30 | +0.63 | no |
| O 1s | S420 | O2 | 1 | V3AgO8 | +0.55 ± 0.31 | +0.43 | no |
| O 1s | S420 | O3 | 1 | V3AgO8 | -0.08 ± 0.37 | -0.19 | yes |
| O 1s | S420 | O4 | 1 | V3AgO8 | +0.61 ± 0.37 | +0.40 | no |
| O 1s | S420 | O5 | 1 | V3AgO8 | +0.10 ± 0.33 | +0.00 | no |
| O 1s | S420 | O6 | 1 | V3AgO8 | +0.44 ± 0.36 | +0.23 | no |
| O 1s | S420 | O7 | 1 | V3AgO8 | +0.46 ± 0.35 | +0.25 | no |
| O 1s | S420 | O8 | 1 | V3AgO8 | +0.69 ± 0.31 | +0.56 | no |
| O 1s | S420 | O9 | 1 | V3AgO8 | +0.83 ± 0.33 | +0.59 | yes |
| O 1s | S420 | O10 | 1 | V3AgO8 | +0.53 ± 0.30 | +0.40 | no |
| O 1s | S420 | O11 | 1 | V3AgO8 | +0.42 ± 0.31 | +0.30 | yes |
| O 1s | S420 | O12 | 1 | V3AgO8 | +0.95 ± 0.29 | +0.85 | no |
| O 1s | S420 | O13 | 1 | V3AgO8 | +0.35 ± 0.29 | +0.30 | no |
| O 1s | S420 | O14 | 1 | V3AgO8 | +0.60 ± 0.31 | +0.48 | no |
| O 1s | S420 | O15 | 1 | V3AgO8 | +0.98 ± 0.30 | +0.88 | yes |
| O 1s | S420 | O16 | 1 | V3AgO8 | +0.43 ± 0.36 | +0.22 | no |
| O 1s | S420 | O17 | 1 | V3AgO8 | +0.58 ± 0.30 | +0.46 | no |
| O 1s | S420 | O18 | 1 | V3AgO8 | +0.65 ± 0.36 | +0.46 | no |
| O 1s | S420 | O19 | 1 | V3AgO8 | +0.58 ± 0.37 | +0.37 | yes |
| O 1s | S420 | O20 | 1 | V3AgO8 | +0.44 ± 0.30 | +0.31 | no |
| O 1s | S420 | O21 | 1 | V3AgO8 | +0.40 ± 0.36 | +0.19 | no |
| O 1s | S420 | O22 | 1 | V3AgO8 | +0.32 ± 0.29 | +0.27 | yes |
| O 1s | S420 | O23 | 1 | V3AgO8 | +0.63 ± 0.30 | +0.51 | no |
| O 1s | S420 | O24 | 1 | V3AgO8 | -0.06 ± 0.38 | -0.17 | no |
| O 1s | S420 | O25 | 1 | V3AgO8 | +0.61 ± 0.31 | +0.48 | no |
| O 1s | S420 | O26 | 1 | V3AgO8 | +0.21 ± 0.34 | +0.11 | yes |
| O 1s | S420 | O27 | 1 | V3AgO8 | +0.89 ± 0.30 | +0.79 | no |
| O 1s | S420 | O28 | 1 | V3AgO8 | +0.83 ± 0.34 | +0.58 | no |
| O 1s | S420 | O29 | 1 | V3AgO8 | +0.73 ± 0.31 | +0.62 | no |
| O 1s | S420 | O30 | 1 | V3AgO8 | +0.68 ± 0.35 | +0.49 | no |
| O 1s | S420 | O31 | 1 | V3AgO8 | +0.78 ± 0.36 | +0.54 | no |
| O 1s | S420 | O32 | 1 | V3AgO8 | +0.75 ± 0.30 | +0.65 | no |
| O 1s | S420 | O33 | 1 | V3AgO8 | +0.67 ± 0.36 | +0.47 | yes |
| O 1s | S420 | O34 | 1 | V3AgO8 | +0.88 ± 0.30 | +0.78 | no |
| O 1s | S420 | O35 | 1 | V3AgO8 | +0.78 ± 0.30 | +0.68 | no |
| O 1s | S420 | O36 | 1 | V3AgO8 | +0.81 ± 0.31 | +0.71 | no |
| O 1s | V3AgO8 | O1 | 2 | V3AgO8 | +0.35 ± 0.03 | +0.45 | yes |
| O 1s | V3AgO8 | O2 | 2 | V3AgO8 | +0.16 ± 0.02 | +0.26 | no |
| O 1s | V3AgO8 | O3 | 2 | V3AgO8 | -0.08 ± 0.01 | -0.28 | yes |
| O 1s | V3AgO8 | O4 | 2 | V3AgO8 | +0.00 ± 0.01 | +0.10 | no |
| O 1s | V3AgO8 | O5 | 2 | V3AgO8 | -0.06 ± 0.02 | -0.03 | yes |
| O 1s | V3AgO8 | O6 | 2 | V3AgO8 | -0.05 ± 0.03 | -0.25 | no |
| O 1s | V3AgO8 | O7 | 2 | V3AgO8 | -0.16 ± 0.03 | -0.12 | yes |
| O 1s | V3AgO8 | O8 | 2 | V3AgO8 | -0.16 ± 0.03 | -0.12 | no |
| O 1s | K2V8O21 | O1 | 2 | V3AgO8 | -0.90 ± 0.28 | -1.04 | no |
| O 1s | K2V8O21 | O2 | 2 | V3AgO8 | -1.09 ± 0.27 | -1.22 | no |
| O 1s | K2V8O21 | O3 | 2 | V3AgO8 | -0.91 ± 0.29 | -1.05 | yes |
| O 1s | K2V8O21 | O4 | 2 | V3AgO8 | -0.68 ± 0.33 | -0.76 | yes |
| O 1s | K2V8O21 | O5 | 2 | V3AgO8 | -1.03 ± 0.28 | -1.16 | no |
| O 1s | K2V8O21 | O6 | 2 | V3AgO8 | -0.78 ± 0.34 | -1.04 | no |
| O 1s | K2V8O21 | O7 | 2 | V3AgO8 | -1.54 ± 0.27 | -1.63 | yes |
| O 1s | K2V8O21 | O8 | 2 | V3AgO8 | -0.79 ± 0.35 | -1.04 | yes |
| O 1s | K2V8O21 | O9 | 2 | V3AgO8 | -1.18 ± 0.29 | -1.31 | no |
| O 1s | K2V8O21 | O10 | 2 | V3AgO8 | -0.74 ± 0.35 | -0.81 | no |
| O 1s | K2V8O21 | O11 | 1 | V3AgO8 | -0.92 ± 0.27 | -1.06 | no |
| O 1s | Au2O3 | O1 | 2 | V3AgO8 | -0.43 ± 0.35 | -0.08 | yes |
| O 1s | Au2O3 | O2 | 4 | V3AgO8 | +0.34 ± 0.42 | +0.68 | yes |
| O 1s | V2O5 | O1 | 4 | V3AgO8 | -0.96 ± 0.31 | -1.07 | yes |
| O 1s | V2O5 | O2 | 4 | V3AgO8 | -1.17 ± 0.28 | -1.41 | yes |
| O 1s | V2O5 | O3 | 2 | V3AgO8 | -1.22 ± 0.27 | -1.36 | yes |
| K 2p | S420 | K1 | 1 | K2V8O21 | +1.18 ± 0.09 | +1.39 | yes |
| V 2p | S420 | V1 | 1 | V3AgO8 | +0.07 ± 0.29 | -0.11 | no |
| V 2p | S420 | V2 | 1 | V3AgO8 | +0.12 ± 0.29 | +0.03 | no |
| V 2p | S420 | V3 | 1 | V3AgO8 | -0.08 ± 0.28 | -0.26 | no |
| V 2p | S420 | V4 | 1 | V3AgO8 | -0.06 ± 0.29 | -0.40 | no |
| V 2p | S420 | V5 | 1 | V3AgO8 | +0.01 ± 0.28 | -0.17 | no |
| V 2p | S420 | V6 | 1 | V3AgO8 | -0.06 ± 0.29 | -0.40 | yes |
| V 2p | S420 | V7 | 1 | V3AgO8 | -0.01 ± 0.29 | -0.19 | no |
| V 2p | S420 | V8 | 1 | V3AgO8 | +0.15 ± 0.29 | -0.03 | no |
| V 2p | S420 | V9 | 1 | V3AgO8 | +0.03 ± 0.28 | -0.15 | yes |
| V 2p | S420 | V10 | 1 | V3AgO8 | +0.19 ± 0.28 | +0.11 | no |
| V 2p | S420 | V11 | 1 | V3AgO8 | +0.16 ± 0.29 | +0.08 | no |
| V 2p | S420 | V12 | 1 | V3AgO8 | +0.22 ± 0.28 | +0.14 | yes |
| V 2p | V3AgO8 | V1 | 2 | V3AgO8 | +0.01 ± <0.01 | -0.04 | no |
| V 2p | V3AgO8 | V2 | 2 | V3AgO8 | +0.17 ± 0.01 | +0.26 | yes |
| V 2p | V3AgO8 | V3 | 2 | V3AgO8 | -0.18 ± 0.01 | -0.23 | yes |
| V 2p | K2V8O21 | V1 | 2 | V3AgO8 | -0.50 ± 0.27 | -0.98 | yes |
| V 2p | K2V8O21 | V2 | 2 | V3AgO8 | -0.27 ± 0.27 | -0.62 | yes |
| V 2p | K2V8O21 | V3 | 2 | V3AgO8 | -0.54 ± 0.27 | -1.13 | no |
| V 2p | K2V8O21 | V4 | 2 | V3AgO8 | -0.67 ± 0.26 | -1.26 | yes |
| V 2p | V2O5 | V1 | 4 | V3AgO8 | -0.67 ± 0.28 | -1.17 | yes |
| Ag 3d | S420 | Ag1 | 1 | V3AgO8 | +0.64 ± 0.06 | +0.58 | yes |
| Ag 3d | S420 | Ag2 | 1 | V3AgO8 | +1.21 ± 0.13 | +0.73 | yes |
| Au 4f | S420 | Au1 | 1 | Au2O3 | -0.70 ± 0.01 | -1.04 | yes |
| Au 4f | S420 | Au2 | 1 | Au2O3 | -0.89 ± 0.03 | -1.23 | no |
| Au 4f | S420 | Au3 | 1 | Au2O3 | -0.84 ± 0.01 | -1.14 | no |
| Au 4f | S420 | Au4 | 1 | Au2O3 | -1.02 ± 0.01 | -1.31 | no |
| Au 4f | S420 | Au5 | 1 | Au2O3 | -1.03 ± <0.01 | -1.43 | yes |
| Au 4f | S420 | Au6 | 1 | Au2O3 | -0.93 ± <0.01 | -1.23 | no |
| Au 4f | S420 | Au7 | 1 | Au2O3 | -0.83 ± 0.04 | -1.36 | yes |
| Au 4f | S420 | Au8 | 1 | Au2O3 | -0.74 ± 0.03 | -1.27 | yes |
| Au 4f | S420 | Au9 | 1 | Au2O3 | -0.96 ± 0.01 | -1.25 | yes |
| Au 4f | Au | Au1 | 1 | Au2O3 | -0.40 ± 0.05 | -0.17 | yes |

Where a hole closes the gap in one of two crystals that are compared, that crystal's correction for images is added to the ± of that line's shifts and spacings, and where it does in both, the difference between their corrections is.

The spacing of two elements' lines needs no valence top, and no correction for images while both holes stay compact, so its change from a competing phase is the surer mark. Its error bar is how much the same change, taken from the depths alone, differs in LAK.

| Lines | Phase | Competing phase | Difference of the mean sums (eV) | The same in the competing phase (eV) | Change (eV) |
| --- | --- | --- | --- | --- | --- |
| K 2p − O 1s | S420 | K2V8O21 | -11.068 | -10.708 | -0.36 ± 0.05 |
| V 2p − O 1s | S420 | V3AgO8 | -158.794 | -158.280 | -0.51 ± 0.30 |
| V 2p − O 1s | S420 | K2V8O21 | -158.794 | -157.814 | -0.98 ± 0.02 |
| V 2p − O 1s | S420 | V2O5 | -158.794 | -157.854 | -0.94 ± 0.01 |
| Ag 3d − O 1s | S420 | V3AgO8 | -297.611 | -297.963 | +0.35 ± 0.30 |
| Au 4f − O 1s | S420 | Au2O3 | -238.700 | -237.325 | -1.38 ± 0.18 |
| V 2p − K 2p | S420 | K2V8O21 | -147.727 | -147.106 | -0.62 ± 0.07 |
| Ag 3d − V 2p | S420 | V3AgO8 | -138.817 | -139.683 | +0.87 ± 0.34 |

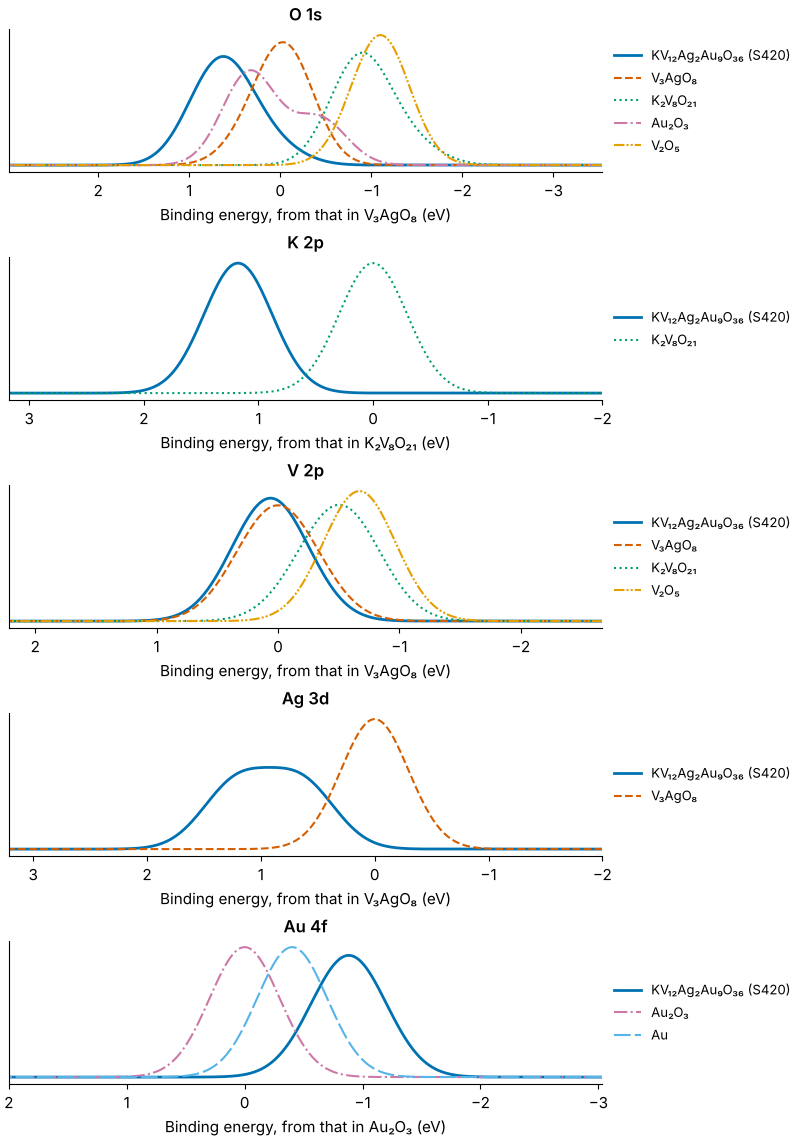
The core-level photoemission lines of KV12Ag2Au9O36 (S420) and of its competing phases, with a core hole, in r²SCAN. Each crystal's energies are counted from its own valence top, or Fermi level if it has no gap, so unless both are metals, an offset between two crystals' lines includes the difference between those zeros. Each panel's zero is the mean line of the phase that its axis names. Lines are drawn 0.7 eV wide, without spin–orbit partners or satellites.

### Wall times

Each is the whole time from the start to the converged result. Like runs can differ several times over from one machine to another.

```
VASP, r²SCAN, core levels, KV12Ag2Au9O36 (S420), 60 atoms, 500 eV, 3×3×2 k-points: 50.8 min on 16 virtual CPU cores (Intel(R) Xeon(R) Processor)
VASP, LAK, core levels, KV12Ag2Au9O36 (S420), 60 atoms, 500 eV, 3×3×2 k-points: 66.2 min on 16 virtual CPU cores (AMD EPYC)
VASP, r²SCAN, permittivity, KV12Ag2Au9O36 (S420), 60 atoms, 450 eV, 4×4×2 k-points: 20.6 min on 60 virtual CPU cores (AMD EPYC)
VASP, r²SCAN, ground state, a hole in O3's 1s and its K edge, KV12Ag2Au9O36 (S420), 60 atoms, 450 eV, 3×3×2 k-points, then 768 bands on 4×3×2: 36.1 min on 16 virtual CPU cores (AMD EPYC)
VASP, r²SCAN, ground state, a hole in O9's 1s and its K edge, KV12Ag2Au9O36 (S420), 60 atoms, 450 eV, 3×3×2 k-points, then 768 bands on 4×3×2: 26.6 min on 16 virtual CPU cores (Intel(R) Xeon(R) Processor)
VASP, r²SCAN, ground state, a hole in O11's 1s and its K edge, KV12Ag2Au9O36 (S420), 60 atoms, 450 eV, 3×3×2 k-points, then 768 bands on 4×3×2: 29.5 min on 16 virtual CPU cores (AMD EPYC)
VASP, r²SCAN, ground state, a hole in O15's 1s and its K edge, KV12Ag2Au9O36 (S420), 60 atoms, 450 eV, 3×3×2 k-points, then 768 bands on 4×3×2: 70.8 min on 16 virtual CPU cores (Intel(R) Xeon(R) Processor @ 2.80GHz)
VASP, r²SCAN, ground state, a hole in O19's 1s and its K edge, KV12Ag2Au9O36 (S420), 60 atoms, 450 eV, 3×3×2 k-points, then 768 bands on 4×3×2: 24.6 min on 16 virtual CPU cores (AMD EPYC)
VASP, r²SCAN, ground state, a hole in O22's 1s and its K edge, KV12Ag2Au9O36 (S420), 60 atoms, 450 eV, 3×3×2 k-points, then 768 bands on 4×3×2: 41.5 min on 16 virtual CPU cores (AMD EPYC)
VASP, r²SCAN, ground state, a hole in O26's 1s and its K edge, KV12Ag2Au9O36 (S420), 60 atoms, 450 eV, 3×3×2 k-points, then 768 bands on 4×3×2: 36.8 min on 16 virtual CPU cores (AMD EPYC)
VASP, r²SCAN, ground state, a hole in O33's 1s and its K edge, KV12Ag2Au9O36 (S420), 60 atoms, 450 eV, 3×3×2 k-points, then 768 bands on 4×3×2: 28.2 min on 16 virtual CPU cores (Intel(R) Xeon(R) Processor)
VASP, r²SCAN, ground state and a hole in K1's 2p, KV12Ag2Au9O36 (S420), 60 atoms, 450 eV, 3×3×2 k-points: 10.9 min on 16 virtual CPU cores (AMD EPYC)
VASP, r²SCAN, ground state and a hole in V6's 2p, KV12Ag2Au9O36 (S420), 60 atoms, 450 eV, 3×3×2 k-points: 9.7 min on 16 virtual CPU cores (AMD EPYC)
VASP, r²SCAN, ground state and a hole in V9's 2p, KV12Ag2Au9O36 (S420), 60 atoms, 450 eV, 3×3×2 k-points: 18.4 min on 16 virtual CPU cores (AMD EPYC)
VASP, r²SCAN, ground state and a hole in V12's 2p, KV12Ag2Au9O36 (S420), 60 atoms, 450 eV, 3×3×2 k-points: 17.6 min on 16 virtual CPU cores (Intel(R) Xeon(R) Processor)
VASP, r²SCAN, ground state and a hole in Ag1's 3d, KV12Ag2Au9O36 (S420), 60 atoms, 450 eV, 3×3×2 k-points: 16.5 min on 16 virtual CPU cores (AMD EPYC)
VASP, r²SCAN, ground state and a hole in Ag2's 3d, KV12Ag2Au9O36 (S420), 60 atoms, 450 eV, 3×3×2 k-points: 18.7 min on 16 virtual CPU cores (AMD EPYC)
VASP, r²SCAN, ground state and a hole in Au1's 4f, KV12Ag2Au9O36 (S420), 60 atoms, 450 eV, 3×3×2 k-points: 15.8 min on 16 virtual CPU cores (AMD EPYC)
VASP, r²SCAN, ground state and a hole in Au5's 4f, KV12Ag2Au9O36 (S420), 60 atoms, 450 eV, 3×3×2 k-points: 11.5 min on 16 virtual CPU cores (AMD EPYC)
VASP, r²SCAN, ground state and a hole in Au7's 4f, KV12Ag2Au9O36 (S420), 60 atoms, 450 eV, 3×3×2 k-points: 21.8 min on 16 virtual CPU cores (Intel(R) Xeon(R) Processor @ 2.80GHz)
VASP, r²SCAN, ground state and a hole in Au8's 4f, KV12Ag2Au9O36 (S420), 60 atoms, 450 eV, 3×3×2 k-points: 29.6 min on 16 virtual CPU cores (AMD EPYC)
VASP, r²SCAN, ground state and a hole in Au9's 4f, KV12Ag2Au9O36 (S420), 60 atoms, 450 eV, 3×3×2 k-points: 10.4 min on 16 virtual CPU cores (AMD EPYC)
VASP, r²SCAN, core levels, V3AgO8, 24 atoms, 500 eV, 7×4×2 k-points: 8.9 min on 16 virtual CPU cores (AMD EPYC)
VASP, LAK, core levels, V3AgO8, 24 atoms, 500 eV, 7×4×2 k-points: 6.8 min on 16 virtual CPU cores (AMD EPYC)
VASP, r²SCAN, permittivity, V3AgO8, 24 atoms, 450 eV, 9×5×3 k-points: 14.0 min on 16 virtual CPU cores (AMD EPYC)
VASP, r²SCAN, ground state, a hole in O1's 1s and its K edge, V3AgO8, 96 atoms, 450 eV, 2×3×2 k-points, then 1024 bands on 3×3×2: 106.2 min on 16 virtual CPU cores (AMD EPYC)
VASP, r²SCAN, ground state, a hole in O3's 1s and its K edge, V3AgO8, 96 atoms, 450 eV, 2×3×2 k-points, then 1024 bands on 3×3×2: 58.6 min on 16 virtual CPU cores (AMD EPYC)
VASP, r²SCAN, ground state, a hole in O5's 1s and its K edge, V3AgO8, 96 atoms, 450 eV, 2×3×2 k-points, then 1024 bands on 3×3×2: 56.9 min on 16 virtual CPU cores (AMD EPYC)
VASP, r²SCAN, ground state, a hole in O7's 1s and its K edge, V3AgO8, 96 atoms, 450 eV, 2×3×2 k-points, then 1024 bands on 3×3×2: 27.9 min on 16 virtual CPU cores (AMD EPYC)
VASP, r²SCAN, ground state and a hole in V2's 2p, V3AgO8, 96 atoms, 450 eV, 2×3×2 k-points: 39.6 min on 16 virtual CPU cores (AMD EPYC)
VASP, r²SCAN, ground state and a hole in V3's 2p, V3AgO8, 96 atoms, 450 eV, 2×3×2 k-points: 37.0 min on 16 virtual CPU cores (Intel(R) Xeon(R) Processor @ 2.80GHz)
VASP, r²SCAN, ground state and a hole in Ag1's 3d, V3AgO8, 96 atoms, 450 eV, 2×3×2 k-points: 34.5 min on 16 virtual CPU cores (AMD EPYC)
VASP, r²SCAN, core levels, K2V8O21, 31 atoms, 500 eV, 7×3×2 k-points: 8.9 min on 16 virtual CPU cores (AMD EPYC)
VASP, LAK, core levels, K2V8O21, 31 atoms, 500 eV, 7×3×2 k-points: 11.9 min on 16 virtual CPU cores (Intel(R) Xeon(R) Processor @ 2.80GHz)
VASP, r²SCAN, permittivity, K2V8O21, 31 atoms, 450 eV, 8×4×2 k-points: 7.8 min on 16 virtual CPU cores (AMD EPYC)
VASP, r²SCAN, ground state, a hole in O3's 1s and its K edge, K2V8O21, 93 atoms, 450 eV, 3×3×2 k-points, then 1008 bands on 3×3×2: 50.9 min on 16 virtual CPU cores (AMD EPYC)
VASP, r²SCAN, ground state, a hole in O4's 1s and its K edge, K2V8O21, 93 atoms, 450 eV, 3×3×2 k-points, then 1008 bands on 3×3×2: 36.8 min on 16 virtual CPU cores (AMD EPYC)
VASP, r²SCAN, ground state, a hole in O7's 1s and its K edge, K2V8O21, 93 atoms, 450 eV, 3×3×2 k-points, then 1008 bands on 3×3×2: 29.9 min on 16 virtual CPU cores (AMD EPYC)
VASP, r²SCAN, ground state, a hole in O8's 1s and its K edge, K2V8O21, 93 atoms, 450 eV, 3×3×2 k-points, then 1008 bands on 3×3×2: 94.4 min on 16 virtual CPU cores (AMD EPYC)
VASP, r²SCAN, ground state and a hole in K1's 2p, K2V8O21, 93 atoms, 450 eV, 3×3×2 k-points: 18.0 min on 16 virtual CPU cores (AMD EPYC)
VASP, r²SCAN, ground state and a hole in V1's 2p, K2V8O21, 93 atoms, 450 eV, 3×3×2 k-points: 31.0 min on 16 virtual CPU cores (AMD EPYC)
VASP, r²SCAN, ground state and a hole in V2's 2p, K2V8O21, 93 atoms, 450 eV, 3×3×2 k-points: 32.9 min on 16 virtual CPU cores (AMD EPYC)
VASP, r²SCAN, ground state and a hole in V4's 2p, K2V8O21, 93 atoms, 450 eV, 3×3×2 k-points: 11.4 min on 16 virtual CPU cores (AMD EPYC)
VASP, r²SCAN, core levels, Au2O3, 10 atoms, 500 eV, 7×5×4 k-points: 1.6 min on 16 virtual CPU cores (Intel(R) Xeon(R) Processor)
VASP, LAK, core levels, Au2O3, 10 atoms, 500 eV, 7×5×4 k-points: 2.9 min on 16 virtual CPU cores (AMD EPYC)
VASP, r²SCAN, permittivity, Au2O3, 10 atoms, 450 eV, 8×5×4 k-points: 1.7 min on 16 virtual CPU cores (AMD EPYC)
VASP, r²SCAN, ground state, a hole in O1's 1s and its K edge, Au2O3, 50 atoms, 450 eV, 3×3×3 k-points, then 576 bands on 3×3×3: 13.6 min on 16 virtual CPU cores (Intel(R) Xeon(R) Processor)
VASP, r²SCAN, ground state, a hole in O2's 1s and its K edge, Au2O3, 50 atoms, 450 eV, 3×3×3 k-points, then 576 bands on 3×3×3: 11.2 min on 16 virtual CPU cores (AMD EPYC)
VASP, r²SCAN, ground state and a hole in Au1's 4f, Au2O3, 50 atoms, 450 eV, 3×3×3 k-points: 10.4 min on 16 virtual CPU cores (AMD EPYC)
VASP, r²SCAN, core levels, V2O5, 14 atoms, 500 eV, 7×6×2 k-points: 1.8 min on 16 virtual CPU cores (Intel(R) Xeon(R) Processor @ 2.80GHz)
VASP, LAK, core levels, V2O5, 14 atoms, 500 eV, 7×6×2 k-points: 1.9 min on 16 virtual CPU cores (AMD EPYC)
VASP, r²SCAN, permittivity, V2O5, 14 atoms, 450 eV, 8×7×3 k-points: 1.7 min on 16 virtual CPU cores (Intel(R) Xeon(R) Processor)
VASP, r²SCAN, ground state, a hole in O1's 1s and its K edge, V2O5, 84 atoms, 450 eV, 2×2×2 k-points, then 896 bands on 3×3×2: 30.8 min on 16 virtual CPU cores (AMD EPYC)
VASP, r²SCAN, ground state, a hole in O2's 1s and its K edge, V2O5, 84 atoms, 450 eV, 2×2×2 k-points, then 896 bands on 3×3×2: 25.6 min on 16 virtual CPU cores (AMD EPYC)
VASP, r²SCAN, ground state, a hole in O3's 1s and its K edge, V2O5, 84 atoms, 450 eV, 2×2×2 k-points, then 896 bands on 3×3×2: 21.4 min on 16 virtual CPU cores (AMD EPYC)
VASP, r²SCAN, ground state and a hole in V1's 2p, V2O5, 84 atoms, 450 eV, 2×2×2 k-points: 14.5 min on 16 virtual CPU cores (AMD EPYC)
VASP, r²SCAN, core levels, Au, 1 atoms, 500 eV, 14×14×14 k-points: 0.22 min on 16 virtual CPU cores (AMD EPYC)
VASP, LAK, core levels, Au, 1 atoms, 500 eV, 14×14×14 k-points: 0.17 min on 16 virtual CPU cores (Intel(R) Xeon(R) Processor)
VASP, r²SCAN, ground state and a hole in Au1's 4f, Au, 27 atoms, 450 eV, 5×5×5 k-points: 8.8 min on 16 virtual CPU cores (AMD EPYC)
```

## Valence photoemission of KV12Ag2Au9O36, polymorph S420

An X-ray ejects a valence electron from close to a nucleus, where its orbital is much as in the free atom. So the spectrum is the density of filled states, with each element's s, p, d and f parts weighted by that atomic shell's cross-section: I(E) = Σ (σ/s) × D(E), with s the share that is explained below. The weights fall at different rates as the photons harden, so two photon energies tell the orbitals apart.

The states are from r²SCAN, at a cutoff of 500 eV, on the structure that r²SCAN+rVV10 relaxed, and are repeated in LAK, a meta-GGA of another design, for an error bar. Their energies are Kohn–Sham levels, which put localised bands at too small a binding energy. Spin–orbit splitting, satellites, lifetimes and the angle of emission are left out. Spectra are broadened to 0.6 eV at half height.

A cross-section is for a whole electron, while D(E) counts only the part of each state that lies inside the atoms' spheres. So each cross-section is divided by the share of the free atom's orbital that lies inside the same sphere. That is rough where the share is small, as for a cation's empty outer shells.

Nothing bound by more than 34 eV is shown.

Polymorph S420 has the space group P1 and 60 atoms in its cell. Taken as metals: Au.

For reference, V3AgO8, K2V8O21, Au2O3, V2O5 and Au are relaxed in the same way and put through the same calculation. They made up the lowest mixture of competing phases at 0 K in the learned potential of the structure search. DFT may favour another mixture, so a sample that split could hold other phases, with other spectra.

The cross-sections are calculated for free atoms in their ground configurations, in the Hartree–Fock–Slater model, without relativity. For each electron of a shell l they are σ = (4π²αω/3)[l R(l − 1)² + (l + 1) R(l + 1)²]/(2l + 1), with R the radial dipole integral to the continuum. Each orbital is given the cross-section of the element's outermost shell of that kind. Where the filled s or p shell beneath is in the valence too, states within 6 eV of that deep band's peak are given the deep shell's cross-section instead. A d or f part with no such shell in the valence is mostly the neighbours' tails, and gets no weight.

| Shell | Level in the free atom (eV) | Barns per electron at 1.5 keV | Barns per electron at 6 keV | Radius set for the sphere (Å) | Share inside it |
| --- | --- | --- | --- | --- | --- |
| O 2s | -29.2 | 934 | 18.3 | 0.85 | 0.85 |
| O 2p | -14.2 | 63.5 | 0.31 | 0.85 | 0.778 |
| K 4s | -4.2 | 92.7 | 3.65 | 1.45 | 0.0918 |
| K 3s | -40.2 | 1890 | 75.2 | 1.45 | 0.992 |
| K 4p | -2.7 | 19.1 | 0.226 | 1.45 | 0.0236 |
| K 3p | -23.6 | 799 | 9.34 | 1.45 | 0.975 |
| V 4s | -6.6 | 262 | 11.9 | 1.45 | 0.361 |
| V 4p | -3.5 | 66.4 | 1 | 1.45 | 0.122 |
| V 3d | -9.8 | 137 | 0.454 | 1.45 | 0.957 |
| Ag 5s | -6.4 | 271 | 18.3 | 1.45 | 0.375 |
| Ag 4d | -12.7 | 2100 | 24.3 | 1.45 | 0.969 |
| Au 6s | -6.5 | 273 | 21.2 | 1.36 | 0.304 |
| Au 6p | -3.3 | 84.4 | 5.98 | 1.36 | 0.0732 |
| Au 5d | -12.6 | 2590 | 94.9 | 1.36 | 0.938 |
| Ag 5p | -3.3 | 85 | 3.48 | 1.45 | 0.101 |

### KV12Ag2Au9O36, polymorph S420

In r²SCAN, on a 4×4×2 mesh, the highest filled level is at 2.7235 eV. The settings and the last cycles are below, and then, as a sample of VASP's projections, those of the highest filled band at the first k-point. The atoms are 36 O, 1 K, 12 V, 2 Ag, 9 Au, in that order.

```
ENCUT = 500
ISMEAR = 0
SIGMA = 0.03
METAGGA = R2SCAN
LORBIT = 1
RWIGS = 0.85 1.45 1.45 1.45 1.36

       N       E                     dE             d eps       ncg     rms          rms(c)
DAV:  10    -0.101426555022E+04   -0.79017E-04   -0.11276E-03 19688   0.210E-01    0.643E-02
DAV:  11    -0.101426559358E+04   -0.43356E-04   -0.42559E-04 12976   0.177E-01
   1 F= -.10142656E+04 E0= -.10142656E+04  d E =-.343026E-75

band   295 # energy    2.63649529 # occ.  2.00000000
ion      s     py     pz     px    dxy    dyz    dz2    dxz  x2-y2  fy3x2   fxyz   fyz2    fz3   fxz2   fzx2    fx3    tot
    1  0.001  0.004  0.003  0.000  0.000  0.000  0.000  0.000  0.000  0.000  0.000  0.000  0.000  0.000  0.000  0.000  0.008
    2  0.000  0.002  0.001  0.000  0.000  0.000  0.000  0.000  0.000  0.000  0.000  0.000  0.000  0.000  0.000  0.000  0.004
    3  0.000  0.000  0.000  0.004  0.000  0.000  0.000  0.000  0.000  0.000  0.000  0.000  0.000  0.000  0.000  0.000  0.004
    4  0.000  0.000  0.000  0.000  0.000  0.000  0.000  0.000  0.000  0.000  0.000  0.000  0.000  0.000  0.000  0.000  0.000
    5  0.000  0.001  0.002  0.000  0.000  0.000  0.000  0.000  0.000  0.000  0.000  0.000  0.000  0.000  0.000  0.000  0.004
    6  0.000  0.000  0.001  0.002  0.000  0.000  0.000  0.000  0.000  0.000  0.000  0.000  0.000  0.000  0.000  0.000  0.003
    7  0.000  0.001  0.000  0.001  0.000  0.000  0.000  0.000  0.000  0.000  0.000  0.000  0.000  0.000  0.000  0.000  0.001
    8  0.000  0.001  0.000  0.000  0.000  0.000  0.000  0.000  0.000  0.000  0.000  0.000  0.000  0.000  0.000  0.000  0.002
    9  0.000  0.000  0.001  0.003  0.000  0.000  0.000  0.000  0.000  0.000  0.000  0.000  0.000  0.000  0.000  0.000  0.005
   10  0.001  0.004  0.003  0.000  0.000  0.000  0.000  0.000  0.000  0.000  0.000  0.000  0.000  0.000  0.000  0.000  0.009
   11  0.000  0.001  0.001  0.000  0.000  0.000  0.000  0.000  0.000  0.000  0.000  0.000  0.000  0.000  0.000  0.000  0.002
   12  0.000  0.001  0.002  0.002  0.000  0.000  0.000  0.000  0.000  0.000  0.000  0.000  0.000  0.000  0.000  0.000  0.005
   13  0.001  0.001  0.001  0.000  0.000  0.000  0.000  0.000  0.000  0.000  0.000  0.000  0.000  0.000  0.000  0.000  0.003
   14  0.000  0.000  0.000  0.000  0.000  0.000  0.000  0.000  0.000  0.000  0.000  0.000  0.000  0.000  0.000  0.000  0.001
   15  0.000  0.001  0.001  0.002  0.000  0.000  0.000  0.000  0.000  0.000  0.000  0.000  0.000  0.000  0.000  0.000  0.004
   16  0.000  0.000  0.000  0.000  0.000  0.000  0.000  0.000  0.000  0.000  0.000  0.000  0.000  0.000  0.000  0.000  0.000
   17  0.000  0.001  0.002  0.000  0.000  0.000  0.000  0.000  0.000  0.000  0.000  0.000  0.000  0.000  0.000  0.000  0.003
   18  0.000  0.000  0.000  0.000  0.000  0.000  0.000  0.000  0.000  0.000  0.000  0.000  0.000  0.000  0.000  0.000  0.001
   19  0.000  0.000  0.000  0.001  0.000  0.000  0.000  0.000  0.000  0.000  0.000  0.000  0.000  0.000  0.000  0.000  0.001
   20  0.000  0.003  0.005  0.000  0.000  0.000  0.000  0.000  0.000  0.000  0.000  0.000  0.000  0.000  0.000  0.000  0.008
   21  0.000  0.000  0.000  0.000  0.000  0.000  0.000  0.000  0.000  0.000  0.000  0.000  0.000  0.000  0.000  0.000  0.000
   22  0.001  0.002  0.002  0.001  0.000  0.000  0.000  0.000  0.000  0.000  0.000  0.000  0.000  0.000  0.000  0.000  0.006
   23  0.000  0.002  0.002  0.001  0.000  0.000  0.000  0.000  0.000  0.000  0.000  0.000  0.000  0.000  0.000  0.000  0.005
   24  0.000  0.000  0.000  0.001  0.000  0.000  0.000  0.000  0.000  0.000  0.000  0.000  0.000  0.000  0.000  0.000  0.001
   25  0.000  0.001  0.002  0.000  0.000  0.000  0.000  0.000  0.000  0.000  0.000  0.000  0.000  0.000  0.000  0.000  0.004
   26  0.000  0.002  0.001  0.000  0.000  0.000  0.000  0.000  0.000  0.000  0.000  0.000  0.000  0.000  0.000  0.000  0.003
   27  0.000  0.002  0.001  0.000  0.000  0.000  0.000  0.000  0.000  0.000  0.000  0.000  0.000  0.000  0.000  0.000  0.004
   28  0.000  0.001  0.000  0.002  0.000  0.000  0.000  0.000  0.000  0.000  0.000  0.000  0.000  0.000  0.000  0.000  0.003
   29  0.000  0.001  0.000  0.000  0.000  0.000  0.000  0.000  0.000  0.000  0.000  0.000  0.000  0.000  0.000  0.000  0.001
   30  0.000  0.000  0.000  0.001  0.000  0.000  0.000  0.000  0.000  0.000  0.000  0.000  0.000  0.000  0.000  0.000  0.001
   31  0.000  0.000  0.000  0.001  0.000  0.000  0.000  0.000  0.000  0.000  0.000  0.000  0.000  0.000  0.000  0.000  0.001
   32  0.000  0.002  0.003  0.000  0.000  0.000  0.000  0.000  0.000  0.000  0.000  0.000  0.000  0.000  0.000  0.000  0.006
   33  0.000  0.000  0.000  0.000  0.000  0.000  0.000  0.000  0.000  0.000  0.000  0.000  0.000  0.000  0.000  0.000  0.000
   34  0.001  0.002  0.001  0.000  0.000  0.000  0.000  0.000  0.000  0.000  0.000  0.000  0.000  0.000  0.000  0.000  0.004
   35  0.000  0.004  0.003  0.000  0.000  0.000  0.000  0.000  0.000  0.000  0.000  0.000  0.000  0.000  0.000  0.000  0.007
   36  0.000  0.002  0.000  0.000  0.000  0.000  0.000  0.000  0.000  0.000  0.000  0.000  0.000  0.000  0.000  0.000  0.003
   37  0.000  0.000  0.000  0.000  0.000  0.000  0.000  0.000  0.000  0.000  0.000  0.000  0.000  0.000  0.000  0.000  0.000
   38  0.001  0.000  0.000  0.000  0.001  0.003  0.000  0.000  0.001  0.000  0.000  0.000  0.000  0.000  0.000  0.000  0.007
   39  0.000  0.000  0.000  0.000  0.001  0.004  0.000  0.000  0.000  0.000  0.000  0.000  0.000  0.000  0.000  0.000  0.005
   40  0.002  0.000  0.000  0.000  0.000  0.004  0.000  0.001  0.001  0.000  0.000  0.000  0.000  0.000  0.000  0.000  0.009
   41  0.000  0.000  0.000  0.000  0.000  0.000  0.000  0.000  0.000  0.000  0.000  0.000  0.000  0.000  0.000  0.000  0.001
   42  0.000  0.000  0.000  0.000  0.001  0.000  0.000  0.000  0.004  0.000  0.000  0.000  0.000  0.000  0.000  0.000  0.006
   43  0.000  0.000  0.000  0.000  0.000  0.000  0.000  0.000  0.001  0.000  0.000  0.000  0.000  0.000  0.000  0.000  0.003
   44  0.001  0.000  0.000  0.000  0.000  0.001  0.001  0.000  0.000  0.000  0.000  0.000  0.000  0.000  0.000  0.000  0.003
   45  0.001  0.000  0.000  0.000  0.000  0.001  0.001  0.001  0.004  0.000  0.000  0.000  0.000  0.000  0.000  0.000  0.009
   46  0.001  0.000  0.000  0.000  0.000  0.002  0.000  0.000  0.000  0.000  0.000  0.000  0.000  0.000  0.000  0.000  0.005
   47  0.000  0.000  0.000  0.000  0.000  0.003  0.004  0.002  0.000  0.000  0.000  0.000  0.000  0.000  0.000  0.000  0.010
   48  0.000  0.000  0.000  0.000  0.000  0.002  0.003  0.000  0.002  0.000  0.000  0.000  0.000  0.000  0.000  0.000  0.008
   49  0.000  0.000  0.000  0.000  0.002  0.006  0.000  0.000  0.001  0.000  0.000  0.000  0.000  0.000  0.000  0.000  0.011
   50  0.000  0.001  0.001  0.000  0.001  0.015  0.004  0.001  0.005  0.000  0.000  0.000  0.000  0.000  0.000  0.000  0.027
   51  0.003  0.000  0.000  0.000  0.000  0.027  0.001  0.001  0.004  0.000  0.000  0.000  0.000  0.000  0.000  0.000  0.036
   52  0.005  0.001  0.001  0.000  0.001  0.033  0.000  0.000  0.000  0.000  0.000  0.000  0.000  0.000  0.000  0.000  0.040
   53  0.005  0.000  0.000  0.000  0.005  0.018  0.000  0.001  0.000  0.000  0.000  0.000  0.000  0.000  0.000  0.000  0.030
   54  0.008  0.000  0.000  0.000  0.001  0.060  0.000  0.001  0.001  0.000  0.000  0.000  0.000  0.000  0.000  0.000  0.071
   55  0.010  0.000  0.000  0.000  0.000  0.040  0.000  0.000  0.001  0.000  0.000  0.000  0.000  0.000  0.000  0.000  0.052
   56  0.016  0.000  0.000  0.000  0.000  0.084  0.000  0.000  0.000  0.000  0.000  0.000  0.000  0.000  0.000  0.000  0.101
   57  0.008  0.000  0.000  0.000  0.000  0.064  0.002  0.001  0.001  0.000  0.000  0.000  0.000  0.000  0.000  0.000  0.078
   58  0.002  0.000  0.000  0.000  0.002  0.005  0.002  0.001  0.003  0.000  0.000  0.000  0.000  0.000  0.000  0.000  0.016
   59  0.015  0.001  0.001  0.000  0.002  0.064  0.000  0.002  0.002  0.000  0.000  0.000  0.000  0.000  0.000  0.000  0.087
   60  0.022  0.000  0.000  0.000  0.000  0.117  0.003  0.001  0.001  0.000  0.000  0.000  0.000  0.000  0.000  0.000  0.144
tot    0.109  0.047  0.049  0.027  0.017  0.552  0.021  0.015  0.034  0.000  0.001  0.001  0.001  0.001  0.001  0.001  0.878
```

In LAK, on a 4×4×2 mesh, the highest filled level is at 2.9035 eV. The settings and the last cycles are below, and then, as a sample of VASP's projections, those of the highest filled band at the first k-point. The atoms are 36 O, 1 K, 12 V, 2 Ag, 9 Au, in that order.

```
ENCUT = 500
ISMEAR = 0
SIGMA = 0.03
METAGGA = LAK
LORBIT = 1
RWIGS = 0.85 1.45 1.45 1.45 1.36

       N       E                     dE             d eps       ncg     rms          rms(c)
DAV:   4     0.244740142649E+03   -0.47276E-05   -0.34170E-05 10720   0.558E-02    0.169E-02
DAV:   5     0.244740139116E+03   -0.35331E-05   -0.24448E-05 10408   0.407E-02
   1 F= 0.24474014E+03 E0= 0.24474014E+03  d E =-.273601E-39

band   295 # energy    2.81522718 # occ.  2.00000000
ion      s     py     pz     px    dxy    dyz    dz2    dxz  x2-y2  fy3x2   fxyz   fyz2    fz3   fxz2   fzx2    fx3    tot
    1  0.001  0.004  0.003  0.000  0.000  0.000  0.000  0.000  0.000  0.000  0.000  0.000  0.000  0.000  0.000  0.000  0.008
    2  0.000  0.002  0.001  0.000  0.000  0.000  0.000  0.000  0.000  0.000  0.000  0.000  0.000  0.000  0.000  0.000  0.003
    3  0.000  0.000  0.000  0.004  0.000  0.000  0.000  0.000  0.000  0.000  0.000  0.000  0.000  0.000  0.000  0.000  0.004
    4  0.000  0.000  0.000  0.000  0.000  0.000  0.000  0.000  0.000  0.000  0.000  0.000  0.000  0.000  0.000  0.000  0.000
    5  0.000  0.001  0.002  0.000  0.000  0.000  0.000  0.000  0.000  0.000  0.000  0.000  0.000  0.000  0.000  0.000  0.004
    6  0.000  0.000  0.001  0.002  0.000  0.000  0.000  0.000  0.000  0.000  0.000  0.000  0.000  0.000  0.000  0.000  0.003
    7  0.000  0.001  0.000  0.001  0.000  0.000  0.000  0.000  0.000  0.000  0.000  0.000  0.000  0.000  0.000  0.000  0.001
    8  0.000  0.001  0.000  0.000  0.000  0.000  0.000  0.000  0.000  0.000  0.000  0.000  0.000  0.000  0.000  0.000  0.002
    9  0.000  0.000  0.001  0.003  0.000  0.000  0.000  0.000  0.000  0.000  0.000  0.000  0.000  0.000  0.000  0.000  0.005
   10  0.001  0.004  0.003  0.000  0.000  0.000  0.000  0.000  0.000  0.000  0.000  0.000  0.000  0.000  0.000  0.000  0.009
   11  0.000  0.001  0.001  0.000  0.000  0.000  0.000  0.000  0.000  0.000  0.000  0.000  0.000  0.000  0.000  0.000  0.002
   12  0.000  0.001  0.002  0.001  0.000  0.000  0.000  0.000  0.000  0.000  0.000  0.000  0.000  0.000  0.000  0.000  0.005
   13  0.001  0.001  0.001  0.000  0.000  0.000  0.000  0.000  0.000  0.000  0.000  0.000  0.000  0.000  0.000  0.000  0.003
   14  0.000  0.000  0.000  0.000  0.000  0.000  0.000  0.000  0.000  0.000  0.000  0.000  0.000  0.000  0.000  0.000  0.001
   15  0.000  0.001  0.001  0.002  0.000  0.000  0.000  0.000  0.000  0.000  0.000  0.000  0.000  0.000  0.000  0.000  0.004
   16  0.000  0.000  0.000  0.000  0.000  0.000  0.000  0.000  0.000  0.000  0.000  0.000  0.000  0.000  0.000  0.000  0.001
   17  0.000  0.001  0.002  0.000  0.000  0.000  0.000  0.000  0.000  0.000  0.000  0.000  0.000  0.000  0.000  0.000  0.003
   18  0.000  0.000  0.000  0.000  0.000  0.000  0.000  0.000  0.000  0.000  0.000  0.000  0.000  0.000  0.000  0.000  0.001
   19  0.000  0.000  0.000  0.001  0.000  0.000  0.000  0.000  0.000  0.000  0.000  0.000  0.000  0.000  0.000  0.000  0.001
   20  0.000  0.003  0.005  0.000  0.000  0.000  0.000  0.000  0.000  0.000  0.000  0.000  0.000  0.000  0.000  0.000  0.009
   21  0.000  0.000  0.000  0.000  0.000  0.000  0.000  0.000  0.000  0.000  0.000  0.000  0.000  0.000  0.000  0.000  0.000
   22  0.001  0.002  0.001  0.001  0.000  0.000  0.000  0.000  0.000  0.000  0.000  0.000  0.000  0.000  0.000  0.000  0.005
   23  0.000  0.002  0.002  0.000  0.000  0.000  0.000  0.000  0.000  0.000  0.000  0.000  0.000  0.000  0.000  0.000  0.005
   24  0.000  0.000  0.000  0.001  0.000  0.000  0.000  0.000  0.000  0.000  0.000  0.000  0.000  0.000  0.000  0.000  0.001
   25  0.000  0.001  0.002  0.000  0.000  0.000  0.000  0.000  0.000  0.000  0.000  0.000  0.000  0.000  0.000  0.000  0.004
   26  0.000  0.002  0.001  0.000  0.000  0.000  0.000  0.000  0.000  0.000  0.000  0.000  0.000  0.000  0.000  0.000  0.003
   27  0.000  0.001  0.001  0.000  0.000  0.000  0.000  0.000  0.000  0.000  0.000  0.000  0.000  0.000  0.000  0.000  0.003
   28  0.000  0.001  0.000  0.002  0.000  0.000  0.000  0.000  0.000  0.000  0.000  0.000  0.000  0.000  0.000  0.000  0.003
   29  0.000  0.000  0.000  0.000  0.000  0.000  0.000  0.000  0.000  0.000  0.000  0.000  0.000  0.000  0.000  0.000  0.001
   30  0.000  0.000  0.000  0.000  0.000  0.000  0.000  0.000  0.000  0.000  0.000  0.000  0.000  0.000  0.000  0.000  0.001
   31  0.000  0.000  0.000  0.000  0.000  0.000  0.000  0.000  0.000  0.000  0.000  0.000  0.000  0.000  0.000  0.000  0.001
   32  0.000  0.002  0.003  0.000  0.000  0.000  0.000  0.000  0.000  0.000  0.000  0.000  0.000  0.000  0.000  0.000  0.006
   33  0.000  0.000  0.000  0.000  0.000  0.000  0.000  0.000  0.000  0.000  0.000  0.000  0.000  0.000  0.000  0.000  0.000
   34  0.001  0.002  0.001  0.000  0.000  0.000  0.000  0.000  0.000  0.000  0.000  0.000  0.000  0.000  0.000  0.000  0.004
   35  0.000  0.004  0.003  0.000  0.000  0.000  0.000  0.000  0.000  0.000  0.000  0.000  0.000  0.000  0.000  0.000  0.007
   36  0.000  0.002  0.000  0.001  0.000  0.000  0.000  0.000  0.000  0.000  0.000  0.000  0.000  0.000  0.000  0.000  0.003
   37  0.000  0.000  0.000  0.000  0.000  0.000  0.000  0.000  0.000  0.000  0.000  0.000  0.000  0.000  0.000  0.000  0.000
   38  0.001  0.000  0.000  0.000  0.001  0.003  0.000  0.000  0.001  0.000  0.000  0.000  0.000  0.000  0.000  0.000  0.007
   39  0.000  0.000  0.000  0.000  0.001  0.003  0.000  0.000  0.000  0.000  0.000  0.000  0.000  0.000  0.000  0.000  0.005
   40  0.002  0.000  0.000  0.000  0.000  0.004  0.000  0.001  0.001  0.000  0.000  0.000  0.000  0.000  0.000  0.000  0.009
   41  0.000  0.000  0.000  0.000  0.000  0.000  0.000  0.000  0.000  0.000  0.000  0.000  0.000  0.000  0.000  0.000  0.001
   42  0.000  0.000  0.000  0.000  0.001  0.000  0.000  0.000  0.004  0.000  0.000  0.000  0.000  0.000  0.000  0.000  0.006
   43  0.000  0.000  0.000  0.000  0.001  0.000  0.000  0.000  0.001  0.000  0.000  0.000  0.000  0.000  0.000  0.000  0.004
   44  0.001  0.000  0.000  0.000  0.000  0.001  0.001  0.000  0.000  0.000  0.000  0.000  0.000  0.000  0.000  0.000  0.003
   45  0.001  0.000  0.000  0.000  0.000  0.001  0.001  0.001  0.004  0.000  0.000  0.000  0.000  0.000  0.000  0.000  0.009
   46  0.001  0.000  0.000  0.000  0.000  0.002  0.000  0.000  0.000  0.000  0.000  0.000  0.000  0.000  0.000  0.000  0.005
   47  0.000  0.000  0.000  0.000  0.000  0.003  0.004  0.002  0.000  0.000  0.000  0.000  0.000  0.000  0.000  0.000  0.010
   48  0.000  0.000  0.000  0.000  0.000  0.002  0.003  0.000  0.002  0.000  0.000  0.000  0.000  0.000  0.000  0.000  0.008
   49  0.000  0.000  0.000  0.000  0.002  0.005  0.000  0.000  0.001  0.000  0.000  0.000  0.000  0.000  0.000  0.000  0.010
   50  0.000  0.001  0.001  0.000  0.001  0.013  0.003  0.001  0.004  0.000  0.000  0.000  0.000  0.000  0.000  0.000  0.024
   51  0.003  0.000  0.000  0.000  0.000  0.024  0.001  0.001  0.004  0.000  0.000  0.000  0.000  0.000  0.000  0.000  0.032
   52  0.005  0.000  0.001  0.000  0.001  0.031  0.000  0.000  0.000  0.000  0.000  0.000  0.000  0.000  0.000  0.000  0.038
   53  0.005  0.000  0.000  0.000  0.004  0.018  0.000  0.001  0.000  0.000  0.000  0.000  0.000  0.000  0.000  0.000  0.029
   54  0.007  0.000  0.000  0.000  0.001  0.055  0.000  0.001  0.000  0.000  0.000  0.000  0.000  0.000  0.000  0.000  0.065
   55  0.009  0.000  0.000  0.000  0.000  0.036  0.000  0.000  0.001  0.000  0.000  0.000  0.000  0.000  0.000  0.000  0.048
   56  0.018  0.000  0.000  0.000  0.000  0.093  0.000  0.000  0.000  0.000  0.000  0.000  0.000  0.000  0.000  0.000  0.112
   57  0.009  0.000  0.000  0.000  0.000  0.067  0.001  0.002  0.002  0.000  0.000  0.000  0.000  0.000  0.000  0.000  0.081
   58  0.001  0.000  0.000  0.000  0.002  0.003  0.003  0.001  0.004  0.000  0.000  0.000  0.000  0.000  0.000  0.000  0.014
   59  0.016  0.001  0.001  0.000  0.001  0.064  0.000  0.002  0.002  0.000  0.000  0.000  0.000  0.000  0.000  0.000  0.088
   60  0.024  0.000  0.000  0.000  0.000  0.125  0.003  0.000  0.002  0.000  0.000  0.000  0.000  0.000  0.000  0.000  0.155
tot    0.111  0.045  0.047  0.025  0.016  0.553  0.021  0.015  0.035  0.000  0.001  0.001  0.001  0.001  0.001  0.001  0.876
```

The filled states of r²SCAN, per eV and atom, summed from VASP's projections with a Gaussian of standard deviation 0.15 eV, and the two spectra in barns per eV and atom, are below. Rows with next to no filled states are left out.

| Binding energy (eV) | O s | O p | K s | K p | V s | V p | V d | V f | Ag s | Ag d | Au s | Au p | Au d | At 1.5 keV | At 6 keV |
| --- | --- | --- | --- | --- | --- | --- | --- | --- | --- | --- | --- | --- | --- | --- | --- |
| -0.4 | 0.000 | 0.000 | 0.000 | 0.000 | 0.000 | 0.000 | 0.000 | 0.000 | 0.000 | 0.000 | 0.000 | 0.000 | 0.000 | 17.7 | 0.655 |
| -0.2 | 0.000 | 0.002 | 0.000 | 0.000 | 0.000 | 0.000 | 0.001 | 0.000 | 0.000 | 0.001 | 0.002 | 0.000 | 0.009 | 66 | 2.39 |
| 0.0 | 0.001 | 0.011 | 0.000 | 0.000 | 0.001 | 0.001 | 0.008 | 0.001 | 0.000 | 0.004 | 0.009 | 0.001 | 0.048 | 153 | 5.34 |
| 0.2 | 0.001 | 0.020 | 0.000 | 0.000 | 0.001 | 0.001 | 0.015 | 0.001 | 0.000 | 0.018 | 0.013 | 0.001 | 0.078 | 243 | 7.96 |
| 0.4 | 0.002 | 0.030 | 0.000 | 0.000 | 0.001 | 0.002 | 0.019 | 0.001 | 0.000 | 0.051 | 0.012 | 0.001 | 0.071 | 293 | 9.15 |
| 0.6 | 0.002 | 0.026 | 0.000 | 0.000 | 0.001 | 0.001 | 0.014 | 0.001 | 0.000 | 0.038 | 0.012 | 0.001 | 0.062 | 332 | 10.5 |
| 0.8 | 0.001 | 0.050 | 0.000 | 0.000 | 0.001 | 0.003 | 0.011 | 0.003 | 0.000 | 0.019 | 0.013 | 0.001 | 0.096 | 464 | 15.5 |
| 1.0 | 0.001 | 0.155 | 0.000 | 0.000 | 0.001 | 0.008 | 0.025 | 0.008 | 0.000 | 0.029 | 0.016 | 0.002 | 0.230 | 726 | 24.6 |
| 1.2 | 0.002 | 0.230 | 0.000 | 0.000 | 0.002 | 0.013 | 0.043 | 0.011 | 0.000 | 0.057 | 0.017 | 0.002 | 0.337 | 993 | 33 |
| 1.4 | 0.002 | 0.216 | 0.000 | 0.000 | 0.003 | 0.012 | 0.049 | 0.010 | 0.000 | 0.084 | 0.011 | 0.002 | 0.331 | 1180 | 38.1 |
| 1.6 | 0.002 | 0.209 | 0.000 | 0.000 | 0.004 | 0.011 | 0.055 | 0.011 | 0.001 | 0.113 | 0.006 | 0.001 | 0.380 | 1320 | 41.6 |
| 1.8 | 0.002 | 0.193 | 0.000 | 0.000 | 0.004 | 0.009 | 0.056 | 0.011 | 0.001 | 0.156 | 0.005 | 0.001 | 0.419 | 1410 | 43 |
| 2.0 | 0.001 | 0.178 | 0.000 | 0.000 | 0.003 | 0.007 | 0.046 | 0.010 | 0.001 | 0.171 | 0.005 | 0.001 | 0.354 | 1370 | 40.7 |
| 2.2 | 0.001 | 0.224 | 0.000 | 0.000 | 0.002 | 0.009 | 0.035 | 0.013 | 0.001 | 0.190 | 0.005 | 0.001 | 0.296 | 1260 | 36.8 |
| 2.4 | 0.001 | 0.298 | 0.000 | 0.000 | 0.003 | 0.013 | 0.038 | 0.017 | 0.001 | 0.125 | 0.007 | 0.002 | 0.302 | 1110 | 33 |
| 2.6 | 0.002 | 0.341 | 0.000 | 0.000 | 0.003 | 0.017 | 0.042 | 0.019 | 0.001 | 0.064 | 0.008 | 0.003 | 0.250 | 934 | 28.9 |
| 2.8 | 0.002 | 0.387 | 0.000 | 0.000 | 0.004 | 0.020 | 0.044 | 0.021 | 0.001 | 0.049 | 0.008 | 0.004 | 0.202 | 826 | 26.2 |
| 3.0 | 0.003 | 0.423 | 0.000 | 0.000 | 0.007 | 0.024 | 0.052 | 0.021 | 0.001 | 0.043 | 0.010 | 0.005 | 0.224 | 834 | 27 |
| 3.2 | 0.003 | 0.420 | 0.000 | 0.000 | 0.008 | 0.026 | 0.060 | 0.019 | 0.001 | 0.042 | 0.012 | 0.006 | 0.277 | 904 | 29.8 |
| 3.4 | 0.003 | 0.392 | 0.000 | 0.000 | 0.008 | 0.026 | 0.065 | 0.016 | 0.001 | 0.044 | 0.012 | 0.006 | 0.297 | 936 | 31.1 |
| 3.6 | 0.003 | 0.377 | 0.000 | 0.000 | 0.008 | 0.027 | 0.070 | 0.014 | 0.001 | 0.037 | 0.012 | 0.006 | 0.264 | 896 | 29.9 |
| 3.8 | 0.003 | 0.373 | 0.000 | 0.000 | 0.009 | 0.029 | 0.078 | 0.012 | 0.001 | 0.033 | 0.017 | 0.006 | 0.244 | 816 | 27.2 |
| 4.0 | 0.003 | 0.361 | 0.000 | 0.001 | 0.009 | 0.029 | 0.084 | 0.011 | 0.001 | 0.028 | 0.017 | 0.006 | 0.206 | 714 | 23.8 |
| 4.2 | 0.002 | 0.369 | 0.000 | 0.001 | 0.011 | 0.029 | 0.095 | 0.010 | 0.001 | 0.022 | 0.014 | 0.006 | 0.161 | 611 | 20.1 |
| 4.4 | 0.002 | 0.400 | 0.000 | 0.001 | 0.014 | 0.030 | 0.119 | 0.010 | 0.001 | 0.019 | 0.010 | 0.008 | 0.137 | 532 | 17.1 |
| 4.6 | 0.002 | 0.439 | 0.000 | 0.001 | 0.018 | 0.031 | 0.148 | 0.010 | 0.001 | 0.018 | 0.006 | 0.010 | 0.118 | 478 | 15 |
| 4.8 | 0.003 | 0.467 | 0.000 | 0.001 | 0.021 | 0.031 | 0.176 | 0.011 | 0.001 | 0.020 | 0.003 | 0.010 | 0.100 | 439 | 13.3 |
| 5.0 | 0.002 | 0.471 | 0.000 | 0.000 | 0.022 | 0.028 | 0.200 | 0.011 | 0.001 | 0.019 | 0.002 | 0.010 | 0.090 | 408 | 12.1 |
| 5.2 | 0.002 | 0.428 | 0.000 | 0.000 | 0.024 | 0.023 | 0.196 | 0.011 | 0.002 | 0.019 | 0.001 | 0.009 | 0.082 | 385 | 11.3 |
| 5.4 | 0.001 | 0.413 | 0.000 | 0.000 | 0.032 | 0.022 | 0.202 | 0.014 | 0.004 | 0.013 | 0.001 | 0.008 | 0.079 | 376 | 11.1 |
| 5.6 | 0.001 | 0.517 | 0.000 | 0.000 | 0.040 | 0.032 | 0.294 | 0.021 | 0.004 | 0.009 | 0.001 | 0.010 | 0.085 | 363 | 10.5 |
| 5.8 | 0.001 | 0.521 | 0.000 | 0.000 | 0.036 | 0.038 | 0.338 | 0.022 | 0.002 | 0.005 | 0.001 | 0.006 | 0.070 | 304 | 8.5 |
| 6.0 | 0.000 | 0.326 | 0.000 | 0.000 | 0.020 | 0.026 | 0.237 | 0.014 | 0.001 | 0.002 | 0.000 | 0.001 | 0.030 | 204 | 5.55 |
| 6.2 | 0.000 | 0.095 | 0.000 | 0.000 | 0.005 | 0.008 | 0.070 | 0.004 | 0.000 | 0.000 | 0.001 | 0.000 | 0.011 | 144 | 4.26 |
| 6.4 | 0.002 | 0.088 | 0.000 | 0.000 | 0.003 | 0.005 | 0.032 | 0.003 | 0.000 | 0.000 | 0.009 | 0.000 | 0.045 | 165 | 5.69 |
| 6.6 | 0.004 | 0.164 | 0.000 | 0.000 | 0.006 | 0.008 | 0.054 | 0.005 | 0.000 | 0.000 | 0.018 | 0.000 | 0.088 | 193 | 6.93 |
| 6.8 | 0.002 | 0.082 | 0.000 | 0.000 | 0.003 | 0.004 | 0.027 | 0.003 | 0.000 | 0.000 | 0.009 | 0.000 | 0.043 | 155 | 5.59 |
| 7.0 | 0.000 | 0.022 | 0.000 | 0.000 | 0.001 | 0.002 | 0.009 | 0.001 | 0.000 | 0.000 | 0.002 | 0.000 | 0.012 | 113 | 4.08 |
| 7.2 | 0.001 | 0.073 | 0.000 | 0.000 | 0.006 | 0.006 | 0.031 | 0.004 | 0.000 | 0.000 | 0.008 | 0.000 | 0.038 | 130 | 4.67 |
| 7.4 | 0.001 | 0.119 | 0.000 | 0.000 | 0.010 | 0.011 | 0.052 | 0.006 | 0.000 | 0.000 | 0.013 | 0.000 | 0.061 | 152 | 5.46 |
| 7.6 | 0.001 | 0.078 | 0.000 | 0.000 | 0.006 | 0.007 | 0.035 | 0.004 | 0.000 | 0.000 | 0.008 | 0.000 | 0.040 | 119 | 4.27 |
| 7.8 | 0.000 | 0.014 | 0.000 | 0.000 | 0.001 | 0.001 | 0.006 | 0.001 | 0.000 | 0.000 | 0.002 | 0.000 | 0.007 | 56.7 | 2.03 |
| 8.0 | 0.000 | 0.001 | 0.000 | 0.000 | 0.000 | 0.000 | 0.000 | 0.000 | 0.000 | 0.000 | 0.000 | 0.000 | 0.000 | 15.8 | 0.567 |
| 12.0 | 0.000 | 0.000 | 0.000 | 0.003 | 0.000 | 0.000 | 0.000 | 0.000 | 0.000 | 0.000 | 0.000 | 0.000 | 0.000 | 23.5 | 0.276 |
| 12.2 | 0.000 | 0.000 | 0.000 | 0.056 | 0.000 | 0.000 | 0.000 | 0.000 | 0.000 | 0.000 | 0.000 | 0.000 | 0.000 | 70 | 0.824 |
| 12.4 | 0.001 | 0.001 | 0.000 | 0.219 | 0.000 | 0.000 | 0.001 | 0.000 | 0.000 | 0.000 | 0.000 | 0.000 | 0.000 | 114 | 1.34 |
| 12.6 | 0.001 | 0.001 | 0.000 | 0.158 | 0.000 | 0.000 | 0.000 | 0.000 | 0.000 | 0.000 | 0.000 | 0.000 | 0.000 | 101 | 1.19 |
| 12.8 | 0.000 | 0.000 | 0.000 | 0.022 | 0.000 | 0.000 | 0.000 | 0.000 | 0.000 | 0.000 | 0.000 | 0.000 | 0.000 | 49.4 | 0.581 |
| 13.0 | 0.000 | 0.000 | 0.000 | 0.001 | 0.000 | 0.000 | 0.000 | 0.000 | 0.000 | 0.000 | 0.000 | 0.000 | 0.000 | 13.2 | 0.155 |
| 17.6 | 0.002 | 0.000 | 0.000 | 0.000 | 0.000 | 0.000 | 0.000 | 0.000 | 0.000 | 0.000 | 0.000 | 0.000 | 0.000 | 21.5 | 0.42 |
| 17.8 | 0.035 | 0.000 | 0.000 | 0.000 | 0.001 | 0.004 | 0.005 | 0.001 | 0.000 | 0.000 | 0.000 | 0.000 | 0.000 | 67.1 | 1.31 |
| 18.0 | 0.130 | 0.001 | 0.000 | 0.001 | 0.004 | 0.015 | 0.019 | 0.005 | 0.000 | 0.000 | 0.000 | 0.000 | 0.000 | 130 | 2.55 |
| 18.2 | 0.150 | 0.001 | 0.000 | 0.000 | 0.005 | 0.017 | 0.021 | 0.005 | 0.000 | 0.000 | 0.000 | 0.000 | 0.000 | 187 | 3.66 |
| 18.4 | 0.179 | 0.001 | 0.000 | 0.000 | 0.004 | 0.019 | 0.023 | 0.006 | 0.000 | 0.001 | 0.000 | 0.000 | 0.000 | 260 | 5.14 |
| 18.6 | 0.277 | 0.001 | 0.000 | 0.000 | 0.004 | 0.028 | 0.034 | 0.007 | 0.001 | 0.001 | 0.000 | 0.002 | 0.000 | 408 | 8.15 |
| 18.8 | 0.518 | 0.002 | 0.000 | 0.000 | 0.008 | 0.050 | 0.061 | 0.013 | 0.000 | 0.000 | 0.001 | 0.006 | 0.002 | 639 | 12.9 |
| 19.0 | 0.796 | 0.003 | 0.000 | 0.000 | 0.015 | 0.077 | 0.092 | 0.022 | 0.000 | 0.000 | 0.003 | 0.008 | 0.006 | 859 | 17.6 |
| 19.2 | 0.863 | 0.003 | 0.000 | 0.000 | 0.028 | 0.077 | 0.091 | 0.027 | 0.000 | 0.000 | 0.006 | 0.005 | 0.011 | 923 | 19.2 |
| 19.4 | 0.668 | 0.002 | 0.000 | 0.000 | 0.042 | 0.047 | 0.055 | 0.028 | 0.000 | 0.000 | 0.006 | 0.002 | 0.012 | 793 | 16.8 |
| 19.6 | 0.425 | 0.001 | 0.000 | 0.000 | 0.043 | 0.020 | 0.023 | 0.023 | 0.000 | 0.000 | 0.004 | 0.001 | 0.008 | 560 | 12.2 |
| 19.8 | 0.238 | 0.001 | 0.000 | 0.000 | 0.032 | 0.006 | 0.007 | 0.015 | 0.000 | 0.000 | 0.002 | 0.001 | 0.005 | 330 | 7.32 |
| 20.0 | 0.080 | 0.000 | 0.000 | 0.000 | 0.012 | 0.001 | 0.002 | 0.005 | 0.000 | 0.000 | 0.001 | 0.000 | 0.002 | 153 | 3.44 |
| 20.2 | 0.008 | 0.000 | 0.000 | 0.000 | 0.001 | 0.000 | 0.000 | 0.001 | 0.000 | 0.000 | 0.000 | 0.000 | 0.000 | 49.8 | 1.13 |
| 29.4 | 0.000 | 0.000 | 0.010 | 0.000 | 0.000 | 0.000 | 0.000 | 0.000 | 0.000 | 0.000 | 0.000 | 0.000 | 0.000 | 44.9 | 1.78 |
| 29.6 | 0.000 | 0.000 | 0.064 | 0.000 | 0.000 | 0.000 | 0.000 | 0.000 | 0.000 | 0.000 | 0.000 | 0.000 | 0.000 | 85.6 | 3.4 |
| 29.8 | 0.000 | 0.000 | 0.070 | 0.000 | 0.000 | 0.000 | 0.000 | 0.000 | 0.000 | 0.000 | 0.000 | 0.000 | 0.000 | 88.2 | 3.51 |
| 30.0 | 0.000 | 0.000 | 0.013 | 0.000 | 0.000 | 0.000 | 0.000 | 0.000 | 0.000 | 0.000 | 0.000 | 0.000 | 0.000 | 49.1 | 1.95 |

The peaks at 1.5 keV are below. A peak's place in LAK is the energy that has the same share of the electrons above it.

| Phase | Binding energy (eV) | In LAK (eV) | Height (b/eV per atom) | Made of |
| --- | --- | --- | --- | --- |
| S420 | 1.8 ± <0.1 | 1.8 | 1410 | Au d 75%, Ag d 23% |
| S420 | 3.4 ± <0.1 | 3.4 | 936 | Au d 81% |
| S420 | 12.5 ± 0.3 | 12.8 | 116 | K p 99% |
| S420 | 19.2 ± 0.6 | 19.8 | 923 | O s 89% |
| S420 | 29.7 ± 0.5 | 30.2 | 93.9 | K s 100% |

### V3AgO8, a competing phase

In r²SCAN, on a 8×4×3 mesh, the highest filled level is at 3.5107 eV. The settings and the last cycles are below, and then, as a sample of VASP's projections, those of the highest filled band at the first k-point. The atoms are 16 O, 6 V, 2 Ag, in that order.

```
ENCUT = 500
ISMEAR = 0
SIGMA = 0.03
METAGGA = R2SCAN
LORBIT = 1
RWIGS = 0.85 1.45 1.45

       N       E                     dE             d eps       ncg     rms          rms(c)
DAV:  12    -0.285030286510E+03   -0.27200E-04   -0.32024E-04 18944   0.148E-01    0.194E-02
DAV:  13    -0.285030286206E+03    0.30396E-06   -0.73091E-05 11184   0.925E-02
   1 F= -.28503029E+03 E0= -.28503029E+03  d E =-.370620E-41

band   106 # energy    3.26393238 # occ.  2.00000000
ion      s     py     pz     px    dxy    dyz    dz2    dxz  x2-y2  fy3x2   fxyz   fyz2    fz3   fxz2   fzx2    fx3    tot
    1  0.003  0.011  0.002  0.000  0.000  0.000  0.000  0.000  0.000  0.000  0.000  0.000  0.000  0.000  0.000  0.000  0.016
    2  0.002  0.000  0.021  0.000  0.000  0.000  0.000  0.000  0.000  0.000  0.000  0.000  0.000  0.000  0.000  0.000  0.024
    3  0.000  0.000  0.004  0.000  0.000  0.000  0.000  0.000  0.000  0.000  0.000  0.000  0.000  0.000  0.000  0.000  0.004
    4  0.002  0.012  0.002  0.000  0.000  0.000  0.000  0.000  0.000  0.000  0.000  0.000  0.000  0.000  0.000  0.000  0.017
    5  0.000  0.001  0.000  0.000  0.000  0.000  0.000  0.000  0.000  0.000  0.000  0.000  0.000  0.000  0.000  0.000  0.001
    6  0.000  0.000  0.002  0.000  0.000  0.000  0.000  0.000  0.000  0.000  0.000  0.000  0.000  0.000  0.000  0.000  0.002
    7  0.002  0.026  0.002  0.000  0.000  0.000  0.000  0.000  0.000  0.000  0.000  0.000  0.000  0.000  0.000  0.000  0.030
    8  0.000  0.012  0.000  0.000  0.000  0.000  0.000  0.000  0.000  0.000  0.000  0.000  0.000  0.000  0.000  0.000  0.012
    9  0.000  0.012  0.000  0.000  0.000  0.000  0.000  0.000  0.000  0.000  0.000  0.000  0.000  0.000  0.000  0.000  0.012
   10  0.000  0.001  0.000  0.000  0.000  0.000  0.000  0.000  0.000  0.000  0.000  0.000  0.000  0.000  0.000  0.000  0.001
   11  0.002  0.026  0.002  0.000  0.000  0.000  0.000  0.000  0.000  0.000  0.000  0.000  0.000  0.000  0.000  0.000  0.030
   12  0.000  0.000  0.002  0.000  0.000  0.000  0.000  0.000  0.000  0.000  0.000  0.000  0.000  0.000  0.000  0.000  0.002
   13  0.002  0.012  0.002  0.000  0.000  0.000  0.000  0.000  0.000  0.000  0.000  0.000  0.000  0.000  0.000  0.000  0.017
   14  0.000  0.000  0.004  0.000  0.000  0.000  0.000  0.000  0.000  0.000  0.000  0.000  0.000  0.000  0.000  0.000  0.004
   15  0.002  0.000  0.021  0.000  0.000  0.000  0.000  0.000  0.000  0.000  0.000  0.000  0.000  0.000  0.000  0.000  0.024
   16  0.003  0.011  0.002  0.000  0.000  0.000  0.000  0.000  0.000  0.000  0.000  0.000  0.000  0.000  0.000  0.000  0.016
   17  0.001  0.001  0.000  0.000  0.000  0.002  0.000  0.000  0.004  0.000  0.000  0.000  0.002  0.000  0.000  0.000  0.010
   18  0.001  0.000  0.004  0.000  0.000  0.005  0.011  0.001  0.000  0.000  0.000  0.000  0.001  0.000  0.000  0.000  0.024
   19  0.000  0.002  0.000  0.000  0.000  0.004  0.006  0.000  0.007  0.000  0.000  0.000  0.001  0.000  0.000  0.000  0.022
   20  0.000  0.002  0.000  0.000  0.000  0.004  0.006  0.000  0.007  0.000  0.000  0.000  0.001  0.000  0.000  0.000  0.022
   21  0.001  0.001  0.000  0.000  0.000  0.002  0.000  0.000  0.004  0.000  0.000  0.000  0.002  0.000  0.000  0.000  0.010
   22  0.001  0.000  0.004  0.000  0.000  0.005  0.011  0.001  0.000  0.000  0.000  0.000  0.001  0.000  0.000  0.000  0.024
   23  0.001  0.000  0.000  0.000  0.000  0.010  0.044  0.000  0.257  0.000  0.000  0.000  0.000  0.000  0.000  0.000  0.313
   24  0.001  0.000  0.000  0.000  0.000  0.010  0.044  0.000  0.257  0.000  0.000  0.000  0.000  0.000  0.000  0.000  0.313
tot    0.025  0.131  0.078  0.001  0.001  0.043  0.124  0.002  0.538  0.000  0.000  0.001  0.007  0.000  0.001  0.000  0.953
```

In LAK, on a 8×4×3 mesh, the highest filled level is at 3.6671 eV. The settings and the last cycles are below, and then, as a sample of VASP's projections, those of the highest filled band at the first k-point. The atoms are 16 O, 6 V, 2 Ag, in that order.

```
ENCUT = 500
ISMEAR = 0
SIGMA = 0.03
METAGGA = LAK
LORBIT = 1
RWIGS = 0.85 1.45 1.45

       N       E                     dE             d eps       ncg     rms          rms(c)
DAV:  13    -0.908410231259E+02    0.40583E-04   -0.89682E-05 11240   0.123E-01    0.146E-02
DAV:  14    -0.908410194016E+02    0.37244E-05   -0.51827E-05 10616   0.776E-02
   1 F= -.90841019E+02 E0= -.90841019E+02  d E =-.234582E-60

band   106 # energy    3.42385418 # occ.  2.00000000
ion      s     py     pz     px    dxy    dyz    dz2    dxz  x2-y2  fy3x2   fxyz   fyz2    fz3   fxz2   fzx2    fx3    tot
    1  0.002  0.010  0.002  0.000  0.000  0.000  0.000  0.000  0.000  0.000  0.000  0.000  0.000  0.000  0.000  0.000  0.016
    2  0.002  0.000  0.020  0.000  0.000  0.000  0.000  0.000  0.000  0.000  0.000  0.000  0.000  0.000  0.000  0.000  0.023
    3  0.000  0.000  0.004  0.000  0.000  0.000  0.000  0.000  0.000  0.000  0.000  0.000  0.000  0.000  0.000  0.000  0.004
    4  0.002  0.011  0.002  0.000  0.000  0.000  0.000  0.000  0.000  0.000  0.000  0.000  0.000  0.000  0.000  0.000  0.016
    5  0.000  0.001  0.000  0.000  0.000  0.000  0.000  0.000  0.000  0.000  0.000  0.000  0.000  0.000  0.000  0.000  0.001
    6  0.000  0.000  0.002  0.000  0.000  0.000  0.000  0.000  0.000  0.000  0.000  0.000  0.000  0.000  0.000  0.000  0.002
    7  0.002  0.025  0.002  0.000  0.000  0.000  0.000  0.000  0.000  0.000  0.000  0.000  0.000  0.000  0.000  0.000  0.030
    8  0.000  0.011  0.000  0.000  0.000  0.000  0.000  0.000  0.000  0.000  0.000  0.000  0.000  0.000  0.000  0.000  0.012
    9  0.000  0.011  0.000  0.000  0.000  0.000  0.000  0.000  0.000  0.000  0.000  0.000  0.000  0.000  0.000  0.000  0.012
   10  0.000  0.001  0.000  0.000  0.000  0.000  0.000  0.000  0.000  0.000  0.000  0.000  0.000  0.000  0.000  0.000  0.001
   11  0.002  0.025  0.002  0.000  0.000  0.000  0.000  0.000  0.000  0.000  0.000  0.000  0.000  0.000  0.000  0.000  0.030
   12  0.000  0.000  0.002  0.000  0.000  0.000  0.000  0.000  0.000  0.000  0.000  0.000  0.000  0.000  0.000  0.000  0.002
   13  0.002  0.011  0.002  0.000  0.000  0.000  0.000  0.000  0.000  0.000  0.000  0.000  0.000  0.000  0.000  0.000  0.016
   14  0.000  0.000  0.004  0.000  0.000  0.000  0.000  0.000  0.000  0.000  0.000  0.000  0.000  0.000  0.000  0.000  0.004
   15  0.002  0.000  0.020  0.000  0.000  0.000  0.000  0.000  0.000  0.000  0.000  0.000  0.000  0.000  0.000  0.000  0.023
   16  0.002  0.010  0.002  0.000  0.000  0.000  0.000  0.000  0.000  0.000  0.000  0.000  0.000  0.000  0.000  0.000  0.016
   17  0.001  0.001  0.000  0.000  0.000  0.002  0.000  0.000  0.004  0.000  0.000  0.000  0.002  0.000  0.000  0.000  0.010
   18  0.001  0.000  0.004  0.000  0.000  0.005  0.010  0.001  0.000  0.000  0.000  0.000  0.001  0.000  0.000  0.000  0.023
   19  0.000  0.002  0.000  0.000  0.000  0.004  0.006  0.000  0.007  0.000  0.000  0.000  0.001  0.000  0.000  0.000  0.021
   20  0.000  0.002  0.000  0.000  0.000  0.004  0.006  0.000  0.007  0.000  0.000  0.000  0.001  0.000  0.000  0.000  0.021
   21  0.001  0.001  0.000  0.000  0.000  0.002  0.000  0.000  0.004  0.000  0.000  0.000  0.002  0.000  0.000  0.000  0.010
   22  0.001  0.000  0.004  0.000  0.000  0.005  0.010  0.001  0.000  0.000  0.000  0.000  0.001  0.000  0.000  0.000  0.023
   23  0.001  0.000  0.000  0.000  0.000  0.012  0.046  0.000  0.261  0.000  0.000  0.000  0.000  0.000  0.000  0.000  0.320
   24  0.001  0.000  0.000  0.000  0.000  0.012  0.046  0.000  0.261  0.000  0.000  0.000  0.000  0.000  0.000  0.000  0.320
tot    0.024  0.126  0.074  0.001  0.001  0.045  0.125  0.002  0.546  0.000  0.000  0.001  0.007  0.000  0.001  0.000  0.953
```

The filled states of r²SCAN, per eV and atom, summed from VASP's projections with a Gaussian of standard deviation 0.15 eV, and the two spectra in barns per eV and atom, are below. Rows with next to no filled states are left out.

| Binding energy (eV) | O s | O p | V s | V p | V d | V f | Ag s | Ag p | Ag d | At 1.5 keV | At 6 keV |
| --- | --- | --- | --- | --- | --- | --- | --- | --- | --- | --- | --- |
| -0.4 | 0.000 | 0.000 | 0.000 | 0.000 | 0.000 | 0.000 | 0.000 | 0.000 | 0.001 | 37.1 | 0.433 |
| -0.2 | 0.001 | 0.009 | 0.000 | 0.000 | 0.005 | 0.001 | 0.000 | 0.000 | 0.024 | 140 | 1.63 |
| 0.0 | 0.003 | 0.052 | 0.001 | 0.002 | 0.028 | 0.003 | 0.000 | 0.000 | 0.148 | 319 | 3.72 |
| 0.2 | 0.006 | 0.082 | 0.002 | 0.004 | 0.045 | 0.005 | 0.001 | 0.000 | 0.252 | 484 | 5.63 |
| 0.4 | 0.005 | 0.073 | 0.002 | 0.005 | 0.048 | 0.003 | 0.000 | 0.000 | 0.264 | 544 | 6.31 |
| 0.6 | 0.004 | 0.064 | 0.001 | 0.005 | 0.051 | 0.002 | 0.000 | 0.000 | 0.259 | 482 | 5.57 |
| 0.8 | 0.001 | 0.028 | 0.000 | 0.002 | 0.017 | 0.001 | 0.000 | 0.000 | 0.093 | 413 | 4.76 |
| 1.0 | 0.001 | 0.080 | 0.001 | 0.003 | 0.015 | 0.004 | 0.000 | 0.000 | 0.159 | 555 | 6.4 |
| 1.2 | 0.001 | 0.176 | 0.002 | 0.006 | 0.033 | 0.010 | 0.001 | 0.000 | 0.448 | 887 | 10.2 |
| 1.4 | 0.001 | 0.229 | 0.002 | 0.008 | 0.038 | 0.014 | 0.001 | 0.000 | 0.629 | 1070 | 12.4 |
| 1.6 | 0.001 | 0.266 | 0.002 | 0.008 | 0.032 | 0.017 | 0.001 | 0.001 | 0.443 | 915 | 10.5 |
| 1.8 | 0.002 | 0.397 | 0.003 | 0.013 | 0.035 | 0.027 | 0.001 | 0.001 | 0.191 | 600 | 6.86 |
| 2.0 | 0.003 | 0.531 | 0.004 | 0.020 | 0.046 | 0.036 | 0.001 | 0.002 | 0.114 | 373 | 4.25 |
| 2.2 | 0.004 | 0.513 | 0.006 | 0.024 | 0.051 | 0.034 | 0.002 | 0.002 | 0.077 | 266 | 3.05 |
| 2.4 | 0.003 | 0.489 | 0.006 | 0.028 | 0.060 | 0.032 | 0.002 | 0.002 | 0.061 | 221 | 2.58 |
| 2.6 | 0.003 | 0.485 | 0.007 | 0.033 | 0.074 | 0.029 | 0.002 | 0.002 | 0.057 | 201 | 2.39 |
| 2.8 | 0.003 | 0.441 | 0.009 | 0.034 | 0.078 | 0.025 | 0.002 | 0.003 | 0.049 | 186 | 2.26 |
| 3.0 | 0.003 | 0.420 | 0.011 | 0.036 | 0.085 | 0.023 | 0.001 | 0.003 | 0.041 | 171 | 2.14 |
| 3.2 | 0.003 | 0.411 | 0.015 | 0.034 | 0.102 | 0.021 | 0.001 | 0.003 | 0.031 | 164 | 2.13 |
| 3.4 | 0.003 | 0.455 | 0.022 | 0.036 | 0.131 | 0.023 | 0.001 | 0.003 | 0.033 | 167 | 2.25 |
| 3.6 | 0.003 | 0.442 | 0.022 | 0.038 | 0.135 | 0.021 | 0.001 | 0.003 | 0.033 | 177 | 2.43 |
| 3.8 | 0.004 | 0.464 | 0.024 | 0.044 | 0.149 | 0.021 | 0.002 | 0.004 | 0.036 | 192 | 2.66 |
| 4.0 | 0.004 | 0.495 | 0.026 | 0.045 | 0.180 | 0.021 | 0.002 | 0.005 | 0.043 | 216 | 2.97 |
| 4.2 | 0.004 | 0.485 | 0.026 | 0.039 | 0.194 | 0.019 | 0.003 | 0.005 | 0.058 | 242 | 3.29 |
| 4.4 | 0.004 | 0.479 | 0.024 | 0.039 | 0.205 | 0.018 | 0.004 | 0.005 | 0.075 | 257 | 3.46 |
| 4.6 | 0.004 | 0.452 | 0.020 | 0.040 | 0.211 | 0.015 | 0.006 | 0.005 | 0.065 | 246 | 3.3 |
| 4.8 | 0.004 | 0.416 | 0.018 | 0.037 | 0.209 | 0.013 | 0.006 | 0.004 | 0.047 | 214 | 2.89 |
| 5.0 | 0.003 | 0.376 | 0.018 | 0.033 | 0.197 | 0.010 | 0.005 | 0.004 | 0.033 | 181 | 2.46 |
| 5.2 | 0.003 | 0.378 | 0.019 | 0.028 | 0.217 | 0.010 | 0.004 | 0.003 | 0.026 | 158 | 2.11 |
| 5.4 | 0.003 | 0.367 | 0.014 | 0.024 | 0.235 | 0.008 | 0.004 | 0.003 | 0.021 | 142 | 1.86 |
| 5.6 | 0.002 | 0.365 | 0.013 | 0.022 | 0.246 | 0.008 | 0.005 | 0.002 | 0.015 | 128 | 1.7 |
| 5.8 | 0.003 | 0.360 | 0.017 | 0.023 | 0.239 | 0.008 | 0.005 | 0.001 | 0.009 | 115 | 1.61 |
| 6.0 | 0.003 | 0.339 | 0.023 | 0.025 | 0.213 | 0.008 | 0.004 | 0.001 | 0.005 | 99.4 | 1.52 |
| 6.2 | 0.001 | 0.239 | 0.025 | 0.020 | 0.141 | 0.006 | 0.002 | 0.000 | 0.002 | 79.3 | 1.36 |
| 6.4 | 0.001 | 0.190 | 0.031 | 0.015 | 0.103 | 0.005 | 0.000 | 0.000 | 0.001 | 56.3 | 1.08 |
| 6.6 | 0.000 | 0.080 | 0.014 | 0.006 | 0.043 | 0.002 | 0.000 | 0.000 | 0.000 | 31.5 | 0.65 |
| 6.8 | 0.000 | 0.008 | 0.001 | 0.001 | 0.004 | 0.000 | 0.000 | 0.000 | 0.000 | 11.7 | 0.251 |
| 17.8 | 0.003 | 0.000 | 0.000 | 0.000 | 0.000 | 0.000 | 0.000 | 0.000 | 0.000 | 72.3 | 1.4 |
| 18.0 | 0.087 | 0.000 | 0.002 | 0.010 | 0.012 | 0.003 | 0.000 | 0.000 | 0.000 | 282 | 5.47 |
| 18.2 | 0.533 | 0.002 | 0.011 | 0.060 | 0.069 | 0.019 | 0.001 | 0.002 | 0.002 | 680 | 13.2 |
| 18.4 | 1.088 | 0.004 | 0.025 | 0.115 | 0.129 | 0.042 | 0.001 | 0.003 | 0.003 | 1070 | 20.9 |
| 18.6 | 1.194 | 0.004 | 0.033 | 0.108 | 0.138 | 0.046 | 0.002 | 0.002 | 0.002 | 1160 | 22.8 |
| 18.8 | 0.796 | 0.003 | 0.031 | 0.060 | 0.087 | 0.028 | 0.001 | 0.001 | 0.001 | 912 | 18 |
| 19.0 | 0.366 | 0.001 | 0.024 | 0.023 | 0.031 | 0.013 | 0.000 | 0.000 | 0.000 | 556 | 11.1 |
| 19.2 | 0.182 | 0.001 | 0.016 | 0.012 | 0.011 | 0.006 | 0.000 | 0.000 | 0.000 | 312 | 6.39 |
| 19.4 | 0.152 | 0.001 | 0.017 | 0.009 | 0.007 | 0.005 | 0.000 | 0.000 | 0.000 | 213 | 4.45 |
| 19.6 | 0.154 | 0.001 | 0.020 | 0.008 | 0.006 | 0.004 | 0.000 | 0.000 | 0.000 | 181 | 3.85 |
| 19.8 | 0.132 | 0.001 | 0.020 | 0.005 | 0.004 | 0.004 | 0.000 | 0.000 | 0.000 | 155 | 3.35 |
| 20.0 | 0.098 | 0.000 | 0.017 | 0.003 | 0.002 | 0.003 | 0.000 | 0.000 | 0.000 | 117 | 2.56 |
| 20.2 | 0.057 | 0.000 | 0.011 | 0.001 | 0.001 | 0.001 | 0.000 | 0.000 | 0.000 | 72 | 1.59 |
| 20.4 | 0.014 | 0.000 | 0.003 | 0.000 | 0.000 | 0.000 | 0.000 | 0.000 | 0.000 | 32.2 | 0.716 |
| 20.6 | 0.001 | 0.000 | 0.000 | 0.000 | 0.000 | 0.000 | 0.000 | 0.000 | 0.000 | 9.43 | 0.21 |

The peaks at 1.5 keV are below. A peak's place in LAK is the energy that has the same share of the electrons above it.

| Phase | Binding energy (eV) | In LAK (eV) | Height (b/eV per atom) | Made of |
| --- | --- | --- | --- | --- |
| V3AgO8 | 0.4 ± <0.1 | 0.4 | 544 | Ag d 96% |
| V3AgO8 | 1.4 ± <0.1 | 1.4 | 1070 | Ag d 97% |
| V3AgO8 | 4.4 ± <0.1 | 4.4 | 257 | Ag d 54%, O p 15%, V d 11% |
| V3AgO8 | 18.5 ± 0.6 | 19.1 | 1160 | O s 92% |

### K2V8O21, a competing phase

In r²SCAN, on a 8×4×2 mesh, the highest filled level is at 2.2442 eV. The settings and the last cycles are below, and then, as a sample of VASP's projections, those of the highest filled band at the first k-point. The atoms are 21 O, 2 K, 8 V, in that order.

```
ENCUT = 500
ISMEAR = 0
SIGMA = 0.03
METAGGA = R2SCAN
LORBIT = 1
RWIGS = 0.85 1.45 1.45

       N       E                     dE             d eps       ncg     rms          rms(c)
DAV:  10    -0.350075169303E+03    0.29176E-04   -0.37886E-04 12528   0.225E-01    0.397E-02
DAV:  11    -0.350075155451E+03    0.13852E-04   -0.91737E-05  8672   0.133E-01
   1 F= -.35007516E+03 E0= -.35007516E+03  d E =-.320311E-21

band   124 # energy    1.71535527 # occ.  2.00000000
ion      s     py     pz     px    dxy    dyz    dz2    dxz  x2-y2  fy3x2   fxyz   fyz2    fz3   fxz2   fzx2    fx3    tot
    1  0.000  0.000  0.005  0.001  0.000  0.000  0.000  0.000  0.000  0.000  0.000  0.000  0.000  0.000  0.000  0.000  0.006
    2  0.000  0.000  0.000  0.000  0.000  0.000  0.000  0.000  0.000  0.000  0.000  0.000  0.000  0.000  0.000  0.000  0.000
    3  0.001  0.000  0.013  0.060  0.000  0.000  0.000  0.000  0.000  0.000  0.000  0.000  0.000  0.000  0.000  0.000  0.074
    4  0.000  0.000  0.015  0.049  0.000  0.000  0.000  0.000  0.000  0.000  0.000  0.000  0.000  0.000  0.000  0.000  0.065
    5  0.000  0.000  0.015  0.049  0.000  0.000  0.000  0.000  0.000  0.000  0.000  0.000  0.000  0.000  0.000  0.000  0.065
    6  0.000  0.001  0.000  0.002  0.000  0.000  0.000  0.000  0.000  0.000  0.000  0.000  0.000  0.000  0.000  0.000  0.004
    7  0.000  0.002  0.000  0.001  0.000  0.000  0.000  0.000  0.000  0.000  0.000  0.000  0.000  0.000  0.000  0.000  0.003
    8  0.001  0.000  0.000  0.017  0.000  0.000  0.000  0.000  0.000  0.000  0.000  0.000  0.000  0.000  0.000  0.000  0.017
    9  0.000  0.000  0.001  0.001  0.000  0.000  0.000  0.000  0.000  0.000  0.000  0.000  0.000  0.000  0.000  0.000  0.002
   10  0.000  0.000  0.000  0.087  0.000  0.000  0.000  0.000  0.000  0.000  0.000  0.000  0.000  0.000  0.000  0.000  0.087
   11  0.000  0.000  0.000  0.000  0.000  0.000  0.000  0.000  0.000  0.000  0.000  0.000  0.000  0.000  0.000  0.000  0.001
   12  0.000  0.001  0.000  0.002  0.000  0.000  0.000  0.000  0.000  0.000  0.000  0.000  0.000  0.000  0.000  0.000  0.004
   13  0.000  0.000  0.000  0.000  0.000  0.000  0.000  0.000  0.000  0.000  0.000  0.000  0.000  0.000  0.000  0.000  0.000
   14  0.000  0.002  0.000  0.001  0.000  0.000  0.000  0.000  0.000  0.000  0.000  0.000  0.000  0.000  0.000  0.000  0.003
   15  0.000  0.000  0.079  0.131  0.000  0.000  0.000  0.000  0.000  0.000  0.000  0.000  0.000  0.000  0.000  0.000  0.210
   16  0.001  0.000  0.013  0.060  0.000  0.000  0.000  0.000  0.000  0.000  0.000  0.000  0.000  0.000  0.000  0.000  0.074
   17  0.000  0.000  0.005  0.001  0.000  0.000  0.000  0.000  0.000  0.000  0.000  0.000  0.000  0.000  0.000  0.000  0.006
   18  0.001  0.000  0.000  0.017  0.000  0.000  0.000  0.000  0.000  0.000  0.000  0.000  0.000  0.000  0.000  0.000  0.017
   19  0.000  0.000  0.001  0.001  0.000  0.000  0.000  0.000  0.000  0.000  0.000  0.000  0.000  0.000  0.000  0.000  0.002
   20  0.000  0.000  0.000  0.000  0.000  0.000  0.000  0.000  0.000  0.000  0.000  0.000  0.000  0.000  0.000  0.000  0.001
   21  0.000  0.000  0.000  0.087  0.000  0.000  0.000  0.000  0.000  0.000  0.000  0.000  0.000  0.000  0.000  0.000  0.087
   22  0.000  0.000  0.000  0.000  0.000  0.000  0.000  0.000  0.000  0.000  0.000  0.000  0.000  0.000  0.000  0.000  0.000
   23  0.000  0.000  0.000  0.000  0.000  0.000  0.000  0.000  0.000  0.000  0.000  0.000  0.000  0.000  0.000  0.000  0.000
   24  0.001  0.000  0.000  0.002  0.000  0.000  0.000  0.000  0.000  0.000  0.000  0.000  0.001  0.001  0.000  0.003  0.007
   25  0.000  0.000  0.000  0.000  0.000  0.000  0.002  0.000  0.002  0.000  0.000  0.000  0.005  0.012  0.000  0.002  0.024
   26  0.000  0.000  0.000  0.000  0.000  0.000  0.000  0.000  0.000  0.000  0.000  0.000  0.000  0.000  0.000  0.000  0.001
   27  0.000  0.000  0.000  0.000  0.000  0.001  0.002  0.000  0.002  0.000  0.000  0.000  0.000  0.001  0.000  0.001  0.008
   28  0.000  0.000  0.000  0.000  0.000  0.000  0.002  0.000  0.002  0.000  0.000  0.000  0.005  0.012  0.000  0.002  0.024
   29  0.000  0.000  0.000  0.000  0.000  0.000  0.000  0.000  0.000  0.000  0.000  0.000  0.000  0.000  0.000  0.000  0.001
   30  0.001  0.000  0.000  0.002  0.000  0.000  0.000  0.000  0.000  0.000  0.000  0.000  0.001  0.001  0.000  0.003  0.007
   31  0.000  0.000  0.000  0.000  0.000  0.001  0.002  0.000  0.002  0.000  0.000  0.000  0.000  0.001  0.000  0.001  0.008
tot    0.006  0.007  0.150  0.571  0.001  0.002  0.007  0.001  0.008  0.000  0.000  0.000  0.012  0.028  0.001  0.011  0.805
```

In LAK, on a 8×4×2 mesh, the highest filled level is at 2.3635 eV. The settings and the last cycles are below, and then, as a sample of VASP's projections, those of the highest filled band at the first k-point. The atoms are 21 O, 2 K, 8 V, in that order.

```
ENCUT = 500
ISMEAR = 0
SIGMA = 0.03
METAGGA = LAK
LORBIT = 1
RWIGS = 0.85 1.45 1.45

       N       E                     dE             d eps       ncg     rms          rms(c)
DAV:  11    -0.203544804063E+03   -0.64838E-04   -0.13405E-04 10200   0.158E-01    0.141E-02
DAV:  12    -0.203544830510E+03   -0.26447E-04   -0.37724E-05  7456   0.845E-02
   1 F= -.20354483E+03 E0= -.20354483E+03  d E =-.178808E-18

band   124 # energy    1.81085289 # occ.  2.00000000
ion      s     py     pz     px    dxy    dyz    dz2    dxz  x2-y2  fy3x2   fxyz   fyz2    fz3   fxz2   fzx2    fx3    tot
    1  0.000  0.000  0.006  0.001  0.000  0.000  0.000  0.000  0.000  0.000  0.000  0.000  0.000  0.000  0.000  0.000  0.007
    2  0.000  0.000  0.000  0.000  0.000  0.000  0.000  0.000  0.000  0.000  0.000  0.000  0.000  0.000  0.000  0.000  0.000
    3  0.001  0.000  0.015  0.062  0.000  0.000  0.000  0.000  0.000  0.000  0.000  0.000  0.000  0.000  0.000  0.000  0.079
    4  0.000  0.000  0.014  0.048  0.000  0.000  0.000  0.000  0.000  0.000  0.000  0.000  0.000  0.000  0.000  0.000  0.062
    5  0.000  0.000  0.014  0.048  0.000  0.000  0.000  0.000  0.000  0.000  0.000  0.000  0.000  0.000  0.000  0.000  0.062
    6  0.000  0.001  0.001  0.002  0.000  0.000  0.000  0.000  0.000  0.000  0.000  0.000  0.000  0.000  0.000  0.000  0.004
    7  0.000  0.002  0.000  0.000  0.000  0.000  0.000  0.000  0.000  0.000  0.000  0.000  0.000  0.000  0.000  0.000  0.003
    8  0.000  0.000  0.000  0.018  0.000  0.000  0.000  0.000  0.000  0.000  0.000  0.000  0.000  0.000  0.000  0.000  0.019
    9  0.000  0.000  0.001  0.001  0.000  0.000  0.000  0.000  0.000  0.000  0.000  0.000  0.000  0.000  0.000  0.000  0.002
   10  0.000  0.000  0.000  0.081  0.000  0.000  0.000  0.000  0.000  0.000  0.000  0.000  0.000  0.000  0.000  0.000  0.081
   11  0.000  0.000  0.000  0.000  0.000  0.000  0.000  0.000  0.000  0.000  0.000  0.000  0.000  0.000  0.000  0.000  0.001
   12  0.000  0.001  0.001  0.002  0.000  0.000  0.000  0.000  0.000  0.000  0.000  0.000  0.000  0.000  0.000  0.000  0.004
   13  0.000  0.000  0.000  0.000  0.000  0.000  0.000  0.000  0.000  0.000  0.000  0.000  0.000  0.000  0.000  0.000  0.000
   14  0.000  0.002  0.000  0.000  0.000  0.000  0.000  0.000  0.000  0.000  0.000  0.000  0.000  0.000  0.000  0.000  0.003
   15  0.000  0.000  0.078  0.131  0.000  0.000  0.000  0.000  0.000  0.000  0.000  0.000  0.000  0.000  0.000  0.000  0.208
   16  0.001  0.000  0.015  0.062  0.000  0.000  0.000  0.000  0.000  0.000  0.000  0.000  0.000  0.000  0.000  0.000  0.078
   17  0.000  0.000  0.006  0.001  0.000  0.000  0.000  0.000  0.000  0.000  0.000  0.000  0.000  0.000  0.000  0.000  0.007
   18  0.000  0.000  0.000  0.018  0.000  0.000  0.000  0.000  0.000  0.000  0.000  0.000  0.000  0.000  0.000  0.000  0.019
   19  0.000  0.000  0.001  0.001  0.000  0.000  0.000  0.000  0.000  0.000  0.000  0.000  0.000  0.000  0.000  0.000  0.002
   20  0.000  0.000  0.000  0.000  0.000  0.000  0.000  0.000  0.000  0.000  0.000  0.000  0.000  0.000  0.000  0.000  0.001
   21  0.000  0.000  0.000  0.081  0.000  0.000  0.000  0.000  0.000  0.000  0.000  0.000  0.000  0.000  0.000  0.000  0.081
   22  0.000  0.000  0.000  0.000  0.000  0.000  0.000  0.000  0.000  0.000  0.000  0.000  0.000  0.000  0.000  0.000  0.000
   23  0.000  0.000  0.000  0.000  0.000  0.000  0.000  0.000  0.000  0.000  0.000  0.000  0.000  0.000  0.000  0.000  0.000
   24  0.001  0.000  0.000  0.002  0.000  0.000  0.000  0.000  0.000  0.000  0.000  0.000  0.001  0.001  0.000  0.002  0.007
   25  0.000  0.000  0.000  0.000  0.000  0.000  0.002  0.000  0.002  0.000  0.000  0.000  0.005  0.012  0.000  0.002  0.024
   26  0.000  0.000  0.000  0.000  0.000  0.000  0.000  0.000  0.000  0.000  0.000  0.000  0.000  0.000  0.000  0.000  0.001
   27  0.000  0.000  0.000  0.000  0.000  0.001  0.002  0.000  0.002  0.000  0.000  0.000  0.000  0.001  0.000  0.001  0.008
   28  0.000  0.000  0.000  0.000  0.000  0.000  0.002  0.000  0.002  0.000  0.000  0.000  0.005  0.012  0.000  0.002  0.024
   29  0.000  0.000  0.000  0.000  0.000  0.000  0.000  0.000  0.000  0.000  0.000  0.000  0.000  0.000  0.000  0.000  0.001
   30  0.001  0.000  0.000  0.002  0.000  0.000  0.000  0.000  0.000  0.000  0.000  0.000  0.001  0.001  0.000  0.002  0.007
   31  0.000  0.000  0.000  0.000  0.000  0.001  0.002  0.000  0.002  0.000  0.000  0.000  0.000  0.001  0.000  0.001  0.008
tot    0.006  0.009  0.154  0.564  0.001  0.003  0.007  0.001  0.007  0.000  0.000  0.000  0.012  0.028  0.001  0.010  0.804
```

The filled states of r²SCAN, per eV and atom, summed from VASP's projections with a Gaussian of standard deviation 0.15 eV, and the two spectra in barns per eV and atom, are below. Rows with next to no filled states are left out.

| Binding energy (eV) | O s | O p | K s | K p | V s | V p | V d | V f | At 1.5 keV | At 6 keV |
| --- | --- | --- | --- | --- | --- | --- | --- | --- | --- | --- |
| -0.4 | 0.000 | 0.001 | 0.000 | 0.000 | 0.000 | 0.000 | 0.000 | 0.000 | 1.07 | 0.0063 |
| -0.2 | 0.000 | 0.014 | 0.000 | 0.000 | 0.000 | 0.000 | 0.001 | 0.001 | 4.44 | 0.0271 |
| 0.0 | 0.000 | 0.087 | 0.000 | 0.000 | 0.000 | 0.001 | 0.008 | 0.004 | 12.2 | 0.0781 |
| 0.2 | 0.000 | 0.233 | 0.000 | 0.000 | 0.000 | 0.004 | 0.017 | 0.014 | 24.1 | 0.164 |
| 0.4 | 0.001 | 0.350 | 0.000 | 0.000 | 0.001 | 0.007 | 0.022 | 0.024 | 37.4 | 0.279 |
| 0.6 | 0.002 | 0.441 | 0.000 | 0.000 | 0.002 | 0.012 | 0.027 | 0.032 | 50.7 | 0.418 |
| 0.8 | 0.002 | 0.538 | 0.000 | 0.000 | 0.004 | 0.021 | 0.036 | 0.038 | 62.4 | 0.563 |
| 1.0 | 0.003 | 0.508 | 0.000 | 0.000 | 0.005 | 0.027 | 0.045 | 0.036 | 71.8 | 0.703 |
| 1.2 | 0.003 | 0.531 | 0.000 | 0.001 | 0.008 | 0.036 | 0.064 | 0.034 | 80.6 | 0.856 |
| 1.4 | 0.004 | 0.549 | 0.000 | 0.001 | 0.010 | 0.043 | 0.078 | 0.032 | 87.8 | 0.997 |
| 1.6 | 0.003 | 0.500 | 0.000 | 0.001 | 0.012 | 0.045 | 0.083 | 0.027 | 92.5 | 1.11 |
| 1.8 | 0.003 | 0.508 | 0.000 | 0.001 | 0.016 | 0.044 | 0.108 | 0.028 | 97.7 | 1.24 |
| 2.0 | 0.003 | 0.536 | 0.000 | 0.001 | 0.022 | 0.041 | 0.142 | 0.029 | 103 | 1.35 |
| 2.2 | 0.004 | 0.499 | 0.000 | 0.001 | 0.022 | 0.037 | 0.153 | 0.026 | 105 | 1.42 |
| 2.4 | 0.005 | 0.453 | 0.000 | 0.002 | 0.021 | 0.039 | 0.156 | 0.020 | 111 | 1.52 |
| 2.6 | 0.007 | 0.504 | 0.000 | 0.002 | 0.027 | 0.045 | 0.196 | 0.019 | 122 | 1.7 |
| 2.8 | 0.009 | 0.570 | 0.001 | 0.003 | 0.032 | 0.047 | 0.249 | 0.021 | 129 | 1.77 |
| 3.0 | 0.008 | 0.499 | 0.000 | 0.002 | 0.025 | 0.037 | 0.243 | 0.019 | 121 | 1.59 |
| 3.2 | 0.005 | 0.419 | 0.000 | 0.002 | 0.015 | 0.032 | 0.221 | 0.015 | 107 | 1.29 |
| 3.4 | 0.004 | 0.378 | 0.000 | 0.002 | 0.012 | 0.032 | 0.206 | 0.013 | 98.1 | 1.12 |
| 3.6 | 0.003 | 0.384 | 0.000 | 0.002 | 0.014 | 0.034 | 0.212 | 0.013 | 96.9 | 1.1 |
| 3.8 | 0.003 | 0.398 | 0.000 | 0.002 | 0.015 | 0.035 | 0.231 | 0.012 | 97.7 | 1.11 |
| 4.0 | 0.003 | 0.385 | 0.000 | 0.002 | 0.015 | 0.031 | 0.241 | 0.011 | 94.2 | 1.07 |
| 4.2 | 0.002 | 0.327 | 0.000 | 0.001 | 0.013 | 0.024 | 0.216 | 0.009 | 85.4 | 0.982 |
| 4.4 | 0.002 | 0.283 | 0.000 | 0.001 | 0.014 | 0.019 | 0.190 | 0.008 | 76.9 | 0.93 |
| 4.6 | 0.002 | 0.259 | 0.000 | 0.000 | 0.017 | 0.019 | 0.168 | 0.007 | 73.4 | 0.969 |
| 4.8 | 0.002 | 0.256 | 0.000 | 0.000 | 0.019 | 0.021 | 0.160 | 0.007 | 76 | 1.09 |
| 5.0 | 0.002 | 0.308 | 0.000 | 0.000 | 0.026 | 0.027 | 0.191 | 0.008 | 80.4 | 1.23 |
| 5.2 | 0.002 | 0.286 | 0.000 | 0.000 | 0.029 | 0.025 | 0.182 | 0.007 | 75.7 | 1.25 |
| 5.4 | 0.001 | 0.193 | 0.000 | 0.000 | 0.028 | 0.016 | 0.113 | 0.005 | 57.9 | 1.05 |
| 5.6 | 0.000 | 0.094 | 0.000 | 0.000 | 0.016 | 0.007 | 0.051 | 0.002 | 33.8 | 0.666 |
| 5.8 | 0.000 | 0.017 | 0.000 | 0.000 | 0.003 | 0.001 | 0.009 | 0.000 | 13.9 | 0.289 |
| 6.0 | 0.000 | 0.001 | 0.000 | 0.000 | 0.000 | 0.000 | 0.000 | 0.000 | 3.67 | 0.0785 |
| 10.4 | 0.000 | 0.000 | 0.000 | 0.001 | 0.000 | 0.000 | 0.000 | 0.000 | 32.7 | 0.384 |
| 10.6 | 0.000 | 0.000 | 0.000 | 0.041 | 0.000 | 0.000 | 0.000 | 0.000 | 139 | 1.63 |
| 10.8 | 0.001 | 0.002 | 0.000 | 0.423 | 0.000 | 0.000 | 0.001 | 0.000 | 325 | 3.82 |
| 11.0 | 0.003 | 0.003 | 0.000 | 0.813 | 0.001 | 0.001 | 0.002 | 0.000 | 429 | 5.04 |
| 11.2 | 0.001 | 0.002 | 0.000 | 0.393 | 0.000 | 0.000 | 0.001 | 0.000 | 328 | 3.86 |
| 11.4 | 0.000 | 0.000 | 0.000 | 0.099 | 0.000 | 0.000 | 0.000 | 0.000 | 153 | 1.8 |
| 11.6 | 0.000 | 0.000 | 0.000 | 0.010 | 0.000 | 0.000 | 0.000 | 0.000 | 45.8 | 0.539 |
| 16.4 | 0.001 | 0.000 | 0.000 | 0.000 | 0.000 | 0.000 | 0.000 | 0.000 | 29.4 | 0.568 |
| 16.6 | 0.029 | 0.000 | 0.000 | 0.000 | 0.000 | 0.004 | 0.003 | 0.001 | 131 | 2.54 |
| 16.8 | 0.225 | 0.001 | 0.000 | 0.000 | 0.005 | 0.028 | 0.029 | 0.009 | 362 | 7.06 |
| 17.0 | 0.647 | 0.004 | 0.000 | 0.001 | 0.022 | 0.074 | 0.093 | 0.027 | 646 | 12.6 |
| 17.2 | 0.778 | 0.004 | 0.000 | 0.001 | 0.032 | 0.085 | 0.113 | 0.034 | 802 | 15.7 |
| 17.4 | 0.599 | 0.003 | 0.000 | 0.001 | 0.021 | 0.062 | 0.077 | 0.025 | 822 | 16.1 |
| 17.6 | 0.763 | 0.002 | 0.000 | 0.001 | 0.020 | 0.069 | 0.083 | 0.029 | 802 | 15.7 |
| 17.8 | 0.667 | 0.001 | 0.000 | 0.000 | 0.021 | 0.052 | 0.066 | 0.024 | 696 | 13.7 |
| 18.0 | 0.366 | 0.001 | 0.000 | 0.000 | 0.020 | 0.025 | 0.031 | 0.012 | 506 | 10.1 |
| 18.2 | 0.262 | 0.001 | 0.000 | 0.000 | 0.022 | 0.015 | 0.018 | 0.008 | 342 | 6.97 |
| 18.4 | 0.180 | 0.001 | 0.000 | 0.000 | 0.018 | 0.010 | 0.010 | 0.005 | 241 | 5.01 |
| 18.6 | 0.138 | 0.001 | 0.000 | 0.000 | 0.017 | 0.007 | 0.006 | 0.004 | 181 | 3.84 |
| 18.8 | 0.119 | 0.000 | 0.000 | 0.000 | 0.017 | 0.005 | 0.004 | 0.003 | 142 | 3.06 |
| 19.0 | 0.085 | 0.000 | 0.000 | 0.000 | 0.014 | 0.003 | 0.002 | 0.002 | 105 | 2.3 |
| 19.2 | 0.053 | 0.000 | 0.000 | 0.000 | 0.010 | 0.001 | 0.001 | 0.001 | 67.7 | 1.49 |
| 19.4 | 0.022 | 0.000 | 0.000 | 0.000 | 0.004 | 0.000 | 0.000 | 0.001 | 34.6 | 0.765 |
| 19.6 | 0.002 | 0.000 | 0.000 | 0.000 | 0.000 | 0.000 | 0.000 | 0.000 | 12.4 | 0.275 |
| 27.8 | 0.000 | 0.000 | 0.002 | 0.000 | 0.000 | 0.000 | 0.000 | 0.000 | 63.5 | 2.53 |
| 28.0 | 0.000 | 0.000 | 0.060 | 0.000 | 0.000 | 0.000 | 0.000 | 0.000 | 202 | 8.03 |
| 28.2 | 0.000 | 0.000 | 0.283 | 0.000 | 0.000 | 0.000 | 0.000 | 0.000 | 347 | 13.8 |
| 28.4 | 0.000 | 0.000 | 0.231 | 0.000 | 0.000 | 0.000 | 0.000 | 0.000 | 323 | 12.8 |
| 28.6 | 0.000 | 0.000 | 0.032 | 0.000 | 0.000 | 0.000 | 0.000 | 0.000 | 163 | 6.47 |
| 28.8 | 0.000 | 0.000 | 0.001 | 0.000 | 0.000 | 0.000 | 0.000 | 0.000 | 44.4 | 1.76 |

The peaks at 1.5 keV are below. A peak's place in LAK is the energy that has the same share of the electrons above it.

| Phase | Binding energy (eV) | In LAK (eV) | Height (b/eV per atom) | Made of |
| --- | --- | --- | --- | --- |
| K2V8O21 | 2.8 ± 0.1 | 2.9 | 129 | O p 33%, V d 25%, V p 18%, V s 15% |
| K2V8O21 | 11.0 ± 0.1 | 11.1 | 429 | K p 99% |
| K2V8O21 | 17.4 ± 0.6 | 18.0 | 822 | O s 92% |
| K2V8O21 | 28.3 ± 0.4 | 28.7 | 362 | K s 100% |

### Au2O3, a competing phase

In r²SCAN, on a 8×5×4 mesh, the highest filled level is at 4.4619 eV. The settings and the last cycles are below, and then, as a sample of VASP's projections, those of the highest filled band at the first k-point. The atoms are 6 O, 4 Au, in that order.

```
ENCUT = 500
ISMEAR = 0
SIGMA = 0.03
METAGGA = R2SCAN
LORBIT = 1
RWIGS = 0.85 1.36

       N       E                     dE             d eps       ncg     rms          rms(c)
DAV:   7    -0.236976185301E+03   -0.17225E-04   -0.12802E-04 13684   0.121E-01    0.247E-02
DAV:   8    -0.236976180934E+03    0.43670E-05   -0.66561E-06  6164   0.582E-02
   1 F= -.23697618E+03 E0= -.23697618E+03  d E =-.345660E-89

band    56 # energy    4.41551215 # occ.  2.00000000
ion      s     py     pz     px    dxy    dyz    dz2    dxz  x2-y2  fy3x2   fxyz   fyz2    fz3   fxz2   fzx2    fx3    tot
    1  0.000  0.001  0.000  0.011  0.000  0.000  0.000  0.000  0.000  0.000  0.000  0.000  0.000  0.000  0.000  0.000  0.012
    2  0.000  0.001  0.000  0.011  0.000  0.000  0.000  0.000  0.000  0.000  0.000  0.000  0.000  0.000  0.000  0.000  0.012
    3  0.001  0.002  0.082  0.011  0.000  0.000  0.000  0.000  0.000  0.000  0.000  0.000  0.000  0.000  0.000  0.000  0.097
    4  0.001  0.002  0.082  0.011  0.000  0.000  0.000  0.000  0.000  0.000  0.000  0.000  0.000  0.000  0.000  0.000  0.097
    5  0.001  0.002  0.082  0.011  0.000  0.000  0.000  0.000  0.000  0.000  0.000  0.000  0.000  0.000  0.000  0.000  0.097
    6  0.001  0.002  0.082  0.011  0.000  0.000  0.000  0.000  0.000  0.000  0.000  0.000  0.000  0.000  0.000  0.000  0.097
    7  0.003  0.002  0.001  0.001  0.007  0.018  0.055  0.026  0.000  0.000  0.000  0.000  0.000  0.000  0.000  0.000  0.114
    8  0.003  0.002  0.001  0.001  0.007  0.018  0.055  0.026  0.000  0.000  0.000  0.000  0.000  0.000  0.000  0.000  0.114
    9  0.003  0.002  0.001  0.001  0.007  0.018  0.055  0.026  0.000  0.000  0.000  0.000  0.000  0.000  0.000  0.000  0.114
   10  0.003  0.002  0.001  0.001  0.007  0.018  0.055  0.026  0.000  0.000  0.000  0.000  0.000  0.000  0.000  0.000  0.114
tot    0.017  0.019  0.333  0.070  0.030  0.072  0.218  0.104  0.000  0.000  0.001  0.000  0.001  0.000  0.000  0.000  0.866
```

In LAK, on a 8×5×4 mesh, the highest filled level is at 4.6082 eV. The settings and the last cycles are below, and then, as a sample of VASP's projections, those of the highest filled band at the first k-point. The atoms are 6 O, 4 Au, in that order.

```
ENCUT = 500
ISMEAR = 0
SIGMA = 0.03
METAGGA = LAK
LORBIT = 1
RWIGS = 0.85 1.36

       N       E                     dE             d eps       ncg     rms          rms(c)
DAV:  13     0.195247303618E+03   -0.10337E-04   -0.14513E-04 10953   0.117E-01    0.427E-02
DAV:  14     0.195247303939E+03    0.32131E-06   -0.76953E-06  6185   0.474E-02
   1 F= 0.19524730E+03 E0= 0.19524730E+03  d E =-.293050E-19

band    56 # energy    4.58139981 # occ.  2.00000000
ion      s     py     pz     px    dxy    dyz    dz2    dxz  x2-y2  fy3x2   fxyz   fyz2    fz3   fxz2   fzx2    fx3    tot
    1  0.000  0.002  0.000  0.010  0.000  0.000  0.000  0.000  0.000  0.000  0.000  0.000  0.000  0.000  0.000  0.000  0.012
    2  0.000  0.002  0.000  0.010  0.000  0.000  0.000  0.000  0.000  0.000  0.000  0.000  0.000  0.000  0.000  0.000  0.012
    3  0.001  0.002  0.083  0.011  0.000  0.000  0.000  0.000  0.000  0.000  0.000  0.000  0.000  0.000  0.000  0.000  0.097
    4  0.001  0.002  0.083  0.011  0.000  0.000  0.000  0.000  0.000  0.000  0.000  0.000  0.000  0.000  0.000  0.000  0.097
    5  0.001  0.002  0.083  0.011  0.000  0.000  0.000  0.000  0.000  0.000  0.000  0.000  0.000  0.000  0.000  0.000  0.097
    6  0.001  0.002  0.083  0.011  0.000  0.000  0.000  0.000  0.000  0.000  0.000  0.000  0.000  0.000  0.000  0.000  0.098
    7  0.003  0.002  0.001  0.001  0.007  0.017  0.054  0.027  0.000  0.000  0.000  0.000  0.000  0.000  0.000  0.000  0.113
    8  0.003  0.002  0.001  0.001  0.007  0.017  0.054  0.027  0.000  0.000  0.000  0.000  0.000  0.000  0.000  0.000  0.113
    9  0.003  0.002  0.001  0.001  0.007  0.017  0.054  0.027  0.000  0.000  0.000  0.000  0.000  0.000  0.000  0.000  0.113
   10  0.003  0.002  0.001  0.001  0.007  0.017  0.054  0.027  0.000  0.000  0.000  0.000  0.000  0.000  0.000  0.000  0.113
tot    0.017  0.019  0.336  0.069  0.030  0.069  0.216  0.107  0.000  0.000  0.001  0.000  0.001  0.000  0.000  0.000  0.864
```

The filled states of r²SCAN, per eV and atom, summed from VASP's projections with a Gaussian of standard deviation 0.15 eV, and the two spectra in barns per eV and atom, are below. Rows with next to no filled states are left out.

| Binding energy (eV) | O s | O p | Au s | Au p | Au d | Au f | At 1.5 keV | At 6 keV |
| --- | --- | --- | --- | --- | --- | --- | --- | --- |
| -0.4 | 0.000 | 0.000 | 0.000 | 0.000 | 0.000 | 0.000 | 20 | 0.716 |
| -0.2 | 0.000 | 0.012 | 0.000 | 0.000 | 0.007 | 0.000 | 95 | 3.41 |
| 0.0 | 0.000 | 0.106 | 0.002 | 0.002 | 0.064 | 0.001 | 287 | 10.3 |
| 0.2 | 0.002 | 0.322 | 0.007 | 0.006 | 0.204 | 0.004 | 580 | 21 |
| 0.4 | 0.004 | 0.472 | 0.013 | 0.011 | 0.325 | 0.007 | 839 | 30.5 |
| 0.6 | 0.005 | 0.460 | 0.018 | 0.013 | 0.346 | 0.008 | 947 | 34.6 |
| 0.8 | 0.005 | 0.365 | 0.020 | 0.012 | 0.302 | 0.007 | 947 | 34.9 |
| 1.0 | 0.006 | 0.320 | 0.025 | 0.014 | 0.306 | 0.007 | 967 | 35.9 |
| 1.2 | 0.008 | 0.309 | 0.030 | 0.017 | 0.333 | 0.007 | 1070 | 40.2 |
| 1.4 | 0.010 | 0.382 | 0.040 | 0.024 | 0.442 | 0.009 | 1210 | 45.5 |
| 1.6 | 0.009 | 0.345 | 0.043 | 0.022 | 0.447 | 0.009 | 1260 | 47.5 |
| 1.8 | 0.005 | 0.220 | 0.040 | 0.015 | 0.371 | 0.007 | 1280 | 48.2 |
| 2.0 | 0.005 | 0.254 | 0.047 | 0.021 | 0.475 | 0.009 | 1380 | 52.4 |
| 2.2 | 0.005 | 0.289 | 0.046 | 0.026 | 0.524 | 0.010 | 1540 | 58.4 |
| 2.4 | 0.007 | 0.291 | 0.048 | 0.027 | 0.586 | 0.011 | 1670 | 62.8 |
| 2.6 | 0.008 | 0.267 | 0.041 | 0.025 | 0.610 | 0.010 | 1710 | 64 |
| 2.8 | 0.007 | 0.185 | 0.023 | 0.018 | 0.550 | 0.007 | 1750 | 65.2 |
| 3.0 | 0.006 | 0.110 | 0.011 | 0.011 | 0.624 | 0.004 | 1990 | 73.3 |
| 3.2 | 0.006 | 0.104 | 0.009 | 0.009 | 0.953 | 0.004 | 2290 | 84.4 |
| 3.4 | 0.005 | 0.119 | 0.008 | 0.010 | 0.925 | 0.004 | 2260 | 82.9 |
| 3.6 | 0.004 | 0.144 | 0.006 | 0.012 | 0.595 | 0.005 | 1870 | 68.6 |
| 3.8 | 0.005 | 0.192 | 0.005 | 0.016 | 0.485 | 0.007 | 1520 | 55.9 |
| 4.0 | 0.006 | 0.204 | 0.005 | 0.017 | 0.471 | 0.007 | 1370 | 50.3 |
| 4.2 | 0.006 | 0.215 | 0.006 | 0.019 | 0.458 | 0.007 | 1300 | 47.7 |
| 4.4 | 0.007 | 0.226 | 0.006 | 0.020 | 0.424 | 0.007 | 1220 | 44.9 |
| 4.6 | 0.008 | 0.229 | 0.008 | 0.019 | 0.388 | 0.006 | 1130 | 41.7 |
| 4.8 | 0.008 | 0.212 | 0.009 | 0.017 | 0.346 | 0.005 | 1070 | 39.4 |
| 5.0 | 0.007 | 0.224 | 0.010 | 0.018 | 0.363 | 0.005 | 1040 | 38.6 |
| 5.2 | 0.007 | 0.238 | 0.011 | 0.021 | 0.364 | 0.005 | 1010 | 37.4 |
| 5.4 | 0.007 | 0.210 | 0.010 | 0.019 | 0.301 | 0.004 | 957 | 35.5 |
| 5.6 | 0.009 | 0.213 | 0.012 | 0.017 | 0.308 | 0.004 | 953 | 35.3 |
| 5.8 | 0.009 | 0.241 | 0.014 | 0.017 | 0.360 | 0.004 | 976 | 36.2 |
| 6.0 | 0.008 | 0.232 | 0.015 | 0.016 | 0.339 | 0.003 | 931 | 34.5 |
| 6.2 | 0.006 | 0.185 | 0.014 | 0.013 | 0.251 | 0.003 | 844 | 31.4 |
| 6.4 | 0.009 | 0.212 | 0.020 | 0.013 | 0.265 | 0.003 | 815 | 30.4 |
| 6.6 | 0.010 | 0.250 | 0.028 | 0.014 | 0.300 | 0.003 | 811 | 30.4 |
| 6.8 | 0.007 | 0.203 | 0.028 | 0.010 | 0.229 | 0.002 | 798 | 30 |
| 7.0 | 0.005 | 0.240 | 0.037 | 0.008 | 0.272 | 0.002 | 846 | 31.9 |
| 7.2 | 0.004 | 0.264 | 0.039 | 0.008 | 0.318 | 0.002 | 958 | 36 |
| 7.4 | 0.002 | 0.296 | 0.036 | 0.006 | 0.396 | 0.001 | 1020 | 38.3 |
| 7.6 | 0.002 | 0.277 | 0.037 | 0.005 | 0.371 | 0.001 | 888 | 33.2 |
| 7.8 | 0.001 | 0.134 | 0.023 | 0.002 | 0.168 | 0.000 | 552 | 20.7 |
| 8.0 | 0.000 | 0.027 | 0.005 | 0.000 | 0.032 | 0.000 | 229 | 8.62 |
| 8.2 | 0.000 | 0.001 | 0.000 | 0.000 | 0.002 | 0.000 | 60.6 | 2.29 |
| 18.0 | 0.002 | 0.000 | 0.000 | 0.000 | 0.000 | 0.000 | 60.7 | 1.45 |
| 18.2 | 0.062 | 0.001 | 0.001 | 0.003 | 0.004 | 0.001 | 230 | 5.53 |
| 18.4 | 0.444 | 0.005 | 0.005 | 0.018 | 0.027 | 0.007 | 492 | 11.8 |
| 18.6 | 0.687 | 0.008 | 0.010 | 0.028 | 0.041 | 0.010 | 619 | 14.9 |
| 18.8 | 0.270 | 0.003 | 0.004 | 0.011 | 0.015 | 0.004 | 563 | 13.4 |
| 19.0 | 0.366 | 0.002 | 0.003 | 0.015 | 0.018 | 0.005 | 588 | 14 |
| 19.2 | 0.664 | 0.003 | 0.009 | 0.024 | 0.037 | 0.008 | 719 | 17.1 |
| 19.4 | 0.616 | 0.003 | 0.016 | 0.016 | 0.041 | 0.005 | 759 | 18.2 |
| 19.6 | 0.523 | 0.003 | 0.023 | 0.010 | 0.035 | 0.003 | 659 | 16 |
| 19.8 | 0.370 | 0.002 | 0.023 | 0.006 | 0.021 | 0.002 | 477 | 11.7 |
| 20.0 | 0.182 | 0.001 | 0.015 | 0.002 | 0.009 | 0.001 | 278 | 6.89 |
| 20.2 | 0.060 | 0.000 | 0.006 | 0.000 | 0.003 | 0.000 | 124 | 3.11 |
| 20.4 | 0.009 | 0.000 | 0.001 | 0.000 | 0.000 | 0.000 | 40.6 | 1.02 |

The peaks at 1.5 keV are below. A peak's place in LAK is the energy that has the same share of the electrons above it.

| Phase | Binding energy (eV) | In LAK (eV) | Height (b/eV per atom) | Made of |
| --- | --- | --- | --- | --- |
| Au2O3 | 3.3 ± <0.1 | 3.3 | 2340 | Au d 98% |
| Au2O3 | 7.4 ± 0.1 | 7.3 | 1020 | Au d 94% |
| Au2O3 | 19.4 ± 0.4 | 19.8 | 759 | O s 83%, Au d 13% |

### V2O5, a competing phase

In r²SCAN, on a 8×7×3 mesh, the highest filled level is at 1.5071 eV. The settings and the last cycles are below, and then, as a sample of VASP's projections, those of the highest filled band at the first k-point. The atoms are 10 O, 4 V, in that order.

```
ENCUT = 500
ISMEAR = 0
SIGMA = 0.03
METAGGA = R2SCAN
LORBIT = 1
RWIGS = 0.85 1.45

       N       E                     dE             d eps       ncg     rms          rms(c)
DAV:   7    -0.159169030615E+03    0.12701E-04   -0.18486E-04  8168   0.213E-01    0.151E-02
DAV:   8    -0.159169019335E+03    0.11281E-04   -0.19128E-05  4848   0.745E-02
   1 F= -.15916902E+03 E0= -.15916902E+03  d E =-.126190E-50

band    56 # energy    0.81329323 # occ.  2.00000000
ion      s     py     pz     px    dxy    dyz    dz2    dxz  x2-y2  fy3x2   fxyz   fyz2    fz3   fxz2   fzx2    fx3    tot
    1  0.000  0.050  0.004  0.000  0.000  0.000  0.000  0.000  0.000  0.000  0.000  0.000  0.000  0.000  0.000  0.000  0.054
    2  0.000  0.050  0.004  0.000  0.000  0.000  0.000  0.000  0.000  0.000  0.000  0.000  0.000  0.000  0.000  0.000  0.054
    3  0.000  0.050  0.004  0.000  0.000  0.000  0.000  0.000  0.000  0.000  0.000  0.000  0.000  0.000  0.000  0.000  0.054
    4  0.000  0.050  0.004  0.000  0.000  0.000  0.000  0.000  0.000  0.000  0.000  0.000  0.000  0.000  0.000  0.000  0.054
    5  0.001  0.109  0.005  0.000  0.000  0.000  0.000  0.000  0.000  0.000  0.000  0.000  0.000  0.000  0.000  0.000  0.114
    6  0.001  0.109  0.005  0.000  0.000  0.000  0.000  0.000  0.000  0.000  0.000  0.000  0.000  0.000  0.000  0.000  0.114
    7  0.001  0.109  0.005  0.000  0.000  0.000  0.000  0.000  0.000  0.000  0.000  0.000  0.000  0.000  0.000  0.000  0.114
    8  0.001  0.109  0.005  0.000  0.000  0.000  0.000  0.000  0.000  0.000  0.000  0.000  0.000  0.000  0.000  0.000  0.114
    9  0.000  0.014  0.000  0.000  0.000  0.000  0.000  0.000  0.000  0.000  0.000  0.000  0.000  0.000  0.000  0.000  0.014
   10  0.000  0.014  0.000  0.000  0.000  0.000  0.000  0.000  0.000  0.000  0.000  0.000  0.000  0.000  0.000  0.000  0.014
   11  0.005  0.009  0.001  0.000  0.000  0.001  0.002  0.000  0.004  0.009  0.000  0.002  0.001  0.000  0.000  0.000  0.033
   12  0.005  0.009  0.001  0.000  0.000  0.001  0.002  0.000  0.004  0.009  0.000  0.002  0.001  0.000  0.000  0.000  0.033
   13  0.005  0.009  0.001  0.000  0.000  0.001  0.002  0.000  0.004  0.009  0.000  0.002  0.001  0.000  0.000  0.000  0.033
   14  0.005  0.009  0.001  0.000  0.000  0.001  0.002  0.000  0.004  0.009  0.000  0.002  0.001  0.000  0.000  0.000  0.033
tot    0.023  0.695  0.039  0.000  0.000  0.003  0.009  0.000  0.016  0.036  0.000  0.010  0.005  0.000  0.001  0.000  0.836
```

In LAK, on a 8×7×3 mesh, the highest filled level is at 1.6164 eV. The settings and the last cycles are below, and then, as a sample of VASP's projections, those of the highest filled band at the first k-point. The atoms are 10 O, 4 V, in that order.

```
ENCUT = 500
ISMEAR = 0
SIGMA = 0.03
METAGGA = LAK
LORBIT = 1
RWIGS = 0.85 1.45

       N       E                     dE             d eps       ncg     rms          rms(c)
DAV:   8    -0.948564221272E+02   -0.12896E-03   -0.12955E-04  6776   0.147E-01    0.116E-02
DAV:   9    -0.948564183898E+02    0.37374E-05   -0.16021E-05  4416   0.863E-02
   1 F= -.94856418E+02 E0= -.94856418E+02  d E =-.755614E-50

band    56 # energy    0.91420379 # occ.  2.00000000
ion      s     py     pz     px    dxy    dyz    dz2    dxz  x2-y2  fy3x2   fxyz   fyz2    fz3   fxz2   fzx2    fx3    tot
    1  0.000  0.051  0.004  0.000  0.000  0.000  0.000  0.000  0.000  0.000  0.000  0.000  0.000  0.000  0.000  0.000  0.055
    2  0.000  0.051  0.004  0.000  0.000  0.000  0.000  0.000  0.000  0.000  0.000  0.000  0.000  0.000  0.000  0.000  0.055
    3  0.000  0.051  0.004  0.000  0.000  0.000  0.000  0.000  0.000  0.000  0.000  0.000  0.000  0.000  0.000  0.000  0.055
    4  0.000  0.051  0.004  0.000  0.000  0.000  0.000  0.000  0.000  0.000  0.000  0.000  0.000  0.000  0.000  0.000  0.055
    5  0.001  0.108  0.005  0.000  0.000  0.000  0.000  0.000  0.000  0.000  0.000  0.000  0.000  0.000  0.000  0.000  0.114
    6  0.001  0.108  0.005  0.000  0.000  0.000  0.000  0.000  0.000  0.000  0.000  0.000  0.000  0.000  0.000  0.000  0.114
    7  0.001  0.108  0.005  0.000  0.000  0.000  0.000  0.000  0.000  0.000  0.000  0.000  0.000  0.000  0.000  0.000  0.114
    8  0.001  0.108  0.005  0.000  0.000  0.000  0.000  0.000  0.000  0.000  0.000  0.000  0.000  0.000  0.000  0.000  0.114
    9  0.000  0.013  0.000  0.000  0.000  0.000  0.000  0.000  0.000  0.000  0.000  0.000  0.000  0.000  0.000  0.000  0.013
   10  0.000  0.013  0.000  0.000  0.000  0.000  0.000  0.000  0.000  0.000  0.000  0.000  0.000  0.000  0.000  0.000  0.013
   11  0.005  0.009  0.001  0.000  0.000  0.001  0.002  0.000  0.004  0.009  0.000  0.003  0.001  0.000  0.000  0.000  0.033
   12  0.005  0.009  0.001  0.000  0.000  0.001  0.002  0.000  0.004  0.009  0.000  0.003  0.001  0.000  0.000  0.000  0.033
   13  0.005  0.009  0.001  0.000  0.000  0.001  0.002  0.000  0.004  0.009  0.000  0.003  0.001  0.000  0.000  0.000  0.033
   14  0.005  0.009  0.001  0.000  0.000  0.001  0.002  0.000  0.004  0.009  0.000  0.003  0.001  0.000  0.000  0.000  0.033
tot    0.022  0.694  0.038  0.000  0.000  0.004  0.009  0.000  0.015  0.036  0.000  0.010  0.005  0.000  0.001  0.000  0.834
```

The filled states of r²SCAN, per eV and atom, summed from VASP's projections with a Gaussian of standard deviation 0.15 eV, and the two spectra in barns per eV and atom, are below. Rows with next to no filled states are left out.

| Binding energy (eV) | O s | O p | V s | V p | V d | V f | At 1.5 keV | At 6 keV |
| --- | --- | --- | --- | --- | --- | --- | --- | --- |
| -0.4 | 0.000 | 0.001 | 0.000 | 0.000 | 0.000 | 0.000 | 2.31 | 0.0193 |
| -0.2 | 0.000 | 0.031 | 0.000 | 0.000 | 0.001 | 0.002 | 9.5 | 0.0813 |
| 0.0 | 0.001 | 0.187 | 0.001 | 0.003 | 0.008 | 0.014 | 25.3 | 0.221 |
| 0.2 | 0.002 | 0.437 | 0.004 | 0.009 | 0.024 | 0.031 | 47.1 | 0.42 |
| 0.4 | 0.003 | 0.618 | 0.006 | 0.017 | 0.038 | 0.043 | 66.3 | 0.603 |
| 0.6 | 0.004 | 0.682 | 0.006 | 0.022 | 0.046 | 0.048 | 77 | 0.726 |
| 0.8 | 0.004 | 0.607 | 0.007 | 0.026 | 0.049 | 0.044 | 80.8 | 0.82 |
| 1.0 | 0.003 | 0.522 | 0.009 | 0.038 | 0.056 | 0.036 | 84 | 0.952 |
| 1.2 | 0.003 | 0.487 | 0.014 | 0.049 | 0.069 | 0.028 | 90.2 | 1.13 |
| 1.4 | 0.003 | 0.484 | 0.018 | 0.049 | 0.097 | 0.025 | 99.2 | 1.33 |
| 1.6 | 0.004 | 0.526 | 0.024 | 0.046 | 0.142 | 0.025 | 110 | 1.49 |
| 1.8 | 0.006 | 0.573 | 0.024 | 0.046 | 0.184 | 0.027 | 121 | 1.59 |
| 2.0 | 0.007 | 0.625 | 0.023 | 0.049 | 0.231 | 0.031 | 126 | 1.59 |
| 2.2 | 0.008 | 0.559 | 0.021 | 0.046 | 0.226 | 0.027 | 120 | 1.46 |
| 2.4 | 0.006 | 0.441 | 0.014 | 0.036 | 0.206 | 0.019 | 106 | 1.24 |
| 2.6 | 0.005 | 0.367 | 0.011 | 0.029 | 0.186 | 0.015 | 95.8 | 1.09 |
| 2.8 | 0.004 | 0.388 | 0.014 | 0.031 | 0.206 | 0.014 | 97.4 | 1.12 |
| 3.0 | 0.004 | 0.467 | 0.018 | 0.039 | 0.246 | 0.015 | 103 | 1.22 |
| 3.2 | 0.004 | 0.424 | 0.019 | 0.036 | 0.228 | 0.014 | 103 | 1.25 |
| 3.4 | 0.003 | 0.383 | 0.019 | 0.032 | 0.215 | 0.012 | 99.6 | 1.22 |
| 3.6 | 0.003 | 0.382 | 0.018 | 0.034 | 0.221 | 0.012 | 97.5 | 1.2 |
| 3.8 | 0.002 | 0.381 | 0.019 | 0.035 | 0.223 | 0.012 | 96.8 | 1.22 |
| 4.0 | 0.002 | 0.351 | 0.021 | 0.030 | 0.213 | 0.011 | 98.2 | 1.27 |
| 4.2 | 0.002 | 0.358 | 0.024 | 0.030 | 0.240 | 0.013 | 105 | 1.36 |
| 4.4 | 0.002 | 0.454 | 0.026 | 0.036 | 0.336 | 0.016 | 114 | 1.45 |
| 4.6 | 0.002 | 0.429 | 0.025 | 0.036 | 0.318 | 0.015 | 111 | 1.5 |
| 4.8 | 0.002 | 0.297 | 0.030 | 0.029 | 0.193 | 0.010 | 96 | 1.51 |
| 5.0 | 0.001 | 0.245 | 0.038 | 0.023 | 0.139 | 0.008 | 77.1 | 1.43 |
| 5.2 | 0.001 | 0.179 | 0.033 | 0.015 | 0.099 | 0.006 | 52.6 | 1.08 |
| 5.4 | 0.000 | 0.037 | 0.007 | 0.003 | 0.021 | 0.001 | 25.2 | 0.537 |
| 5.6 | 0.000 | 0.001 | 0.000 | 0.000 | 0.001 | 0.000 | 7.36 | 0.16 |
| 16.4 | 0.014 | 0.000 | 0.001 | 0.002 | 0.002 | 0.001 | 143 | 2.81 |
| 16.6 | 0.232 | 0.002 | 0.010 | 0.029 | 0.036 | 0.012 | 432 | 8.49 |
| 16.8 | 0.855 | 0.006 | 0.036 | 0.105 | 0.138 | 0.040 | 776 | 15.2 |
| 17.0 | 0.854 | 0.005 | 0.033 | 0.104 | 0.138 | 0.038 | 925 | 18.1 |
| 17.2 | 0.631 | 0.002 | 0.017 | 0.069 | 0.074 | 0.026 | 927 | 18.2 |
| 17.4 | 0.959 | 0.002 | 0.028 | 0.082 | 0.102 | 0.038 | 889 | 17.5 |
| 17.6 | 0.636 | 0.001 | 0.027 | 0.046 | 0.065 | 0.026 | 699 | 13.8 |
| 17.8 | 0.241 | 0.001 | 0.016 | 0.018 | 0.018 | 0.009 | 425 | 8.53 |
| 18.0 | 0.160 | 0.001 | 0.015 | 0.013 | 0.008 | 0.005 | 258 | 5.3 |
| 18.2 | 0.157 | 0.001 | 0.018 | 0.010 | 0.007 | 0.005 | 216 | 4.54 |
| 18.4 | 0.194 | 0.001 | 0.027 | 0.010 | 0.008 | 0.006 | 216 | 4.64 |
| 18.6 | 0.193 | 0.001 | 0.030 | 0.007 | 0.008 | 0.006 | 188 | 4.06 |
| 18.8 | 0.081 | 0.000 | 0.014 | 0.002 | 0.003 | 0.002 | 115 | 2.5 |
| 19.0 | 0.009 | 0.000 | 0.002 | 0.000 | 0.000 | 0.000 | 44.2 | 0.969 |

The peaks at 1.5 keV are below. A peak's place in LAK is the energy that has the same share of the electrons above it.

| Phase | Binding energy (eV) | In LAK (eV) | Height (b/eV per atom) | Made of |
| --- | --- | --- | --- | --- |
| V2O5 | 2.0 ± <0.1 | 2.0 | 126 | O p 37%, V d 24%, V p 20%, V s 13% |
| V2O5 | 4.5 ± <0.1 | 4.5 | 114 | V d 36%, O p 29%, V s 17%, V p 16% |
| V2O5 | 17.1 ± 0.5 | 17.6 | 931 | O s 91% |

### Au, a competing phase

In r²SCAN, on a 16×16×16 mesh, the Fermi level is at 8.4047 eV. The settings and the last cycles are below, and then, as a sample of VASP's projections, those of the highest filled band at the first k-point. The atoms are 1 Au, in that order.

```
ENCUT = 500
ISMEAR = 0
SIGMA = 0.1
METAGGA = R2SCAN
LORBIT = 1
RWIGS = 1.36

       N       E                     dE             d eps       ncg     rms          rms(c)
DAV:   6    -0.498871971854E+02   -0.29804E-05   -0.64011E-07  5946   0.197E-02    0.153E-03
DAV:   7    -0.498871972837E+02   -0.98318E-07   -0.12760E-07  3398   0.582E-03
   1 F= -.49887197E+02 E0= -.49886600E+02  d E =-.119536E-02

band    10 # energy    5.03746334 # occ.  2.00000000
ion      s     py     pz     px    dxy    dyz    dz2    dxz  x2-y2  fy3x2   fxyz   fyz2    fz3   fxz2   fzx2    fx3    tot
    1  0.000  0.000  0.000  0.000  0.000  0.000  0.000  0.000  0.933  0.000  0.000  0.000  0.000  0.000  0.000  0.000  0.933
```

In LAK, on a 16×16×16 mesh, the Fermi level is at 8.8358 eV. The settings and the last cycles are below, and then, as a sample of VASP's projections, those of the highest filled band at the first k-point. The atoms are 1 Au, in that order.

```
ENCUT = 500
ISMEAR = 0
SIGMA = 0.1
METAGGA = LAK
LORBIT = 1
RWIGS = 1.36

       N       E                     dE             d eps       ncg     rms          rms(c)
DAV:   6     0.565319689829E+02   -0.15733E-04   -0.30050E-05  7846   0.782E-02    0.436E-03
DAV:   7     0.565319690933E+02    0.11040E-06   -0.21239E-07  3816   0.165E-02
   1 F= 0.56531969E+02 E0= 0.56532593E+02  d E =-.124794E-02

band    10 # energy    5.32889078 # occ.  2.00000000
ion      s     py     pz     px    dxy    dyz    dz2    dxz  x2-y2  fy3x2   fxyz   fyz2    fz3   fxz2   fzx2    fx3    tot
    1  0.000  0.000  0.000  0.000  0.000  0.000  0.845  0.000  0.089  0.000  0.000  0.000  0.000  0.000  0.000  0.000  0.934
```

The filled states of r²SCAN, per eV and atom, summed from VASP's projections with a Gaussian of standard deviation 0.15 eV, and the two spectra in barns per eV and atom, are below. Rows with next to no filled states are left out.

| Binding energy (eV) | Au s | Au p | Au d | Au f | At 1.5 keV | At 6 keV |
| --- | --- | --- | --- | --- | --- | --- |
| -0.4 | 0.000 | 0.000 | 0.001 | 0.000 | 30.7 | 1.31 |
| -0.2 | 0.004 | 0.003 | 0.014 | 0.000 | 118 | 5.04 |
| 0.0 | 0.022 | 0.018 | 0.077 | 0.000 | 286 | 12.2 |
| 0.2 | 0.049 | 0.044 | 0.183 | 0.001 | 437 | 18.7 |
| 0.4 | 0.044 | 0.042 | 0.156 | 0.001 | 435 | 18.6 |
| 0.6 | 0.021 | 0.024 | 0.072 | 0.001 | 339 | 14.5 |
| 0.8 | 0.014 | 0.013 | 0.058 | 0.000 | 346 | 14.4 |
| 1.0 | 0.032 | 0.022 | 0.167 | 0.001 | 511 | 20.7 |
| 1.2 | 0.046 | 0.028 | 0.290 | 0.001 | 647 | 25.9 |
| 1.4 | 0.027 | 0.021 | 0.193 | 0.000 | 672 | 26.4 |
| 1.6 | 0.009 | 0.010 | 0.121 | 0.000 | 1010 | 38.3 |
| 1.8 | 0.011 | 0.009 | 0.552 | 0.001 | 2240 | 83.3 |
| 2.0 | 0.028 | 0.019 | 1.650 | 0.003 | 4070 | 151 |
| 2.2 | 0.022 | 0.017 | 2.299 | 0.004 | 5300 | 195 |
| 2.4 | 0.009 | 0.013 | 1.968 | 0.005 | 5320 | 196 |
| 2.6 | 0.008 | 0.017 | 1.671 | 0.005 | 4750 | 175 |
| 2.8 | 0.011 | 0.020 | 1.398 | 0.005 | 4360 | 161 |
| 3.0 | 0.017 | 0.028 | 1.611 | 0.007 | 4360 | 161 |
| 3.2 | 0.017 | 0.032 | 1.552 | 0.006 | 4540 | 168 |
| 3.4 | 0.021 | 0.039 | 1.767 | 0.008 | 4740 | 176 |
| 3.6 | 0.019 | 0.038 | 1.814 | 0.008 | 4700 | 174 |
| 3.8 | 0.014 | 0.038 | 1.477 | 0.006 | 4400 | 164 |
| 4.0 | 0.023 | 0.050 | 1.419 | 0.006 | 4310 | 161 |
| 4.2 | 0.036 | 0.058 | 1.544 | 0.006 | 4730 | 177 |
| 4.4 | 0.033 | 0.064 | 2.048 | 0.007 | 5460 | 203 |
| 4.6 | 0.031 | 0.062 | 2.290 | 0.007 | 5820 | 217 |
| 4.8 | 0.038 | 0.060 | 1.992 | 0.006 | 5520 | 206 |
| 5.0 | 0.033 | 0.050 | 1.682 | 0.006 | 4950 | 184 |
| 5.2 | 0.022 | 0.045 | 1.590 | 0.006 | 4490 | 167 |
| 5.4 | 0.016 | 0.048 | 1.501 | 0.005 | 4070 | 152 |
| 5.6 | 0.015 | 0.046 | 1.261 | 0.004 | 3600 | 134 |
| 5.8 | 0.022 | 0.039 | 1.060 | 0.003 | 3230 | 121 |
| 6.0 | 0.039 | 0.034 | 1.058 | 0.003 | 3160 | 119 |
| 6.2 | 0.070 | 0.033 | 1.172 | 0.003 | 3310 | 125 |
| 6.4 | 0.112 | 0.035 | 1.261 | 0.003 | 3420 | 131 |
| 6.6 | 0.145 | 0.033 | 1.204 | 0.003 | 3220 | 124 |
| 6.8 | 0.166 | 0.031 | 0.939 | 0.002 | 2640 | 103 |
| 7.0 | 0.162 | 0.025 | 0.560 | 0.001 | 1860 | 74.8 |
| 7.2 | 0.150 | 0.020 | 0.331 | 0.001 | 1170 | 48.9 |
| 7.4 | 0.112 | 0.013 | 0.168 | 0.000 | 677 | 29.7 |
| 7.6 | 0.096 | 0.012 | 0.063 | 0.000 | 363 | 17.3 |
| 7.8 | 0.080 | 0.010 | 0.026 | 0.000 | 193 | 10.3 |
| 8.0 | 0.052 | 0.006 | 0.010 | 0.000 | 114 | 6.82 |
| 8.2 | 0.060 | 0.006 | 0.008 | 0.000 | 83.1 | 5.41 |
| 8.4 | 0.058 | 0.005 | 0.005 | 0.000 | 67.5 | 4.6 |
| 8.6 | 0.040 | 0.003 | 0.002 | 0.000 | 53.8 | 3.8 |
| 8.8 | 0.042 | 0.003 | 0.001 | 0.000 | 44.6 | 3.25 |
| 9.0 | 0.040 | 0.002 | 0.001 | 0.000 | 37.7 | 2.8 |
| 9.2 | 0.028 | 0.001 | 0.000 | 0.000 | 30.3 | 2.29 |
| 9.4 | 0.027 | 0.001 | 0.000 | 0.000 | 23.4 | 1.78 |
| 9.6 | 0.017 | 0.000 | 0.000 | 0.000 | 16.1 | 1.24 |

The peaks at 1.5 keV are below. A peak's place in LAK is the energy that has the same share of the electrons above it.

| Phase | Binding energy (eV) | In LAK (eV) | Height (b/eV per atom) | Made of |
| --- | --- | --- | --- | --- |
| Au | 2.3 ± 0.1 | 2.4 | 5440 | Au d 99% |
| Au | 3.5 ± 0.1 | 3.6 | 4770 | Au d 99% |
| Au | 4.6 ± 0.1 | 4.7 | 5820 | Au d 98% |

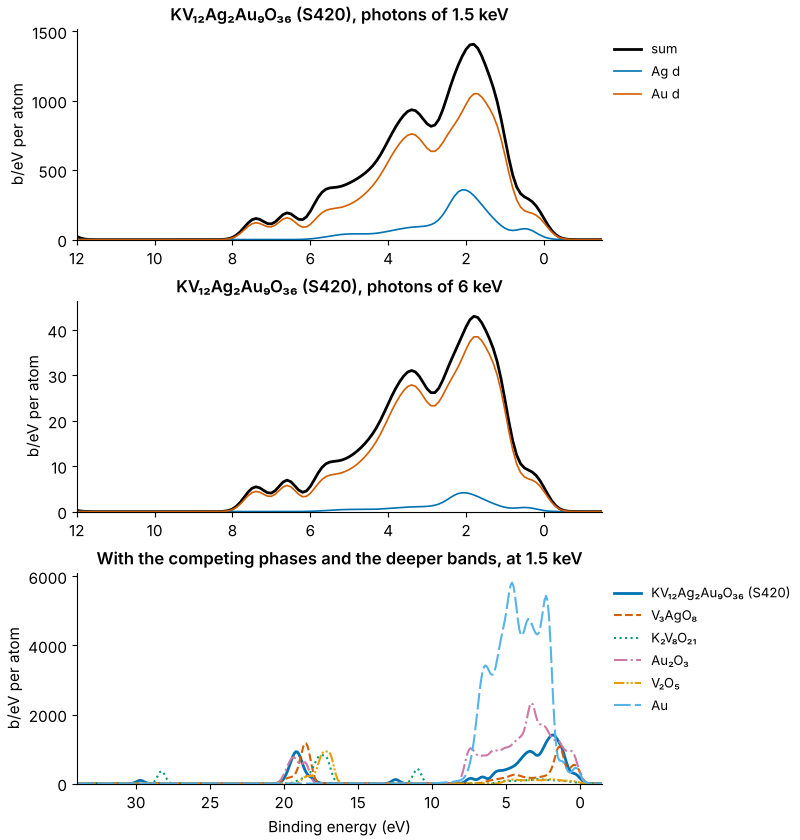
The valence photoemission of KV12Ag2Au9O36 (S420) in r²SCAN without spin–orbit coupling, by orbital at two photon energies, and beside its competing phases. Each crystal's energies are counted from its own valence top, or Fermi level if it has no gap, and lines are drawn 0.6 eV wide. The first two panels are scaled to the upper band, so a deeper peak may run off them.

### Wall times

Each is the whole time from the start to the converged result. Like runs can differ several times over from one machine to another.

```
VASP, r²SCAN, valence states, KV12Ag2Au9O36 (S420), 60 atoms, 500 eV, 4×4×2 k-points: 49.0 min on 16 virtual CPU cores (AMD EPYC)
VASP, LAK, valence states, KV12Ag2Au9O36 (S420), 60 atoms, 500 eV, 4×4×2 k-points: 309.2 min on 16 virtual CPU cores (AMD EPYC)
VASP, r²SCAN, valence states, V3AgO8, 24 atoms, 500 eV, 8×4×3 k-points: 7.3 min on 16 virtual CPU cores (AMD EPYC)
VASP, LAK, valence states, V3AgO8, 24 atoms, 500 eV, 8×4×3 k-points: 10.5 min on 16 virtual CPU cores (AMD EPYC)
VASP, r²SCAN, valence states, K2V8O21, 31 atoms, 500 eV, 8×4×2 k-points: 15.6 min on 16 virtual CPU cores (AMD EPYC)
VASP, LAK, valence states, K2V8O21, 31 atoms, 500 eV, 8×4×2 k-points: 13.1 min on 16 virtual CPU cores (AMD EPYC)
VASP, r²SCAN, valence states, Au2O3, 10 atoms, 500 eV, 8×5×4 k-points: 2.0 min on 16 virtual CPU cores (AMD EPYC)
VASP, LAK, valence states, Au2O3, 10 atoms, 500 eV, 8×5×4 k-points: 3.2 min on 16 virtual CPU cores (AMD EPYC)
VASP, r²SCAN, valence states, V2O5, 14 atoms, 500 eV, 8×7×3 k-points: 1.9 min on 16 virtual CPU cores (AMD EPYC)
VASP, LAK, valence states, V2O5, 14 atoms, 500 eV, 8×7×3 k-points: 2.3 min on 16 virtual CPU cores (AMD EPYC)
VASP, r²SCAN, valence states, Au, 1 atoms, 500 eV, 16×16×16 k-points: 0.23 min on 16 virtual CPU cores (AMD EPYC)
VASP, LAK, valence states, Au, 1 atoms, 500 eV, 16×16×16 k-points: 0.47 min on 16 virtual CPU cores (Intel(R) Xeon(R) Processor @ 2.80GHz)
```

## Surface energies, cleavage and equilibrium shape of KV₁₂Ag₂Au₉O₃₆, polymorph S420

### Set-up

The slabs are cut from polymorph S420, as DFT relaxed it. Miller indices refer to the conventional P1 cell with a = 8.767, b = 9.452 and c = 13.372 Å, α = 71.2°, β = 89.8° and γ = 62.5°.

A face's energy γ is what it costs to make a unit of its area, found from a slab with two faces: γ = (E_slab − N e_crystal)/2A, where the slab has N atoms and A is the area of one side. It sets which faces a crystal shows, where it cleaves, and how much small particles or thin films pay for their surface.

The many faces and cuts are ranked first in PET-MAD, an open machine-learned potential trained on r²SCAN, with the D3 dispersion correction added. The faces tried are the lattice's densest planes and those whose planes of atoms lie furthest apart. Each is cut between every two planes of atoms, through a plane whose atoms can be shared between the two sides, and along the path that breaks the weakest bonds, which needn't be flat. Every slab has the crystal's own composition. The lowest cuts are relaxed with their middle held, first in their own symmetry and then after a random shake of 0.1 Å.

### The ranking in PET-MAD

| Face | Spacing of lattice planes (Å) | Widest empty space between planes of atoms (Å) | Faces of its kind, with their opposites |
| --- | --- | --- | --- |
| (001) | 12.47 | 0.53 | 2 |
| (011) | 8.06 | 0.44 | 2 |
| (010) | 7.82 | 0.40 | 2 |
| (100) | 7.66 | 0.84 | 2 |
| (110) | 7.63 | 0.83 | 2 |
| (111) | 7.11 | 1.37 | 2 |
| (1 0 −1) | 7.09 | 1.18 | 2 |
| (101) | 6.08 | 0.33 | 2 |
| (012) | 6.06 | 1.29 | 2 |
| (1 1 −1) | 6.04 | 0.33 | 2 |
| (0 1 −1) | 5.75 | 1.25 | 2 |

For the cuts that were relaxed the program returned the following, with energies in J/m². Each relaxation has at most 90 steps, and a shake is kept only if it gains over 0.02 J/m² and 4%. A result is rejected if an atom moves over 3 Å, atoms come too close, the slab swells by 2.4 Å or its surface energy falls below −0.03 J/m², which may also drop a real reconstruction. Broken bonds are counted for one surface cell, whose area is given. A bond's cutoff is put in the widest gap among that pair's distances in the crystal, between 1.15 and 1.4 times the shortest, which gives 3.05 Å for Ag–O, 2.49 Å for Au–O, 3.34 Å for K–O and 2.04 Å for V–O.

| Face | Atoms | Area (Å²) | Like sides | Broken bonds | Largest move (Å) | As cut | Relaxed | Shaken |
| --- | --- | --- | --- | --- | --- | --- | --- | --- |
| (111) | 120 | 128.9 | no | 5 Au–O, 3 K–O, 3 Ag–O | 1.19 | 0.907 | 0.456 | 0.456 |
| (1 0 −1) | 120 | 129.2 | no | 4 Au–O, 1 K–O, 2 Ag–O | 1.49 | 0.791 | 0.545 | 0.545 |
| (110) | 120 | 120.0 | no | 1 Au–O, 2 V–O, 2 Ag–O, 3 K–O | 1.33 | 0.972 | 0.600 | 0.595 |
| (111) | 120 | 128.9 | no | 4 Au–O, 1 K–O, 2 Ag–O | 1.66 | 0.783 | 0.604 | 0.604 |
| (100) | 120 | 119.7 | no | 2 V–O, 1 K–O, 2 Ag–O | 0.98 | 0.839 | 0.610 | 0.611 |
| (001) | 60 | 73.5 | no | 2 Au–O, 2 V–O, 1 K–O, 4 Ag–O | 2.89 | 1.696 | 0.627 | 0.626 |
| (100) | 120 | 119.7 | no | 1 Au–O, 2 V–O, 1 K–O, 3 Ag–O | 2.83 | 1.050 | 0.627 | 0.623 |
| (001) | 120 | 147.0 | no | 8 Ag–O, 4 V–O, 6 K–O, 2 Au–O | 2.66 | 1.573 | 0.635 | 0.635 |
| (001) | 60 | 73.5 | no | 4 Ag–O, 2 V–O, 3 K–O, 1 Au–O | 2.66 | 1.573 | 0.635 | 0.635 |
| (010) | 120 | 117.2 | no | 4 V–O, 2 Au–O, 5 Ag–O, 1 K–O | 2.80 | 1.665 | 0.672 | 0.663 |
| (110) | 120 | 120.0 | no | 1 Au–O, 2 V–O, 2 Ag–O | 1.44 | 1.091 | 0.706 | 0.677 |
| (110) | 120 | 120.0 | no | 1 Au–O, 2 V–O, 5 K–O, 2 Ag–O | 2.35 | 1.048 | 0.679 | 0.677 |
| (1 1 −1) | 120 | 151.7 | no | 4 V–O, 2 K–O, 2 Ag–O | 2.34 | 1.160 | 0.693 | 0.670 |
| (001) | 60 | 73.5 | no | 1 Au–O, 2 V–O, 2 K–O, 4 Ag–O | 2.17 | 1.571 | 0.725 | 0.725 |
| (111) | 120 | 128.9 | no | 5 Au–O, 3 K–O, 3 Ag–O | 1.14 | 1.063 | 0.736 | 0.736 |
| (0 1 −1) | 120 | 159.3 | no | 6 V–O | 2.90 | 1.419 | 0.739 (cut to 40 steps, as more were rejected) | rejected |
| (1 0 −1) | 120 | 129.2 | no | 5 Au–O, 3 K–O, 3 Ag–O | 1.00 | 0.998 | 0.758 | 0.758 |
| (010) | 120 | 117.2 | no | 4 V–O, 2 K–O, 4 Ag–O, 2 Au–O | 2.75 | 1.694 | 0.762 | 0.755 |
| (010) | 120 | 117.2 | no | 4 V–O, 2 K–O, 1 Au–O, 5 Ag–O | 2.96 | 1.610 | 0.846 | 0.807 |
| (011) | 120 | 113.7 | no | 2 V–O, 2 K–O, 4 Ag–O, 5 Au–O | 2.96 | 1.710 | 0.813 | 0.800 |
| (001) | 60 | 73.5 | no | 2 V–O, 5 Ag–O, 4 K–O, 1 Au–O | 2.70 | 1.711 | 0.815 | 0.815 |
| (111) | 120 | 128.9 | no | 1 V–O, 1 K–O, 5 Au–O, 2 Ag–O | 2.38 | 1.313 | 0.859 | 0.822 |
| (101) | 120 | 150.8 | no | 3 Ag–O, 4 V–O, 1 K–O | 1.23 | 1.186 | 0.832 (cut to 40 steps, as more were rejected) | rejected |
| (101) | 120 | 150.8 | no | 4 V–O, 4 Ag–O, 1 Au–O, 1 K–O | 2.14 | 1.364 | 0.833 | 0.828 |
| (011) | 120 | 113.7 | no | 4 K–O, 3 Au–O, 4 V–O, 4 Ag–O | 2.83 | 1.949 | 0.833 | 0.827 |
| (001) | 60 | 73.5 | no | 2 V–O, 5 Ag–O, 4 K–O, 1 Au–O | 2.06 | 1.701 | 0.838 | 0.838 |
| (1 0 −1) | 120 | 129.2 | no | 3 Au–O, 1 V–O, 1 K–O, 2 Ag–O | 1.38 | 1.063 | 0.843 (cut to 40 steps, as more were rejected) | rejected |
| (010) | 120 | 117.2 | no | 4 V–O, 4 K–O, 1 Au–O, 4 Ag–O | 2.27 | 1.663 | 0.846 | 0.845 |
| (1 1 −1) | 120 | 151.7 | no | 4 V–O, 1 K–O, 3 Ag–O | 2.44 | 1.300 | 0.880 (cut to 40 steps, as more were rejected) | rejected |
| (110) | 120 | 120.0 | no | 2 Au–O, 2 V–O, 2 Ag–O | 2.35 | 1.215 | 0.916 (cut to 40 steps, as more were rejected) | rejected |
| (101) | 120 | 150.8 | no | 4 V–O, 3 Ag–O, 2 Au–O | 2.13 | 1.396 | 0.929 | 0.902 |
| (0 1 −1) | 120 | 159.3 | no | 1 Ag–O, 6 V–O | 2.59 | 1.465 | 0.969 (cut to 40 steps, as more were rejected) | rejected |
| (011) | 120 | 113.7 | no | 3 Au–O, 4 V–O, 4 Ag–O, 4 K–O | 2.35 | 1.965 | 0.989 | 0.977 |
| (0 1 −1) | 120 | 159.3 | no | 6 V–O, 2 K–O, 2 Ag–O | 1.24 | 1.429 | 1.003 (cut to 15 steps, as more were rejected) | rejected |
| (012) | 120 | 151.3 | no | 9 Au–O, 4 K–O, 5 Ag–O | 2.72 | 1.648 | 1.046 | 1.041 |
| (011) | 120 | 113.7 | no | 2 V–O, 5 Au–O, 4 K–O, 4 Ag–O | 2.27 | 1.827 | 1.076 (cut to 40 steps, as more were rejected) | rejected |
| (012) | 120 | 151.3 | no | 2 K–O, 4 Ag–O, 8 Au–O | 0.53 | 1.250 | 1.090 | 1.089 |
| (012) | 120 | 151.3 | no | 4 K–O, 9 Au–O, 5 Ag–O | 2.63 | 1.694 | 1.125 | 1.118 |
| (1 1 −1) | 120 | 151.7 | no | 4 V–O, 2 Au–O, 2 Ag–O | 1.13 | 1.423 | 1.151 (cut to 40 steps, as more were rejected) | rejected |
| (012) | 120 | 151.3 | no | 9 Au–O, 5 Ag–O, 4 K–O | 0.97 | 1.557 | 1.245 (cut to 15 steps, as more were rejected) | rejected |

A face's best cut is its lowest, though a tie within 5% goes to one with like sides, and then to the one with fewest atoms. The whole ranking took 31 minutes on a machine with 16 CPU cores.

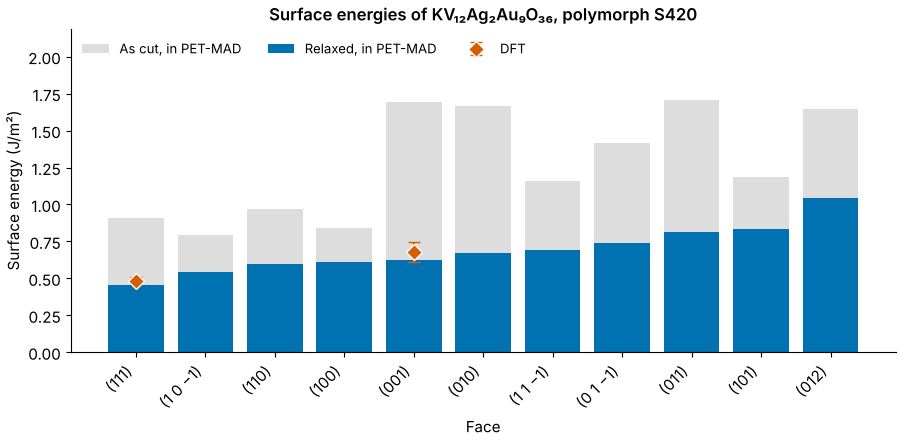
The energy of each face's best cut, before and after relaxing in PET-MAD, and in DFT for the faces that were run there, with their numerical errors where those are larger than the markers.

### The equilibrium shape

By Wulff's construction, the shape of least surface energy for its volume has each face at a distance from the centre in proportion to its γ. A face whose plane lies outside the others' doesn't appear. Where a slab's sides differ, both get their mean energy.

| Face | γ (J/m²) | Share of the area |
| --- | --- | --- |
| (111) | 0.456 | 29% |
| (1 0 −1) | 0.545 | 21% |
| (110) | 0.600 | 5% |
| (100) | 0.610 | 8% |
| (001) | 0.627 | 15% |
| (010) | 0.672 | 14% |
| (1 1 −1) | 0.693 | 3% |
| (0 1 −1) | 0.739 | 3% |
| (011) | 0.813 | 1% |
| (101) | 0.832 | none |
| (012) | 1.046 | none |

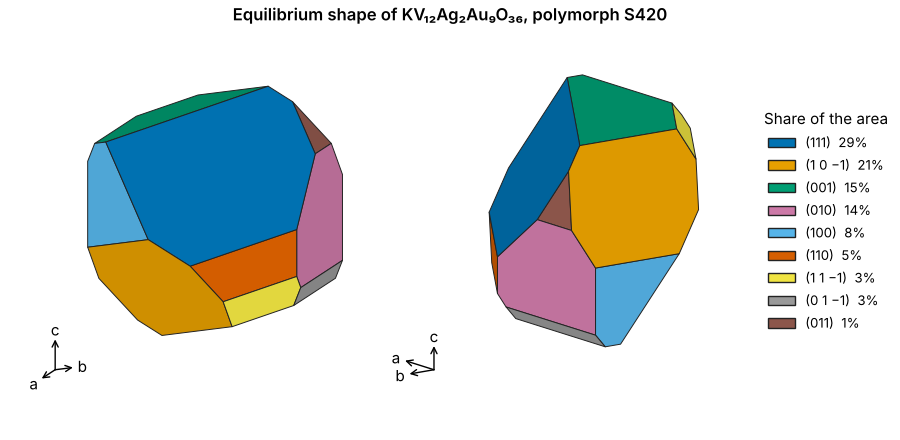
The equilibrium shape by Wulff's construction from PET-MAD's surface energies, seen from two directions. Faces that symmetry makes equal share a colour with their opposites, and the arrows are the cell's edges.

The mean over the area is Σ share × γ = 0.570 J/m², and the faces' spread about it is 16% of that. With the distances in units of γ, the shape has an area of 6.034 and a volume of 1.147, so its shape factor A/V^(2/3) is 5.51, against (36π)^(1/3) = 4.84 for a sphere. The crystal has 15.27 Å³ an atom, so a particle whose volume is that of a cube of side L has a surface energy per atom of 35.58 meV/Å² × 5.51 × 15.27 Å³/L, which is 60 meV for 5 nm, 15 meV for 20 nm and 3 meV for 100 nm.

### Slabs in DFT

The faces (111) and (001) are calculated in r²SCAN+rVV10, in VASP with a 600 eV cutoff. Each run starts from PET-MAD's slab. After each DFT point, the next geometry is the least of PET-MAD's energy with its slope corrected to DFT's forces, within 0.2 Å.

#### The (111) face

The slab has 120 atoms in 2 repeats of the crystal, and as cut is 16.1 Å thick between its outermost atoms, with 15.6 Å of vacuum. Its surface cell is 9.468 by 13.664 Å at 94.8°, with an area of 128.92 Å², and its k-mesh is 3×2×1. The cut breaks 5 Au–O bonds, 3 K–O bonds and 3 Ag–O bonds in each surface cell. For speed the projectors are applied in real space, here and in the crystal's run. Its two sides differ, so a dipole correction is applied, and the energy is the mean of the two. The 53 atoms nearest the middle are held.

The crystal itself is calculated first, in a cell with the same surface vectors and a 3×2×3 mesh, so that errors of the mesh cancel. VASP printed:

```
  FREE ENERGIE OF THE ION-ELECTRON SYSTEM (eV)
  ---------------------------------------------------
  free  energy   TOTEN  =      -996.49194020 eV

  energy  without entropy=     -996.49194020  energy(sigma->0) =     -996.49194020

 POSITION                                       TOTAL-FORCE (eV/Angst)
 -----------------------------------------------------------------------------------
      5.99976     -2.42365      5.60784         0.002549      0.002640      0.003886
      1.70647      1.14780      0.87846        -0.009038     -0.005144     -0.005458
     -2.12050      9.26259      3.79730         0.000013     -0.003262      0.006499
     -2.22202      0.09468      6.01329        -0.011821     -0.003391     -0.002808
      0.30351      7.61300      2.75234         0.007835      0.002972      0.001341
     -0.67925     -2.32859      5.79905        -0.007271     -0.003198     -0.003293
      2.52867      7.33313      1.12159         0.007887     -0.001983      0.005747
     -1.93412      2.12778      4.03617        -0.013094     -0.016153      0.001944
      0.74936      9.58350      0.89089         0.010124     -0.003053      0.002330
      2.41612      9.20736      3.25334         0.011308     -0.006955     -0.004827
      0.63598      4.08833      6.42291         0.002608     -0.003254      0.008721
      1.72859     12.15620      1.67007        -0.007406     -0.004871     -0.003902
     -0.98472      6.34269      5.32353         0.006181     -0.002987      0.006179
      3.76104     10.16616      0.70979         0.000993     -0.001253      0.004498
      1.79502      4.92355      3.80972         0.011893      0.002203      0.030301
     -0.09311      8.93242      5.75003        -0.003036      0.002193      0.001048
      4.19750      3.19054      3.28847         0.005142      0.000222      0.005061
      1.81587      6.79603      5.89937         0.003722     -0.005919     -0.012460
      6.19680      2.90373      1.32237        -0.001537     -0.002679      0.001684
     -0.01513     10.86849      3.69464         0.000308     -0.004831     -0.000568
      4.49387      5.18048      1.30959        -0.002435      0.005501      0.005626
      6.31967      4.82647      3.43860         0.006390     -0.002309     -0.014236
      3.62643     -0.74529      6.12906         0.006733      0.000889      0.004325
      5.25325      7.82429      1.83042         0.003302     -0.000199      0.003153
      2.70006      1.99613      5.60094         0.015998      0.012858      0.003738
      7.67171      6.05228      0.84887        -0.018979     -0.013514     -0.037907
      5.40587      0.51589      3.96210         0.013857     -0.001892      0.011342
      3.75847      4.68596      5.88534        -0.007233     -0.006531     -0.002567
      6.37441     12.10036      3.05933         0.020010      0.014091      0.005292
      5.53423      2.43285      6.02366        -0.010330     -0.002150     -0.004587
     -1.04596     11.82678      1.09795         0.006688     -0.001043      0.001995
      3.82113      6.64614      3.88855        -0.008175     -0.005248     -0.000458
      7.80808      0.50359      1.12925         0.001860      0.006394      0.002244
      0.16061      0.11325      3.22620        -0.003934     -0.009991     -0.011067
     -3.07056      8.62030      6.25144         0.006860      0.002761     -0.006055
     -0.48028      3.08649      1.21186        -0.004211      0.012888     -0.006244
      7.49366      9.00006      1.24171         0.002543      0.000090     -0.000320
     -2.19991     -1.66214      6.33548         0.017148      0.003511      0.004458
     -3.04372      1.28260      4.99901         0.013275      0.019955     -0.017685
      1.53705      8.44418      2.07545        -0.030491     -0.004652      0.001202
      4.27368      6.91587      0.94410        -0.006965      0.000379     -0.011188
      0.08680      7.24621      6.18359        -0.008169      0.003548     -0.001086
     -1.07741     10.04100      4.74256        -0.000287      0.008402     -0.000801
      5.32787      4.05369      2.36901        -0.012405     -0.001647     -0.007720
      7.67759      2.21803      0.68573        -0.001060     -0.013736     -0.000822
      3.84175      2.94065      6.34470        -0.004391      0.005156      0.037638
      2.76741      5.74424      4.84974         0.003045      0.012487     -0.015982
     -0.81257     -0.66065      2.15017        -0.026432     -0.012450     -0.000433
      0.63479     11.35756      0.74406        -0.007007      0.005502     -0.000233
     -1.21681      5.97941      3.05134         0.003888      0.002561      0.012517
     -2.90073      5.05939      5.75869         0.007131      0.000333      0.005298
      0.66880      3.92582      2.55438         0.001322      0.002533     -0.001453
     -0.62423      3.10399      5.20679         0.005570     -0.000497     -0.007225
      4.12471     -0.47159      2.83601         0.004614      0.000018     -0.001379
      2.95732      2.14336      2.09159        -0.005359      0.000339      0.000962
      2.39146     -1.72983      4.89961        -0.002207     -0.000929     -0.002579
      1.43162      1.05431      4.41587        -0.003857      0.004853      0.003848
      5.00964     11.16668      1.92151         0.003379     -0.002726      0.003729
      5.11451      7.66886      5.02894         0.001332      0.015141     -0.002567
      3.64871     10.20028      4.41409         0.001618     -0.001974      0.001306
 -----------------------------------------------------------------------------------
    total drift:                               -0.000516     -0.002695      0.012369
```

Its 60 atoms have −996.4919 eV, or −16.60820 eV each, and its largest force is 0.044 eV/Å. Those leftover forces are taken off the slab's, and the work that they do is added back to its energy, so that only the face moves the atoms.

The slab's point 1:

```
       N       E                     dE             d eps       ncg     rms          rms(c)
DAV:   1    -0.198647584201E+04   -0.19865E+04   -0.26330E+01 10365   0.261E+01    0.165E+01
DAV:   2    -0.198505751526E+04    0.14183E+01   -0.31971E+00 11040   0.175E+01    0.146E+01
DAV:   3    -0.198507707145E+04   -0.19556E-01   -0.63290E-01 11280   0.416E+00    0.127E+01
DAV:   4    -0.198508244632E+04   -0.53749E-02   -0.63304E-01 11460   0.423E+00    0.409E+00
DAV:   5    -0.198508740244E+04   -0.49561E-02   -0.19419E-01 11325   0.192E+00    0.135E+00
DAV:   6    -0.198505273768E+04    0.34665E-01   -0.75700E-02  9975   0.215E+00    0.435E-01
DAV:   7    -0.198505499333E+04   -0.22557E-02   -0.51223E-02 11400   0.739E-01    0.261E-01
DAV:   8    -0.198505501420E+04   -0.20873E-04   -0.40594E-03 10800   0.362E-01    0.171E-01
DAV:   9    -0.198505508638E+04   -0.72175E-04   -0.10360E-03  9195   0.142E-01    0.128E-01
DAV:  10    -0.198505519717E+04   -0.11079E-03   -0.14105E-04  5415   0.625E-02    0.775E-02
DAV:  11    -0.198505533247E+04   -0.13530E-03   -0.31296E-04  7080   0.632E-02    0.245E-02
DAV:  12    -0.198505538172E+04   -0.49257E-04   -0.66628E-05  4620   0.532E-02    0.255E-02
DAV:  13    -0.198505542467E+04   -0.42948E-04   -0.31643E-05  4500   0.372E-02    0.199E-02
DAV:  14    -0.198505557131E+04   -0.14664E-03   -0.28019E-05  4500   0.388E-02    0.161E-02
DAV:  15    -0.198505574488E+04   -0.17357E-03   -0.38199E-05  4530   0.359E-02    0.137E-02
DAV:  16    -0.198505577904E+04   -0.34155E-04   -0.36917E-05  4410   0.434E-02
   1 F= -.19850558E+04 E0= -.19850558E+04  d E =-.261349E-84

  FREE ENERGIE OF THE ION-ELECTRON SYSTEM (eV)
  ---------------------------------------------------
  free  energy   TOTEN  =     -1985.05577904 eV

  energy  without entropy=    -1985.05577904  energy(sigma->0) =    -1985.05577904

 dipolmoment           0.000000      0.000000     -0.057345 electrons x Angstroem

 POSITION                                       TOTAL-FORCE (eV/Angst)
 -----------------------------------------------------------------------------------
      7.90906      2.44119      7.63232         0.018116     -0.067488      0.093167
      0.85754     11.77852      7.82451        -0.075821      0.041853     -0.026472
      5.23165      8.10904      8.21787        -0.079735      0.024342      0.115758
      0.85577      9.81511      9.70383        -0.037322      0.130016     -0.024827
      8.36547     12.00127      9.76339         0.194432     -0.054476     -0.003401
      2.81008      7.73532      9.62844        -0.039558      0.041093      0.099742
      7.86425      0.73777      9.80455         0.005158      0.053463     -0.015637
      0.07765      3.06030      9.60474         0.027975      0.058019     -0.021149
      5.31714      6.02570      9.94176        -0.018201      0.054150      0.021641
      6.70561      3.52809      9.84773         0.148468     -0.125551     -0.015853
      1.74598     12.53234     10.21551        -0.045684     -0.058213      0.088667
      5.16283      8.73968     10.76965         0.018116      0.113071      0.146719
      0.40472      7.49211     11.00884         0.004792      0.036152      0.080392
      6.31257     12.41192     11.73606        -0.000232      0.002709     -0.041657
      0.25368      0.26913     11.82987        -0.150267     -0.169405     -0.137348
      2.37011      9.18457     12.02449        -0.028608     -0.058965     -0.068716
      4.36949      3.78269     11.31676        -0.015391     -0.049465      0.037858
      6.63237      5.03102     12.21222         0.114360      0.094868      0.079707
     -0.02884     10.89998     12.47670        -0.024833     -0.006865     -0.009506
      7.45828      9.18620     12.50348        -0.012494     -0.061596     -0.017046
      1.75768      4.90279     12.61770         0.030100      0.081455      0.067851
      3.82113      6.64615     12.64813         0.018871     -0.014128     -0.049881
      5.40587      0.51589     12.72168        -0.092568      0.120447      0.217368
      7.53434      2.12778     12.79575        -0.029220      0.017932      0.159093
      8.48374      6.34269     14.08311         0.267325      0.207538      0.296543
      2.70006      1.99613     14.36052        -0.033491     -0.094375      0.125377
      4.85629     11.19217     14.36742         0.124035      0.121610      0.171683
     -0.09311      8.93242     14.50961         0.102094     -0.072872      0.083637
      7.64574     11.28724     14.55863        -0.293182      0.082062      0.046875
      3.75847      4.68596     14.64492         0.113953     -0.279836      0.035613
      1.81587      6.79603     14.65895        -0.053338      0.062632      0.113630
      7.24644      0.09468     14.77287         0.021072     -0.077925      0.098703
      5.53423      2.43285     14.78324        -0.280993      0.162552     -0.006061
      2.48296     12.87054     14.88864         0.014283      0.003071      0.115190
      6.39790      8.62030     15.01102         0.016148      0.019423      0.131574
      0.63598      4.08833     15.18249        -0.015620     -0.045067      0.310300
     -0.31390      7.04858     16.57801         0.000382      0.002954      0.263121
      3.59677      2.93470     16.71709        -0.045142      0.011845     -0.106363
      5.95651     11.64605     16.74668         0.002302     -0.019035      0.188420
      6.14287      6.46592     16.75911        -0.083926     -0.028057      0.124218
      4.34756      8.70920     16.96617         0.063763     -0.153768      0.177150
      7.92218      4.21555     16.98981         0.165871     -0.049694      0.192612
      2.58966     11.00183     16.99747         0.081583     -0.092834      0.149300
      3.76977     13.58473     17.08007        -0.030479     -0.003301     -0.026264
      0.41893      2.06290     17.17781        -0.205424      0.123569      0.015434
      0.97838     13.40197     17.19059         0.051644      0.051376      0.174589
      7.12211      9.03863     17.53829        -0.034593      0.078715      0.099119
      1.17830      4.70671     17.69864         0.093869      0.102369      0.232652
      5.69702      4.49543     18.62056        -0.117621     -0.006184      0.095168
      2.29946      8.98278     18.92755         0.063690     -0.119982     -0.019731
      4.47676     10.55901     19.07454        -0.047493      0.014930     -0.026085
      7.78689      6.19822     19.06589        -0.009200     -0.110918     -0.078947
      0.13627      0.06455     19.15915        -0.031261     -0.042153      0.014122
      2.17824      1.82486     19.26247         0.036501      0.004117     -0.016266
      4.99510      7.45049     20.13587         0.062969      0.071927     -0.066238
      2.89561      5.74362     19.92779        -0.198527     -0.104153      0.006941
      7.18811      1.78855     19.75392         0.034587     -0.021718      0.115001
      8.90101      3.83082     20.48939         0.077262      0.037681     -0.116622
      0.25298     10.93303     19.80138         0.074020      0.075965      0.116428
      2.49521     12.43769     20.16947        -0.062575     -0.052718      0.101667
      4.15637      2.58780     21.41568        -0.041127     -0.028587      0.016963
      6.86318     12.34326     21.62670         0.083274      0.098140     -0.006075
      0.21511      8.06915     21.93100        -0.014123     -0.045603     -0.007337
      4.87849      5.31374     21.92500        -0.145042     -0.004277     -0.101646
      3.05753      7.53594     22.10183        -0.200462      0.090983     -0.033071
      9.14868      1.42542     21.80870         0.056615     -0.065310     -0.002504
      6.84088      3.09937     22.20182         0.153670     -0.086669     -0.175876
      1.97949     10.34275     21.92675        -0.074718     -0.109868      0.005720
      0.27799     12.64343     21.97649        -0.050322     -0.009789     -0.033669
      4.72583      3.45643     23.93177         0.008036     -0.086996     -0.031567
      7.91741     13.25750     23.90270        -0.049564     -0.030275     -0.153556
      1.58361      8.69074     24.10410        -0.030597      0.066520     -0.018030
      7.76295      8.89040      9.56674        -0.015052     -0.011242     -0.039897
      3.41871      5.88248     17.10993         0.013167      0.027715      0.242835
      7.99981      2.44795      9.20654        -0.143264      0.004219     -0.051178
      0.63486     11.58165      9.37443        -0.041409     -0.009707     -0.011590
      4.60688      7.64316      9.61327         0.139189     -0.143786     -0.256515
      1.63470      8.55017     10.65387        -0.028514     -0.055488     -0.009826
      7.50384     13.14823     10.78558        -0.100100      0.026093      0.115382
      5.74417      4.58255     10.84618        -0.240252     -0.077622     -0.047980
      8.39106     10.04100     13.50214         0.494034     -0.169524     -0.318291
      2.76741      5.74424     13.60932        -0.059829      0.099270     -0.406407
      6.42474      1.28260     13.75859         0.273585     -0.082381     -0.360402
      0.08680      7.24621     14.94317        -0.041885     -0.024415     -0.232812
      6.12508     11.95369     15.09507        -0.020789      0.099792     -0.174041
      3.84175      2.94065     15.10429         0.206290      0.156701      0.360892
      2.45917     12.71628     16.55395         0.153681      0.043023     -0.305718
      6.02831      8.23998     16.61228        -0.025485     -0.028519     -0.723867
      0.19874      3.79829     16.81232        -0.282493     -0.318145     -0.974250
      6.93057      5.32660     17.94367        -0.117791      0.157599     -0.019172
      3.43747      9.83759     18.01839        -0.081928     -0.011359      0.010567
      1.25292      0.93611     18.23723        -0.502724     -0.100593     -0.501412
      3.94842      6.52235     21.02018         0.349265      0.019598      0.104777
      7.99999      2.52450     21.01897        -0.151149      0.084875      0.097164
      1.24745     11.59135     20.96727         0.135935      0.103648     -0.145898
      5.13811      3.62399     22.41987         0.042440      0.099115      0.078885
      1.69145      8.65140     22.53364         0.224713      0.050692      0.093574
      8.09223     13.27020     22.33497        -0.059830     -0.030950      0.065452
      8.44435      6.11611     11.74899         0.040493     -0.105425     -0.023224
      6.56773      5.05939     14.51827         0.001759     -0.004962     -0.123680
      4.17670      2.86183     18.91956         0.178255      0.130952      0.056672
      1.81367      2.37394     21.52218        -0.015422      0.013124      0.075233
      5.58318     10.64628     11.17056         0.101462      0.073127     -0.070232
      3.02923      2.18555     11.35261         0.149823      0.093029      0.023535
      0.83498      3.92199     11.17442         0.000705     -0.054499      0.018826
      2.97313     13.28978     11.50938         0.026398      0.005286     -0.044928
      3.64871     10.20028     13.17367        -0.669137     -0.265912     -0.156051
      1.43162      1.05431     13.17545         0.032333      0.132251     -0.176143
      1.24799     11.88599     13.65919         0.133568      0.123069      0.003073
      5.11451      7.66886     13.78852        -0.069297     -0.002325     -0.010571
      8.84424      3.10399     13.96637        -0.065040     -0.063396     -0.109106
      0.93469      8.04910     17.78973        -0.025440      0.004530      0.024414
      7.20736     12.64161     17.95980         0.018140      0.042438      0.069947
      6.06231      0.80824     18.42260         0.324982      0.269330      0.557093
      8.37476     10.02665     18.70423         0.137249     -0.059314      0.116864
      8.78872      7.15729     20.46085        -0.021459      0.081420     -0.018961
      5.72035     11.45339     20.32011        -0.026309     -0.007193      0.005864
      6.61067      8.84310     20.41788        -0.078216     -0.117702     -0.042955
      1.14074      4.86695     20.33956         0.084027     -0.039034     -0.094341
      4.07081      0.62975     20.89791         0.070741     -0.008836     -0.039913
 -----------------------------------------------------------------------------------
    total drift:                                0.002730     -0.005722     -0.137148
```

The slab's point 2, which is its lowest:

```
       N       E                     dE             d eps       ncg     rms          rms(c)
DAV:   1    -0.192947561791E+04   -0.19295E+04   -0.33741E+03  9885   0.248E+02    0.675E+01
DAV:   2    -0.198146121668E+04   -0.51986E+02   -0.51351E+02 10860   0.725E+01    0.104E+01
DAV:   3    -0.198490472783E+04   -0.34435E+01   -0.34411E+01 11400   0.221E+01    0.117E+01
DAV:   4    -0.198518812347E+04   -0.28340E+00   -0.41117E+00 11445   0.796E+00    0.103E+01
DAV:   5    -0.198516111396E+04    0.27010E-01   -0.80909E-01 11205   0.325E+00    0.814E+00
DAV:   6    -0.198512608835E+04    0.35026E-01   -0.35694E-01 11115   0.244E+00    0.408E+00
DAV:   7    -0.198515873233E+04   -0.32644E-01   -0.21761E-01 11295   0.135E+00    0.154E+00
DAV:   8    -0.198516379421E+04   -0.50619E-02   -0.42398E-02 11400   0.660E-01    0.944E-01
DAV:   9    -0.198516413847E+04   -0.34426E-03   -0.11674E-02 11250   0.428E-01    0.434E-01
DAV:  10    -0.198516319660E+04    0.94187E-03   -0.97065E-03 11265   0.326E-01    0.237E-01
DAV:  11    -0.198516365436E+04   -0.45776E-03   -0.33605E-03 11115   0.207E-01    0.163E-01
DAV:  12    -0.198516385272E+04   -0.19836E-03   -0.54963E-04  8550   0.733E-02    0.126E-01
DAV:  13    -0.198516407256E+04   -0.21984E-03   -0.13265E-04  5895   0.509E-02    0.697E-02
DAV:  14    -0.198516436083E+04   -0.28827E-03   -0.23985E-04  7500   0.489E-02    0.190E-02
DAV:  15    -0.198516438607E+04   -0.25236E-04   -0.33229E-05  4665   0.356E-02
   1 F= -.19851644E+04 E0= -.19851644E+04  d E =-.474575E-64

  FREE ENERGIE OF THE ION-ELECTRON SYSTEM (eV)
  ---------------------------------------------------
  free  energy   TOTEN  =     -1985.16438607 eV

  energy  without entropy=    -1985.16438607  energy(sigma->0) =    -1985.16438607

 dipolmoment           0.000000      0.000000     -0.063298 electrons x Angstroem

 POSITION                                       TOTAL-FORCE (eV/Angst)
 -----------------------------------------------------------------------------------
      7.86229      2.40342      7.67174        -0.000631      0.006671     -0.010478
      0.84536     11.84042      7.85912        -0.009572      0.007264      0.006925
      5.19130      8.11680      8.22877         0.002544     -0.004157      0.002690
      0.82228      9.77844      9.66120         0.009922     -0.006840     -0.003983
      8.36103     11.97192      9.80120         0.007001     -0.014638     -0.005168
      2.80289      7.70737      9.67279         0.013063     -0.010713     -0.003515
      7.86258      0.71409      9.83006         0.000682      0.004183      0.016144
      0.05715      3.05069      9.61752         0.014743     -0.015926     -0.012975
      5.31741      6.00066      9.92808         0.008222     -0.022336      0.010422
      6.67839      3.47327      9.91772         0.004511     -0.004980     -0.001192
      1.72007     12.42330     10.32833        -0.010087     -0.024265      0.003028
      5.17066      8.70800     10.78895         0.004770     -0.000170     -0.004744
      0.40113      7.49854     11.06531        -0.005763     -0.015126      0.018913
      6.26830     12.39277     11.74459         0.016932      0.011986     -0.009388
      0.22042      0.21922     11.87621         0.006599      0.005145      0.006313
      2.36529      9.21116     12.00585        -0.005527     -0.007489     -0.016046
      4.34444      3.81792     11.40190        -0.025414     -0.023870      0.009464
      6.62815      5.06214     12.21814         0.023289     -0.009164     -0.027067
     -0.03077     10.89757     12.47609         0.005464     -0.000883     -0.002225
      7.45854      9.18070     12.50787        -0.000906     -0.005070      0.001564
      1.76274      4.89407     12.62066         0.023546      0.002719      0.035876
      3.82113      6.64615     12.64813         0.005348      0.003182     -0.050815
      5.40587      0.51589     12.72168        -0.032634      0.130730      0.199183
      7.53434      2.12778     12.79575        -0.038645      0.023860      0.163972
      8.48374      6.34269     14.08311         0.286418      0.214505      0.304972
      2.70006      1.99613     14.36052        -0.039250     -0.068979      0.094246
      4.85629     11.19217     14.36742         0.126502      0.104688      0.183499
     -0.09311      8.93242     14.50961         0.123366     -0.093001      0.109160
      7.64574     11.28724     14.55863        -0.326149      0.111399      0.067068
      3.75847      4.68596     14.64492         0.116154     -0.280794      0.061722
      1.81587      6.79603     14.65895        -0.040099      0.045713      0.101021
      7.24644      0.09468     14.77287         0.001498     -0.030998      0.069100
      5.53423      2.43285     14.78324        -0.262829      0.153132     -0.017206
      2.48296     12.87054     14.88864         0.019542      0.006764      0.124110
      6.39790      8.62030     15.01102         0.008791      0.013151      0.150713
      0.63598      4.08833     15.18249        -0.015921     -0.046120      0.306767
     -0.31390      7.04858     16.57801         0.000735      0.002182      0.264144
      3.59677      2.93470     16.71709        -0.048197      0.016019     -0.112684
      5.95651     11.64605     16.74668        -0.008210     -0.030673      0.190862
      6.14287      6.46592     16.75911        -0.080762     -0.012997      0.123461
      4.34756      8.70920     16.96617         0.070646     -0.146521      0.183731
      7.92218      4.21555     16.98981         0.165383     -0.057948      0.147410
      2.58966     11.00183     16.99747         0.085993     -0.083622      0.146657
      3.76977     13.58473     17.08007        -0.024182      0.036721     -0.046084
      0.41893      2.06290     17.17781        -0.192821      0.151804      0.011588
      0.97838     13.40197     17.19059         0.051684      0.044268      0.161606
      7.12211      9.03863     17.53829        -0.019946      0.061493      0.108478
      1.17830      4.70671     17.69864         0.153050      0.153154      0.163020
      5.69702      4.49543     18.62056        -0.140207     -0.041471      0.131290
      2.29946      8.98278     18.92755         0.047954     -0.135551     -0.041725
      4.46372     10.55266     19.08701         0.003725     -0.009550     -0.010234
      7.80232      6.18462     19.06143         0.024799     -0.007124     -0.003821
      0.13579      0.06326     19.15711         0.007890      0.000914     -0.006140
      2.18902      1.80852     19.26776         0.012593      0.000796     -0.011725
      5.05174      7.40525     20.07986         0.037002      0.024933      0.002892
      2.93080      5.72879     19.94867         0.009991     -0.019258     -0.007284
      7.18816      1.72855     19.78458         0.027027      0.003286      0.032251
      8.95970      3.77004     20.28939         0.024271      0.005671     -0.089712
      0.25550     10.97075     19.78151         0.008503     -0.004156      0.004200
      2.52272     12.45182     20.16306        -0.003882     -0.013949     -0.000830
      4.23999      2.58547     21.42627         0.012648      0.005266      0.008862
      6.91299     12.39471     21.51809         0.021379      0.029281      0.014757
      0.25505      8.04956     21.92575        -0.012398     -0.026041     -0.009114
      4.85495      5.31869     21.97388         0.013021     -0.005714     -0.006709
      3.09427      7.58859     22.03912         0.010094      0.017242      0.017526
      9.21767      1.45959     21.78573        -0.012586     -0.025573      0.003562
      6.94411      3.20303     22.11876        -0.033688      0.013452      0.023512
      1.97052     10.35264     21.89520         0.000014      0.002860     -0.001346
      0.30128     12.66413     21.96709        -0.001347     -0.007551     -0.005402
      4.88705      3.37935     23.93462        -0.012803     -0.000573      0.075120
      7.86614     13.26463     23.84937         0.002087     -0.033731     -0.009385
      1.62919      8.72641     24.08773        -0.001499      0.003290      0.009000
      7.75190      8.82797      9.55721        -0.001870     -0.008670     -0.005607
      3.41871      5.88248     17.10993         0.028024      0.037247      0.239382
      7.97635      2.42216      9.24258         0.001033     -0.014827      0.008294
      0.61701     11.55473      9.39580        -0.003987     -0.002191      0.010289
      4.60053      7.61883      9.62433        -0.019432      0.026190      0.000242
      1.61786      8.54861     10.65866        -0.018235      0.000896      0.016137
      7.48259     13.11589     10.81447        -0.032826     -0.036292      0.025079
      5.72435      4.57585     10.87536         0.010386      0.019714      0.014668
      8.39106     10.04100     13.50214         0.454302     -0.273950     -0.331837
      2.76741      5.74424     13.60932        -0.019920      0.088473     -0.392978
      6.42474      1.28260     13.75859         0.305115     -0.077302     -0.293302
      0.08680      7.24621     14.94317        -0.078182      0.000133     -0.267301
      6.12508     11.95369     15.09507        -0.000763      0.051429     -0.181542
      3.84175      2.94065     15.10429         0.205196      0.189142      0.362921
      2.45917     12.71628     16.55395         0.139110      0.045319     -0.305942
      6.02831      8.23998     16.61228        -0.032921     -0.051006     -0.748666
      0.19874      3.79829     16.81232        -0.355471     -0.349313     -0.960618
      6.93057      5.32660     17.94367        -0.054547      0.131824     -0.060714
      3.43747      9.83759     18.01839        -0.187602     -0.087570     -0.047958
      1.25292      0.93611     18.23723        -0.437830     -0.117279     -0.444423
      3.99668      6.52726     21.01215        -0.033575     -0.030818      0.013586
      8.05972      2.52885     20.96053         0.006511      0.000759     -0.019203
      1.26143     11.61763     20.94355         0.002811      0.018849     -0.017638
      5.22307      3.63139     22.41804         0.043107      0.015662     -0.094181
      1.72366      8.66984     22.51631         0.012517     -0.005198     -0.026060
      8.11089     13.29703     22.29280        -0.000318      0.017710     -0.012724
      8.51592      6.01016     11.75470        -0.015302      0.031686      0.003868
      6.56773      5.05939     14.51827         0.005612      0.012642     -0.092882
      4.17670      2.86183     18.91956         0.166855      0.144505      0.050546
      1.89167      2.38310     21.55499        -0.012725      0.010021      0.021325
      5.58913     10.62040     11.15682        -0.002202     -0.015744     -0.001608
      3.11447      2.15203     11.38365        -0.021879      0.022271      0.018441
      0.85780      3.86994     11.18974         0.003088      0.001994      0.004213
      2.98567     13.24195     11.53596        -0.007989      0.033465     -0.019849
      3.64871     10.20028     13.17367        -0.662021     -0.231576     -0.203266
      1.43162      1.05431     13.17545        -0.063088      0.031010     -0.243136
      1.24799     11.88599     13.65919         0.088442      0.083259      0.010053
      5.11451      7.66886     13.78852        -0.066634      0.010826     -0.005770
      8.84424      3.10399     13.96637        -0.052021     -0.056815     -0.110332
      0.93469      8.04910     17.78973        -0.025790      0.003141      0.026333
      7.20736     12.64161     17.95980         0.021790      0.038572      0.026701
      6.06231      0.80824     18.42260         0.282726      0.140850      0.513711
      8.37476     10.02665     18.70423         0.244746      0.057180      0.158470
      8.81958      7.15481     20.44618         0.003322     -0.003077      0.005981
      5.72921     11.45117     20.29595        -0.014352      0.000545      0.003846
      6.61253      8.81875     20.39518        -0.017857     -0.011881     -0.018673
      1.19006      4.81988     20.27752        -0.012360      0.034925      0.015474
      4.13306      0.63593     20.88631         0.013567      0.003069      0.012842
 -----------------------------------------------------------------------------------
    total drift:                               -0.066720      0.073857     -0.029855
```

The whole job in r²SCAN+rVV10, with the crystal's run, took 121 minutes on a machine with 60 CPU cores. For each point the relaxation's driver returned the following. Its force is the largest on a free atom, after the crystal's are taken off.

| Point | Energy (eV) | Work added back (eV) | Largest force (eV/Å) | Surface energy (J/m²) | Expected further fall (J/m²) | Electronic cycles |
| --- | --- | --- | --- | --- | --- | --- |
| 1 | −1985.0558 | −0.0074 | 0.367 | 0.4922 | 0.0063 | 16 |
| 2 | −1985.1644 | −0.0051 | 0.106 | 0.4856 | 0.0006 | 15 |

At the lowest point, γ = (E_slab + W − N e_crystal)/2A = (−1985.1644 + (−0.0051) − 120 × (−16.60820))/(2 × 128.92) = 0.03031 eV/Å², or 0.486 J/m². PET-MAD gave 0.456. The largest force on a held atom is 1.08 eV/Å. The relaxation ends here, since a further step is expected to gain under 0.004 J/m².

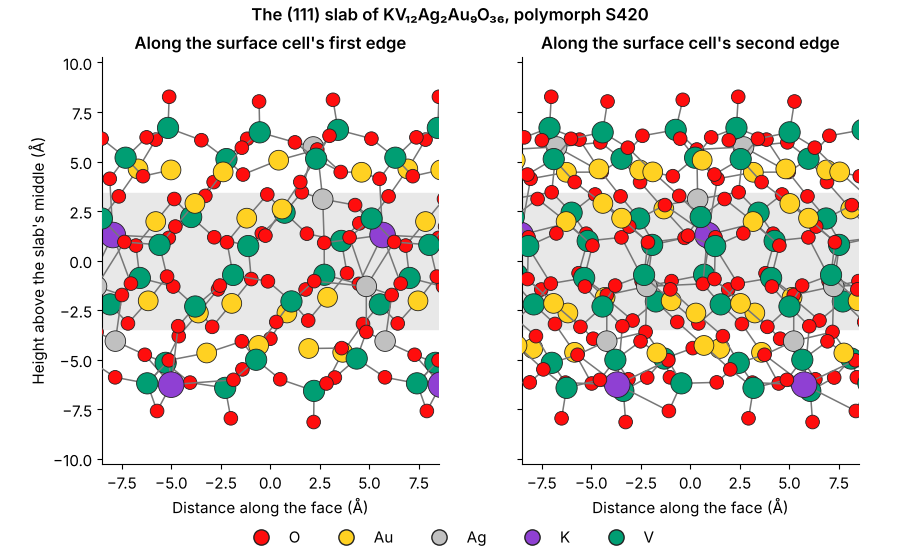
The (111) slab at its lowest point in DFT, seen edge on from two directions, with vacuum above and below. The grey band spans the atoms that were held where the crystal has them.

To test the thickness, the same cut is relaxed in PET-MAD with more repeats and a deeper skin of free atoms, in the cut's own symmetry. It returned:

| Atoms | Thickness (Å) | Energy (eV) | Crystal's energy per atom (eV) | γ (J/m²) |
| --- | --- | --- | --- | --- |
| 120 | 16.08 | −924.1589 | −7.762504 | 0.4562 |
| 180 | 23.18 | −1390.2958 | −7.762504 | 0.4322 |

Once relaxed it has O outermost. The atom that moved most is O 9, by 1.17 Å. The atoms are numbered in the order of VASP's output. In the table x and y lie in the face and z is the height above the slab's middle, all in Å. The move is from the atom's place in the crystal, and a positive outward move is away from the middle. Neighbours are counted out to the bonds' cutoffs.

| Atom | x | y | z | Move | Outward | Neighbours in the crystal, as cut and relaxed |
| --- | --- | --- | --- | --- | --- | --- |
| O 1 | 7.862 | 2.403 | −8.146 | 0.196 | +0.108 | 2, 1, 1 |
| O 2 | 0.845 | 11.840 | −7.959 | 0.194 | +0.043 | 2, 1, 1 |
| O 3 | 5.191 | 8.117 | −7.589 | 1.041 | −0.155 | 2, 1, 2 |
| O 4 | 0.822 | 9.778 | −6.156 | 0.208 | −0.011 | 4, 3, 3 |
| O 5 | 8.361 | 11.972 | −6.016 | 0.167 | +0.056 | 3, 3, 3 |
| O 6 | 2.803 | 7.707 | −6.145 | 0.509 | +0.208 | 3, 2, 2 |
| O 7 | 7.863 | 0.714 | −5.988 | 0.225 | +0.059 | 2, 2, 2 |
| O 8 | 9.526 | 3.051 | −6.200 | 0.644 | +0.354 | 2, 2, 2 |
| O 9 | 5.317 | 6.001 | −5.890 | 1.171 | +0.141 | 2, 2, 2 |
| O 10 | 6.678 | 3.473 | −5.900 | 0.764 | +0.164 | 2, 2, 2 |
| O 11 | 1.720 | 12.423 | −5.489 | 0.286 | +0.101 | 2, 2, 2 |
| O 12 | 5.171 | 8.708 | −5.029 | 0.910 | −0.199 | 2, 2, 3 |
| O 13 | 0.401 | 7.499 | −4.752 | 0.471 | +0.447 | 3, 3, 3 |
| O 14 | 6.268 | 12.393 | −4.073 | 0.320 | +0.074 | 2, 2, 2 |
| O 15 | 0.220 | 0.219 | −3.941 | 0.164 | +0.110 | 2, 2, 2 |
| O 16 | 2.365 | 9.211 | −3.812 | 0.051 | +0.007 | 2, 2, 2 |
| O 17 | 4.344 | 3.818 | −4.416 | 0.913 | +0.646 | 2, 2, 2 |
| O 18 | 6.628 | 5.062 | −3.600 | 0.389 | −0.020 | 3, 3, 3 |
| O 19 | −0.031 | 10.898 | −3.342 | 0.040 | −0.022 | 2, 2, 2 |
| O 20 | 7.459 | 9.181 | −3.310 | 0.146 | +0.049 | 2, 2, 2 |
| O 21 | 1.763 | 4.894 | −3.197 | 0.067 | −0.051 | 2, 2, 2 |
| O 22 | 3.821 | 6.646 | −3.170 | held |  | 2, 2, 2 |
| O 23 | 5.406 | 0.516 | −3.096 | held |  | 2, 2, 2 |
| O 24 | 7.534 | 2.128 | −3.022 | held |  | 2, 2, 2 |
| O 25 | 8.484 | 6.343 | −1.735 | held |  | 3, 3, 3 |
| O 26 | 2.700 | 1.996 | −1.457 | held |  | 2, 2, 2 |
| O 27 | 4.856 | 11.192 | −1.450 | held |  | 2, 2, 2 |
| O 28 | −0.093 | 8.932 | −1.308 | held |  | 2, 2, 2 |
| O 29 | 7.646 | 11.287 | −1.259 | held |  | 2, 2, 2 |
| O 30 | 3.758 | 4.686 | −1.173 | held |  | 4, 4, 4 |
| O 31 | 1.816 | 6.796 | −1.159 | held |  | 3, 3, 3 |
| O 32 | 7.246 | 0.095 | −1.045 | held |  | 2, 2, 2 |
| O 33 | 5.534 | 2.433 | −1.034 | held |  | 3, 3, 3 |
| O 34 | 2.483 | 12.871 | −0.929 | held |  | 2, 2, 2 |
| O 35 | 6.398 | 8.620 | −0.807 | held |  | 2, 2, 2 |
| O 36 | 0.636 | 4.088 | −0.635 | held |  | 2, 2, 2 |
| O 37 | −0.314 | 7.049 | 0.760 | held |  | 2, 2, 2 |
| O 38 | 3.597 | 2.935 | 0.899 | held |  | 3, 3, 3 |
| O 39 | 5.957 | 11.646 | 0.929 | held |  | 2, 2, 2 |
| O 40 | 6.143 | 6.466 | 0.941 | held |  | 4, 4, 4 |
| O 41 | 4.348 | 8.709 | 1.149 | held |  | 3, 3, 3 |
| O 42 | 7.922 | 4.216 | 1.172 | held |  | 3, 3, 3 |
| O 43 | 2.590 | 11.002 | 1.180 | held |  | 2, 2, 2 |
| O 44 | 3.770 | 13.585 | 1.262 | held |  | 2, 2, 2 |
| O 45 | 0.419 | 2.063 | 1.360 | held |  | 2, 2, 2 |
| O 46 | 0.978 | 13.402 | 1.373 | held |  | 2, 2, 2 |
| O 47 | 7.122 | 9.039 | 1.721 | held |  | 2, 2, 2 |
| O 48 | 1.178 | 4.707 | 1.881 | held |  | 2, 2, 2 |
| O 49 | 5.697 | 4.495 | 2.803 | held |  | 3, 3, 3 |
| O 50 | 2.299 | 8.983 | 3.110 | held |  | 2, 2, 2 |
| O 51 | 4.464 | 10.553 | 3.269 | 0.080 | −0.007 | 2, 2, 2 |
| O 52 | 7.802 | 6.185 | 3.244 | 0.113 | −0.060 | 2, 2, 2 |
| O 53 | 0.136 | 0.063 | 3.339 | 0.016 | 0.000 | 2, 2, 2 |
| O 54 | 2.189 | 1.809 | 3.450 | 0.121 | −0.039 | 3, 3, 3 |
| O 55 | 5.052 | 7.405 | 4.262 | 0.702 | +0.517 | 2, 2, 2 |
| O 56 | 2.931 | 5.729 | 4.131 | 0.609 | +0.283 | 2, 2, 3 |
| O 57 | 7.188 | 1.729 | 3.967 | 0.132 | +0.107 | 2, 2, 2 |
| O 58 | −0.509 | 3.770 | 4.472 | 0.638 | +0.533 | 2, 2, 3 |
| O 59 | 0.256 | 10.971 | 3.964 | 0.094 | −0.049 | 2, 2, 2 |
| O 60 | 2.523 | 12.452 | 4.345 | 0.374 | +0.259 | 2, 2, 2 |
| O 61 | 4.240 | 2.585 | 5.609 | 0.702 | +0.235 | 3, 3, 4 |
| O 62 | 6.913 | 12.395 | 5.700 | 0.117 | +0.049 | 2, 2, 2 |
| O 63 | 0.255 | 8.050 | 6.108 | 0.693 | +0.450 | 2, 2, 2 |
| O 64 | 4.855 | 5.319 | 6.156 | 0.756 | +0.356 | 2, 2, 2 |
| O 65 | 3.094 | 7.589 | 6.221 | 0.838 | +0.372 | 2, 2, 2 |
| O 66 | 9.218 | 1.460 | 5.968 | 0.131 | +0.032 | 4, 3, 3 |
| O 67 | 6.944 | 3.203 | 6.301 | 0.648 | +0.351 | 3, 2, 2 |
| O 68 | 1.971 | 10.353 | 6.078 | 0.247 | +0.014 | 2, 2, 2 |
| O 69 | 0.301 | 12.664 | 6.149 | 0.278 | +0.075 | 3, 3, 2 |
| O 70 | 4.887 | 3.379 | 8.117 | 0.635 | +0.248 | 2, 1, 1 |
| O 71 | 7.866 | 13.265 | 8.032 | 0.171 | +0.024 | 3, 1, 1 |
| O 72 | 1.629 | 8.726 | 8.270 | 0.396 | +0.232 | 2, 1, 1 |
| K 73 | 7.752 | 8.828 | −6.260 | 0.542 | +0.444 | 8, 5, 6 |
| K 74 | 3.419 | 5.882 | 1.292 | held |  | 8, 8, 8 |
| V 75 | 7.976 | 2.422 | −6.575 | 0.415 | +0.203 | 4, 4, 4 |
| V 76 | 0.617 | 11.555 | −6.422 | 0.225 | +0.108 | 4, 4, 4 |
| V 77 | 4.601 | 7.619 | −6.193 | 0.779 | +0.079 | 4, 4, 4 |
| V 78 | 1.618 | 8.549 | −5.159 | 0.220 | +0.176 | 4, 4, 4 |
| V 79 | 7.483 | 13.116 | −5.003 | 0.189 | +0.095 | 4, 4, 4 |
| V 80 | 5.724 | 4.576 | −4.942 | 0.703 | +0.253 | 4, 4, 4 |
| V 81 | 8.391 | 10.041 | −2.316 | held |  | 4, 4, 4 |
| V 82 | 2.767 | 5.744 | −2.208 | held |  | 4, 4, 4 |
| V 83 | 6.425 | 1.283 | −2.059 | held |  | 4, 4, 4 |
| V 84 | 0.087 | 7.246 | −0.874 | held |  | 4, 4, 4 |
| V 85 | 6.125 | 11.954 | −0.723 | held |  | 4, 4, 4 |
| V 86 | 3.842 | 2.941 | −0.713 | held |  | 4, 4, 4 |
| V 87 | 2.459 | 12.716 | 0.736 | held |  | 4, 4, 4 |
| V 88 | 6.028 | 8.240 | 0.795 | held |  | 4, 4, 4 |
| V 89 | 0.199 | 3.798 | 0.995 | held |  | 4, 4, 4 |
| V 90 | 6.931 | 5.327 | 2.126 | held |  | 4, 4, 4 |
| V 91 | 3.437 | 9.838 | 2.201 | held |  | 4, 4, 4 |
| V 92 | 1.253 | 0.936 | 2.420 | held |  | 4, 4, 4 |
| V 93 | 3.997 | 6.527 | 5.194 | 0.648 | +0.401 | 4, 4, 4 |
| V 94 | 8.060 | 2.529 | 5.143 | 0.280 | +0.243 | 4, 4, 4 |
| V 95 | 1.261 | 11.618 | 5.126 | 0.188 | +0.076 | 4, 4, 4 |
| V 96 | 5.223 | 3.631 | 6.600 | 0.669 | +0.366 | 4, 4, 4 |
| V 97 | 1.724 | 8.670 | 6.699 | 0.482 | +0.313 | 4, 4, 4 |
| V 98 | 8.111 | 13.297 | 6.475 | 0.164 | +0.080 | 4, 4, 4 |
| Ag 99 | 8.516 | 6.010 | −4.063 | 0.272 | +0.056 | 4, 3, 3 |
| Ag 100 | 6.568 | 5.059 | −1.299 | held |  | 6, 6, 6 |
| Ag 101 | 4.177 | 2.862 | 3.102 | held |  | 4, 4, 4 |
| Ag 102 | 1.892 | 2.383 | 5.737 | 0.749 | −0.072 | 6, 4, 4 |
| Au 103 | 5.589 | 10.620 | −4.661 | 0.928 | −0.476 | 2, 1, 2 |
| Au 104 | 3.114 | 2.152 | −4.434 | 0.555 | −0.532 | 2, 1, 1 |
| Au 105 | 0.858 | 3.870 | −4.628 | 0.233 | +0.124 | 2, 2, 2 |
| Au 106 | 2.986 | 13.242 | −4.282 | 0.115 | +0.060 | 2, 2, 2 |
| Au 107 | 3.649 | 10.200 | −2.644 | held |  | 2, 2, 2 |
| Au 108 | 1.432 | 1.054 | −2.642 | held |  | 2, 2, 2 |
| Au 109 | 1.248 | 11.886 | −2.158 | held |  | 2, 2, 2 |
| Au 110 | 5.115 | 7.669 | −2.029 | held |  | 2, 2, 2 |
| Au 111 | 8.844 | 3.104 | −1.851 | held |  | 2, 2, 2 |
| Au 112 | 0.935 | 8.049 | 1.972 | held |  | 2, 2, 2 |
| Au 113 | 7.207 | 12.642 | 2.142 | held |  | 2, 2, 2 |
| Au 114 | 6.062 | 0.808 | 2.605 | held |  | 2, 2, 2 |
| Au 115 | 8.375 | 10.027 | 2.887 | held |  | 2, 2, 2 |
| Au 116 | −0.649 | 7.155 | 4.629 | 0.286 | +0.164 | 2, 2, 2 |
| Au 117 | 5.729 | 11.451 | 4.478 | 0.113 | +0.012 | 2, 2, 2 |
| Au 118 | 6.613 | 8.819 | 4.578 | 0.377 | −0.373 | 2, 1, 1 |
| Au 119 | 1.190 | 4.820 | 4.460 | 0.692 | −0.620 | 2, 1, 2 |
| Au 120 | 2.990 | 14.252 | 5.069 | 0.929 | −0.189 | 2, 1, 2 |

These are the cut slab's bonds that have an atom within 2 Å of the outermost ones, with the same pairs of atoms after relaxing.

| Bond | Count | Mean and range as cut (Å) | Relaxed (Å) |
| --- | --- | --- | --- |
| Au–O | 1 | 1.956 (1.96) | 1.945 (1.95) |
| K–O | 5 | 2.805 (2.57 to 3.07) | 2.939 (2.71 to 3.21) |
| V–O | 26 | 1.727 (1.60 to 1.82) | 1.727 (1.57 to 1.85) |

No surface stress is taken from this slab, since a held atom is under more than 0.5 eV/Å or has lost a neighbour.

By Tersoff and Hamann's rule, an STM's current follows the density of the states between the Fermi level and the bias, at the tip. The tip is set to follow the density that those states have on average 2.5 Å above the outermost atom, or 8 times their largest near 5 Å if that is more. From VASP's partial densities the program returned:

| States | Window on the slab's zero (eV) | Levels in it | Density followed (e/Å³) | Lowest and highest tip (Å) | Corrugation (Å) |
| --- | --- | --- | --- | --- | --- |
| filled | −3.11 to −2.60 | 14 | 5.49e−06 | −1.85 and 2.13 | at least 3.98 |
| empty | −1.52 to −1.01 | 33 | 1.66e−05 | −1.82 and 1.94 | at least 3.76 |

The tip is kept between −2.0 and 5 Å. An image that rests on few levels depends on the k-mesh. A crystal with a gap would have to be doped, or be a thin film on a conductor, to be imaged.

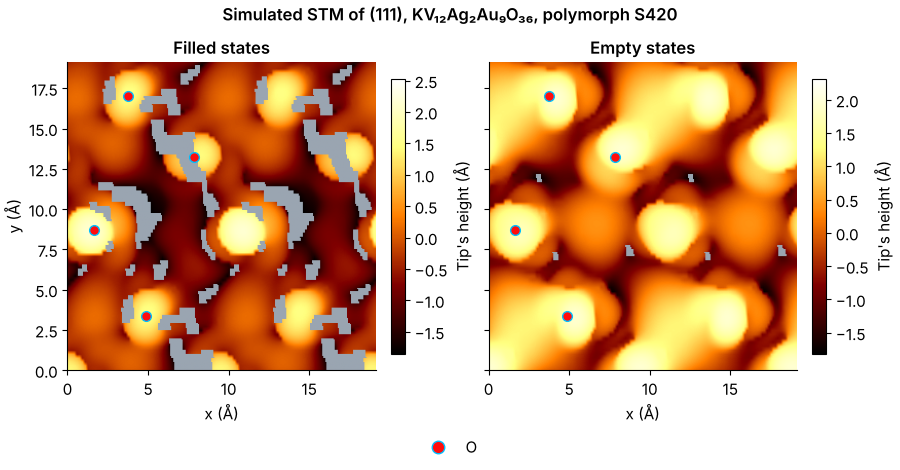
The (111) slab's upper side in a simulated constant-current STM, from its filled and empty states within 0.5 eV of the gap. Heights are from the outermost atom, and the atoms within 1.2 Å of that are marked in the left half. In the grey areas the tip came within 1.5 Å of an atom, or within 0.15 Å of its lowest allowed height, before it reached that current, and gaps of under about 1 Å between such areas are grey too.

#### The (001) face

The slab has 60 atoms in 1 repeat of the crystal, and as cut is 12.3 Å thick between its outermost atoms, with 15.6 Å of vacuum. Its surface cell is 8.767 by 9.452 Å at 62.5°, with an area of 73.50 Å², and its k-mesh is 3×3×1. The cut breaks 2 Au–O bonds, 2 V–O bonds, 1 K–O bond and 4 Ag–O bonds in each surface cell. For speed the projectors are applied in real space, here and in the crystal's run. Its two sides differ, so a dipole correction is applied, and the energy is the mean of the two. The 21 atoms nearest the middle are held.

The crystal itself is calculated first, in a cell with the same surface vectors and a 3×3×2 mesh, so that errors of the mesh cancel. VASP printed:

```
  FREE ENERGIE OF THE ION-ELECTRON SYSTEM (eV)
  ---------------------------------------------------
  free  energy   TOTEN  =      -996.49184828 eV

  energy  without entropy=     -996.49184828  energy(sigma->0) =     -996.49184828

 POSITION                                       TOTAL-FORCE (eV/Angst)
 -----------------------------------------------------------------------------------
      9.97379      6.11843      6.96639         0.000484      0.003452      0.004338
      6.86448     -0.36282      8.33765         0.001677     -0.008737     -0.006401
      3.66797     -0.46936      4.47211         0.005637      0.005968      0.003808
      4.46178     -1.45875      9.43553         0.003586     -0.012490     -0.002943
      2.28056      1.54002      2.54173        -0.004125      0.007832      0.003976
      4.43271      0.26843      7.13025         0.001122     -0.006266     -0.004735
      8.79032      2.86827      1.63045         0.001236      0.010987      0.001551
      2.00181     -2.42501     10.50335         0.017107     -0.008774     -0.014212
     -0.13677      0.77454      3.59868        -0.002341      0.009749     -0.001901
      1.13785      3.32617      4.20306        -0.008440      0.007434     -0.008441
      6.35574      4.05487      0.78806         0.009297      0.005097     -0.000483
      7.89181      1.49295      6.26771         0.002613     -0.006412     -0.005529
      5.41595      1.73105      2.41105         0.001622      0.010113      0.000154
      6.87613      3.25525      4.05955         0.002353      0.004092     -0.000181
      3.40106      3.81280      0.50341         0.017926      0.021555      0.015230
      4.42641      2.21858      4.95402         0.001463     -0.000740      0.000560
      6.93437      2.48730     11.17633         0.000575      0.007641      0.000904
      4.41990      4.37121      3.05750        -0.009414     -0.001962     -0.009195
      4.51283      3.47412     10.12401         0.005316     -0.001075     -0.002941
      2.03505      1.05125      5.90156         0.003774     -0.000197     -0.003560
      4.48438      1.53586     12.20393         0.003834     -0.001130      0.007880
      9.79837      7.67911      0.26544        -0.015389     -0.001869     -0.008695
      2.13591      3.92561      8.71278        -0.000030      0.008211      0.002722
      7.92399      5.49067      2.36495         0.002796      0.000710     -0.002028
      1.16340      2.36880     11.01126        -0.010438      0.013247      0.012246
      6.63410      7.54499      0.34791        -0.015448     -0.028776     -0.027720
      7.87005      4.34327      8.99744         0.005040      0.018169      0.005098
      4.25595      6.47915      1.11946         0.001350     -0.003588     -0.005840
      6.87871      6.20819      6.77454        -0.010810      0.016807      0.014611
      8.80032      4.97661     11.58098         0.001547     -0.008832     -0.005448
      0.06787     -1.14570      5.73624        -0.002195      0.006182     -0.000574
     10.67747      5.31871      2.11262         0.004772     -0.006750     -0.003472
      4.46081      5.26662      7.84840         0.000707      0.001035      0.004495
      1.08778     -0.53902      8.33314        -0.003374     -0.006747     -0.015730
      6.32794     -0.14597      4.86957        -0.009366      0.003499      0.000745
     -1.30499     -2.51898     10.24700        -0.005283     -0.008431      0.009136
      5.98714      7.00425      3.20527        -0.000211      0.001177     -0.000835
      5.33751     -0.97405      7.95604        -0.001263      0.013457      0.002802
      3.59885     -2.83981     10.11606        -0.030001     -0.002519      0.008216
      0.86275      2.18890      3.03105         0.022674     -0.023465     -0.001143
      7.98367      4.41566      1.17704        -0.010388     -0.004393      0.002839
      5.29397      2.87722      3.58393         0.003520     -0.011323      0.000915
      3.67279      0.71126      5.56462        -0.010014     -0.008413      0.001028
      5.35646      2.93560     11.59752         0.002955     -0.012129     -0.001403
      3.55216      4.64222      9.24036        -0.002529      0.000537     -0.013157
      0.89993      3.51994     12.17497         0.030069      0.010439      0.016594
      3.50055      4.96326      1.67270        -0.022272     -0.010943      0.003250
      0.94282     -1.71424      7.19223         0.021110     -0.015553     -0.003584
     -0.83346      0.27941      5.16439        -0.000825     -0.002509      0.007716
      3.81059      0.62616      1.16577         0.007272      0.008939      0.005711
      7.11575      0.45942      1.41058         0.000102      0.007094      0.001770
     -1.04898     -1.08679     11.55486        -0.003164     -0.000435      0.003727
      1.99501     -0.94915     11.86753        -0.008898      0.001160     -0.002170
      7.90361      2.91392      7.64082         0.000001      0.004564     -0.001647
      6.91271      1.07524      9.73661         0.005480     -0.005038      0.000947
      2.06316      2.49261      7.31734        -0.003145     -0.003347     -0.003114
      1.12699      0.91708      9.67277         0.002998      0.000550      0.005232
      6.92250      4.68978      5.46249         0.008017      0.006273     -0.002860
     10.63729      6.75839      3.50724        -0.011207     -0.005149      0.013282
      9.91986      4.72625      5.57857         0.000533      0.002019     -0.001543
 -----------------------------------------------------------------------------------
    total drift:                               -0.004440      0.005421      0.000194
```

Its 60 atoms have −996.4918 eV, or −16.60820 eV each, and its largest force is 0.043 eV/Å. Those leftover forces are taken off the slab's, and the work that they do is added back to its energy, so that only the face moves the atoms.

The slab's point 1:

```
       N       E                     dE             d eps       ncg     rms          rms(c)
DAV:   1    -0.991685999814E+03   -0.99169E+03   -0.13757E+01  6584   0.301E+01    0.130E+01
DAV:   2    -0.990157881094E+03    0.15281E+01   -0.23701E+00  6848   0.226E+01    0.994E+00
DAV:   3    -0.990205236558E+03   -0.47355E-01   -0.47910E-01  7144   0.504E+00    0.862E+00
DAV:   4    -0.990209967225E+03   -0.47307E-02   -0.23289E-01  7192   0.385E+00    0.308E+00
DAV:   5    -0.990207032468E+03    0.29348E-02   -0.10104E-01  6952   0.251E+00    0.905E-01
DAV:   6    -0.990192791612E+03    0.14241E-01   -0.29070E-02  6400   0.200E+00    0.411E-01
DAV:   7    -0.990193285995E+03   -0.49438E-03   -0.27887E-02  7016   0.770E-01    0.208E-01
DAV:   8    -0.990193503232E+03   -0.21724E-03   -0.27093E-03  6128   0.470E-01    0.136E-01
DAV:   9    -0.990193653268E+03   -0.15004E-03   -0.89905E-04  5880   0.177E-01    0.993E-02
DAV:  10    -0.990193839963E+03   -0.18670E-03   -0.28932E-04  4840   0.905E-02    0.579E-02
DAV:  11    -0.990194089386E+03   -0.24942E-03   -0.20441E-04  4488   0.900E-02    0.241E-02
DAV:  12    -0.990194188735E+03   -0.99349E-04   -0.19448E-04  4704   0.639E-02    0.251E-02
DAV:  13    -0.990194236366E+03   -0.47631E-04   -0.17217E-05  2880   0.390E-02    0.205E-02
DAV:  14    -0.990194459933E+03   -0.22357E-03   -0.45605E-05  3328   0.561E-02    0.138E-02
DAV:  15    -0.990194693976E+03   -0.23404E-03   -0.22951E-04  4496   0.517E-02    0.121E-02
DAV:  16    -0.990194733517E+03   -0.39541E-04   -0.34478E-05  3088   0.433E-02    0.117E-02
DAV:  17    -0.990194748056E+03   -0.14539E-04   -0.11928E-05  2760   0.332E-02
   1 F= -.99019475E+03 E0= -.99019475E+03  d E =-.109332E-43

  FREE ENERGIE OF THE ION-ELECTRON SYSTEM (eV)
  ---------------------------------------------------
  free  energy   TOTEN  =      -990.19474806 eV

  energy  without entropy=     -990.19474806  energy(sigma->0) =     -990.19474806

 dipolmoment           0.000000      0.000000      0.349269 electrons x Angstroem

 POSITION                                       TOTAL-FORCE (eV/Angst)
 -----------------------------------------------------------------------------------
      3.51553      4.39824      7.57785         0.190415      0.085952     -0.026837
      8.87996      4.92160      6.94490         0.005539     -0.000647     -0.005095
      3.87821      6.85128      8.69742        -0.021351     -0.060333     -0.040215
      8.82117      2.85229      8.90048        -0.095143      0.136630     -0.055411
     10.39152      5.33220      9.35146        -0.069529     -0.011943     -0.092354
      7.52899      5.42973      9.14219        -0.021641     -0.035126     -0.028875
      5.44494      1.81277      9.58648         0.007157      0.141675      0.070750
      2.23600      1.43574      9.74941        -0.141062     -0.035510      0.162499
      4.41088      4.42555     10.22493         0.107523     -0.116623     -0.000027
      8.61363      0.80021     10.89435         0.026202     -0.027918     -0.039807
      6.81538      3.29016     11.31681         0.035931     -0.010487      0.009670
      9.94651      3.33076     11.44528        -0.066804     -0.127061     -0.111351
      8.03372      7.91409     11.74870         0.017012     -0.121580      0.013738
     10.69368      8.23748     12.14616        -0.183195     -0.094541      0.102951
      4.42641      2.21858     12.23062         0.130724      0.257243     -0.681289
      4.43362      7.23776     13.01283        -0.087786      0.098533     -0.094660
      2.03505      1.05125     13.17815        -0.022343      0.014369      0.034561
      7.89181      1.49295     13.54430         0.132613     -0.031692     -0.067653
      6.87871      6.20819     14.05113         0.038544      0.046460      0.019414
      9.97379      6.11843     14.24299         0.057434      0.094866     -0.247099
      4.43271      0.26843     14.40685        -0.259102      0.077936      0.070822
      4.46081      5.26662     15.12499         0.049368      0.289019      0.348779
      5.45352      7.84444     15.60973         0.225207      0.267811     -0.344162
     11.23023      8.02064     15.61424         0.183070     -0.016643     -0.137266
      2.13591      3.92561     15.98937        -0.275737     -0.150634      0.008146
      7.60302      4.32403     16.30003        -0.011457     -0.090157     -0.100512
      9.02762      6.73225     16.71462        -0.014865      0.073813     -0.101563
      4.54242      3.21451     17.22734         0.056819     -0.052331      0.009337
      3.21078      5.57020     17.75989         0.049619      0.164236     -0.077234
      6.56956      6.22661     18.00018         0.051377     -0.110985     -0.028659
      1.13475      2.12753     18.50598         0.061588      0.222175      0.261045
      6.90550      2.22816     18.70077        -0.188094      0.065839      0.082761
      8.70985      4.66349     18.78533        -0.043464      0.036291     -0.025620
      4.13062      1.16358     19.19847        -0.088073     -0.170658      0.023515
      4.82947      3.61523     19.95254        -0.012018      0.137794      0.055942
      8.69696      2.80861     20.78413         0.068594     -0.017256      0.080253
      6.06255      7.10794     10.29276        -0.041198      0.016524      0.031653
      8.82037      4.67146      8.51413         0.076567     -0.036242      0.098355
      3.41159      5.27463      8.95391        -0.068989      0.098439      0.015541
      9.61450      2.17250     10.28084         0.215463      0.026626      0.102723
      5.24918      2.93067     10.81898        -0.018044      0.021479      0.137091
      7.93337      0.27941     12.44099         0.077871     -0.152301      0.508023
      3.67279      0.71126     12.84122         0.050399      0.155470      0.066809
      5.30857      6.66921     14.46882        -0.130115     -0.579080     -0.224034
      9.70326      7.40940     15.23263         0.343639     -0.676217     -0.047695
      3.60667      4.52503     16.54399         0.041730     -0.056370      0.002427
      7.99360      5.48180     17.42984        -0.065714     -0.008493      0.105221
      5.04207      2.52675     18.83227         0.169554      0.049445     -0.063143
      8.56128      2.91418     19.22566        -0.087791     -0.013263     -0.200430
      3.56531      2.34818      8.30019        -0.144098     -0.170667     -0.208906
      6.93607      0.25147      9.06927         0.055456      0.046149     -0.026851
     10.39352      6.70572     10.86791         0.079313      0.093882      0.121215
      6.92250      4.68978     12.73908        -0.100825      0.168168     -0.003917
      9.91986      4.72625     12.85516        -0.015778     -0.322755     -0.045335
      2.06316      2.49261     14.59394        -0.015035      0.079074      0.072761
      7.90361      2.91392     14.91742        -0.344786      0.210510      0.320891
      1.15982      0.95837     16.92571        -0.034061     -0.068742     -0.050552
      6.93555      0.95012     17.10925         0.010853      0.067340     -0.062308
      4.25713      7.33359     18.06581        -0.016446     -0.039177      0.227790
      7.39824      7.95969     18.70197         0.068964      0.161685      0.074175
 -----------------------------------------------------------------------------------
    total drift:                               -0.000896      0.006776     -0.151195
```

The slab's point 2, which is its lowest:

```
       N       E                     dE             d eps       ncg     rms          rms(c)
DAV:   1    -0.958497403091E+03   -0.95850E+03   -0.16203E+03  6592   0.257E+02    0.456E+01
DAV:   2    -0.987794238148E+03   -0.29297E+02   -0.30805E+02  6864   0.703E+01    0.485E+00
DAV:   3    -0.990070095044E+03   -0.22759E+01   -0.21821E+01  7168   0.221E+01    0.883E+00
DAV:   4    -0.990303985647E+03   -0.23389E+00   -0.26964E+00  7096   0.836E+00    0.776E+00
DAV:   5    -0.990301798386E+03    0.21873E-02   -0.52690E-01  7120   0.342E+00    0.635E+00
DAV:   6    -0.990261161378E+03    0.40637E-01   -0.18067E-01  6840   0.286E+00    0.291E+00
DAV:   7    -0.990281884283E+03   -0.20723E-01   -0.17155E-01  7088   0.137E+00    0.150E+00
DAV:   8    -0.990282592050E+03   -0.70777E-03   -0.20558E-02  7064   0.676E-01    0.113E+00
DAV:   9    -0.990285987867E+03   -0.33958E-02   -0.71785E-03  6920   0.380E-01    0.519E-01
DAV:  10    -0.990280051740E+03    0.59361E-02   -0.18051E-02  6920   0.830E-01    0.279E-01
DAV:  11    -0.990280860036E+03   -0.80830E-03   -0.92928E-03  6928   0.358E-01    0.216E-01
DAV:  12    -0.990280986510E+03   -0.12647E-03   -0.98084E-04  5336   0.147E-01    0.171E-01
DAV:  13    -0.990281085220E+03   -0.98710E-04   -0.14980E-04  4200   0.100E-01    0.127E-01
DAV:  14    -0.990281270541E+03   -0.18532E-03   -0.37891E-04  5872   0.102E-01    0.328E-02
DAV:  15    -0.990281275104E+03   -0.45629E-05   -0.79488E-05  4040   0.734E-02
   1 F= -.99028128E+03 E0= -.99028128E+03  d E =-.156735E-33

  FREE ENERGIE OF THE ION-ELECTRON SYSTEM (eV)
  ---------------------------------------------------
  free  energy   TOTEN  =      -990.28127510 eV

  energy  without entropy=     -990.28127510  energy(sigma->0) =     -990.28127510

 dipolmoment           0.000000      0.000000      0.308417 electrons x Angstroem

 POSITION                                       TOTAL-FORCE (eV/Angst)
 -----------------------------------------------------------------------------------
      3.62902      4.39495      7.58677         0.044924     -0.043777      0.029884
      8.94776      4.91313      6.95600        -0.011668     -0.015174      0.009755
      3.89877      6.86202      8.68531         0.011150     -0.016118      0.001807
      8.82119      2.86340      8.91478         0.011966      0.012447      0.023691
     10.43245      5.33531      9.34436         0.013085     -0.010502      0.009536
      7.55382      5.44967      9.12181        -0.004820      0.018098      0.009057
      5.43110      1.86363      9.58083        -0.058652      0.024242     -0.024009
      2.23252      1.40830      9.77111         0.026843      0.000873     -0.004122
      4.45041      4.44999     10.23785        -0.030372     -0.008002     -0.022084
      8.61510      0.79003     10.89032         0.004977      0.020974     -0.003935
      6.84132      3.27674     11.33063        -0.000590     -0.001671     -0.012416
      9.94834      3.31901     11.45237        -0.008432      0.002981     -0.009088
      8.03372      7.91409     11.74870         0.036820     -0.101017      0.050251
     10.69368      8.23748     12.14616        -0.185576     -0.056903      0.133961
      4.42641      2.21858     12.23062         0.102798      0.229014     -0.611657
      4.43362      7.23776     13.01283        -0.098885      0.108400     -0.102843
      2.03505      1.05125     13.17815        -0.054492      0.018947      0.035511
      7.89181      1.49295     13.54430         0.145796     -0.063329     -0.093528
      6.87871      6.20819     14.05113         0.023805      0.044043     -0.001938
      9.97379      6.11843     14.24299         0.056154      0.070434     -0.241339
      4.43271      0.26843     14.40685        -0.207777      0.058169      0.069799
      4.46081      5.26662     15.12499         0.091132      0.220485      0.233393
      5.45352      7.84444     15.60973         0.154476      0.283082     -0.207810
     11.23023      8.02064     15.61424         0.192277      0.052904      0.001587
      2.13591      3.92561     15.98937        -0.213340     -0.028712      0.071407
      7.58243      4.32462     16.29625        -0.005063      0.008770      0.005926
      8.98289      6.75935     16.70156        -0.014512     -0.018226      0.015712
      4.54111      3.23937     17.24931         0.014416     -0.006805      0.009160
      3.23792      5.66581     17.69019         0.029896      0.018295     -0.023969
      6.55879      6.23989     18.01780         0.054957     -0.010864     -0.047560
      1.15233      2.19521     18.48783        -0.016184      0.026887     -0.002457
      6.87426      2.24297     18.70993        -0.005188      0.014680      0.009181
      8.68344      4.68602     18.78078         0.001280     -0.004874      0.001932
      4.10199      1.19551     19.22979         0.002982     -0.010652      0.001014
      4.81704      3.66866     19.96110         0.010153      0.006802     -0.008773
      8.71258      2.81598     20.75852        -0.007274      0.001442      0.012749
      6.05701      7.08742     10.32700        -0.007623     -0.004463      0.012909
      8.85410      4.68013      8.52730         0.018577     -0.012913     -0.010439
      3.45810      5.28285      8.95054        -0.001788     -0.026718      0.006416
      9.61818      2.16655     10.28999        -0.009069     -0.009921      0.003322
      5.26243      2.94746     10.83379        -0.011361      0.004147     -0.032341
      7.93337      0.27941     12.44099         0.123346     -0.138453      0.547216
      3.67279      0.71126     12.84122         0.093026      0.168169     -0.008441
      5.30857      6.66921     14.46882        -0.126243     -0.469337     -0.111289
      9.70326      7.40940     15.23263         0.309727     -0.542756     -0.134632
      3.60609      4.54117     16.53957        -0.016309      0.039986     -0.009920
      7.96869      5.49299     17.42263        -0.064292      0.010014      0.010991
      5.02370      2.55909     18.85578         0.014866      0.007667     -0.000176
      8.54736      2.92833     19.20178         0.000352     -0.006257     -0.043242
      3.42099      2.31099      8.20928         0.082418      0.076217      0.073387
      6.95221      0.29577      9.06417        -0.009318      0.006260      0.013881
     10.43991      6.71220     10.86474        -0.019357     -0.003768      0.005082
      6.92250      4.68978     12.73908        -0.071974      0.155725      0.037473
      9.91986      4.72625     12.85516        -0.002512     -0.325463     -0.072615
      2.06316      2.49261     14.59394        -0.006907      0.073827      0.092057
      7.90361      2.91392     14.91742        -0.359586      0.212656      0.335080
      1.14646      0.97817     16.92146        -0.007178     -0.017518      0.017647
      6.93231      0.95747     17.11252         0.013864     -0.020114     -0.000986
      4.30121      7.38762     18.21912        -0.025040     -0.013450     -0.049803
      7.37482      7.99492     18.72354        -0.024680     -0.008882      0.000633
 -----------------------------------------------------------------------------------
    total drift:                                0.012509     -0.000099      0.023231
```

The whole job in r²SCAN+rVV10, with the crystal's run, took 95 minutes on a machine with 16 CPU cores. For each point the relaxation's driver returned the following. Its force is the largest on a free atom, after the crystal's are taken off.

| Point | Energy (eV) | Work added back (eV) | Largest force (eV/Å) | Surface energy (J/m²) | Expected further fall (J/m²) | Electronic cycles |
| --- | --- | --- | --- | --- | --- | --- |
| 1 | −990.1947 | 0.0082 | 0.336 | 0.6873 | 0.0097 | 17 |
| 2 | −990.2813 | 0.0071 | 0.134 | 0.6777 | 0.0010 | 15 |

At the lowest point, γ = (E_slab + W − N e_crystal)/2A = (−990.2813 + (0.0071) − 60 × (−16.60820))/(2 × 73.50) = 0.04230 eV/Å², or 0.678 J/m². PET-MAD gave 0.627. The largest force on a held atom is 0.66 eV/Å. The relaxation ends here, since a further step is expected to gain under 0.004 J/m².

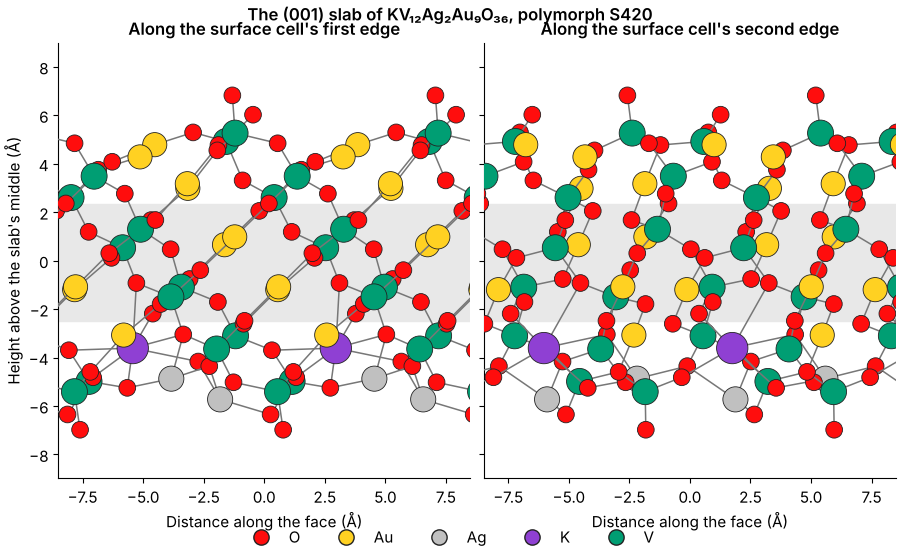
The (001) slab at its lowest point in DFT, seen edge on from two directions, with vacuum above and below. The grey band spans the atoms that were held where the crystal has them.

To test the thickness, the same cut is relaxed in PET-MAD with more repeats and a deeper skin of free atoms, in the cut's own symmetry. It returned:

| Atoms | Thickness (Å) | Energy (eV) | Crystal's energy per atom (eV) | γ (J/m²) |
| --- | --- | --- | --- | --- |
| 60 | 12.31 | −459.9728 | −7.761977 | 0.6263 |
| 120 | 24.78 | −926.2366 | −7.761977 | 0.5669 |
| 180 | 37.25 | −1392.0362 | −7.761977 | 0.5580 |

To test the mesh, the first point is run again on 4×4×1, with the crystal on 4×4×3. The crystal's energy and then the slab's:

```
  FREE ENERGIE OF THE ION-ELECTRON SYSTEM (eV)
  ---------------------------------------------------
  free  energy   TOTEN  =      -996.49126937 eV

  energy  without entropy=     -996.49126937  energy(sigma->0) =     -996.49126937

  FREE ENERGIE OF THE ION-ELECTRON SYSTEM (eV)
  ---------------------------------------------------
  free  energy   TOTEN  =      -990.19410996 eV

  energy  without entropy=     -990.19410996  energy(sigma->0) =     -990.19410996
```

With 0.0084 eV of work added back, they give 0.6873 J/m² against 0.6873, a change of 0.0000.

Once relaxed it has O outermost. The atom that moved most is O 2, by 2.95 Å. The atoms are numbered in the order of VASP's output. In the table x and y lie in the face and z is the height above the slab's middle, all in Å. The move is from the atom's place in the crystal, and a positive outward move is away from the middle. Neighbours are counted out to the bonds' cutoffs.

| Atom | x | y | z | Move | Outward | Neighbours in the crystal, as cut and relaxed |
| --- | --- | --- | --- | --- | --- | --- |
| O 1 | 3.629 | 4.395 | −6.350 | 0.654 | +0.193 | 2, 1, 2 |
| O 2 | 8.948 | 4.913 | −6.981 | 2.947 | +1.109 | 2, 1, 1 |
| O 3 | 3.899 | 6.862 | −5.252 | 0.598 | −0.289 | 4, 3, 3 |
| O 4 | 8.821 | 2.863 | −5.022 | 0.032 | −0.008 | 3, 3, 2 |
| O 5 | 10.432 | 5.335 | −4.593 | 0.250 | +0.045 | 2, 2, 3 |
| O 6 | 7.554 | 5.450 | −4.815 | 0.639 | +0.520 | 2, 2, 2 |
| O 7 | 5.431 | 1.864 | −4.356 | 0.171 | +0.107 | 3, 3, 3 |
| O 8 | 2.233 | 1.408 | −4.166 | 0.148 | +0.047 | 3, 3, 3 |
| O 9 | 4.450 | 4.450 | −3.699 | 0.128 | +0.096 | 3, 3, 3 |
| O 10 | 8.615 | 0.790 | −3.047 | 0.026 | −0.015 | 4, 4, 4 |
| O 11 | 6.841 | 3.277 | −2.606 | 0.041 | +0.006 | 2, 2, 2 |
| O 12 | 9.948 | 3.319 | −2.485 | 0.052 | +0.027 | 2, 2, 2 |
| O 13 | 8.034 | 7.914 | −2.188 | held |  | 2, 2, 2 |
| O 14 | 10.694 | 8.237 | −1.791 | held |  | 2, 2, 2 |
| O 15 | 4.426 | 2.219 | −1.706 | held |  | 2, 2, 2 |
| O 16 | 4.434 | 7.238 | −0.924 | held |  | 3, 3, 3 |
| O 17 | 2.035 | 1.051 | −0.759 | held |  | 2, 2, 2 |
| O 18 | 7.892 | 1.493 | −0.393 | held |  | 2, 2, 2 |
| O 19 | 6.879 | 6.208 | 0.114 | held |  | 2, 2, 2 |
| O 20 | 9.974 | 6.118 | 0.306 | held |  | 2, 2, 2 |
| O 21 | 4.433 | 0.268 | 0.470 | held |  | 2, 2, 2 |
| O 22 | 4.461 | 5.267 | 1.188 | held |  | 2, 2, 2 |
| O 23 | 5.454 | 7.844 | 1.673 | held |  | 2, 2, 2 |
| O 24 | 11.230 | 8.021 | 1.677 | held |  | 2, 2, 2 |
| O 25 | 2.136 | 3.926 | 2.052 | held |  | 2, 2, 2 |
| O 26 | 7.582 | 4.325 | 2.359 | 0.289 | +0.022 | 2, 2, 2 |
| O 27 | 8.983 | 6.759 | 2.765 | 0.227 | −0.011 | 2, 2, 2 |
| O 28 | 4.541 | 3.239 | 3.312 | 0.281 | −0.151 | 2, 2, 2 |
| O 29 | 3.238 | 5.666 | 3.753 | 0.314 | +0.167 | 2, 2, 2 |
| O 30 | 6.559 | 6.240 | 4.081 | 0.415 | +0.238 | 2, 2, 2 |
| O 31 | 9.919 | 2.195 | 4.551 | 0.265 | +0.200 | 2, 2, 2 |
| O 32 | 6.874 | 2.243 | 4.773 | 0.360 | +0.257 | 2, 2, 3 |
| O 33 | 8.683 | 4.686 | 4.844 | 0.322 | −0.077 | 3, 2, 2 |
| O 34 | 4.102 | 1.196 | 5.293 | 0.570 | −0.251 | 2, 1, 2 |
| O 35 | 4.817 | 3.669 | 6.024 | 0.813 | −0.050 | 3, 1, 1 |
| O 36 | −0.054 | 2.816 | 6.822 | 2.734 | +0.665 | 3, 1, 1 |
| K 37 | 6.057 | 7.087 | −3.610 | 0.189 | +0.155 | 8, 7, 7 |
| V 38 | 8.854 | 4.680 | −5.410 | 0.913 | −0.074 | 4, 3, 4 |
| V 39 | 3.458 | 5.283 | −4.986 | 0.322 | −0.001 | 4, 4, 4 |
| V 40 | 9.618 | 2.167 | −3.647 | 0.031 | +0.018 | 4, 4, 4 |
| V 41 | 5.262 | 2.947 | −3.103 | 0.082 | +0.027 | 4, 4, 4 |
| V 42 | 7.933 | 0.279 | −1.496 | held |  | 4, 4, 4 |
| V 43 | 3.673 | 0.711 | −1.096 | held |  | 4, 4, 4 |
| V 44 | 5.309 | 6.669 | 0.532 | held |  | 4, 4, 4 |
| V 45 | 9.703 | 7.409 | 1.296 | held |  | 4, 4, 4 |
| V 46 | 3.606 | 4.541 | 2.603 | 0.117 | +0.023 | 4, 4, 4 |
| V 47 | 7.969 | 5.493 | 3.486 | 0.059 | +0.030 | 4, 4, 4 |
| V 48 | 5.024 | 2.559 | 4.919 | 0.503 | −0.018 | 4, 4, 4 |
| V 49 | 8.547 | 2.928 | 5.265 | 1.291 | −0.250 | 4, 3, 4 |
| Ag 50 | 3.421 | 2.311 | −5.728 | 1.745 | +0.233 | 4, 2, 3 |
| Ag 51 | 6.952 | 0.296 | −4.873 | 0.442 | −0.377 | 6, 4, 3 |
| Au 52 | 10.440 | 6.712 | −3.072 | 0.218 | −0.081 | 2, 2, 2 |
| Au 53 | 6.923 | 4.690 | −1.198 | held |  | 2, 2, 2 |
| Au 54 | 9.920 | 4.726 | −1.082 | held |  | 2, 2, 2 |
| Au 55 | 2.063 | 2.493 | 0.657 | held |  | 2, 2, 2 |
| Au 56 | 7.904 | 2.914 | 0.980 | held |  | 2, 2, 2 |
| Au 57 | 1.146 | 0.978 | 2.985 | 0.070 | −0.028 | 2, 2, 2 |
| Au 58 | 6.932 | 0.957 | 3.176 | 0.155 | +0.099 | 2, 2, 2 |
| Au 59 | 13.068 | 7.388 | 4.282 | 1.163 | −0.612 | 2, 1, 1 |
| Au 60 | 7.375 | 7.995 | 4.787 | 1.233 | −0.421 | 2, 1, 2 |

These are the cut slab's bonds that have an atom within 2 Å of the outermost ones, with the same pairs of atoms after relaxing.

| Bond | Count | Mean and range as cut (Å) | Relaxed (Å) |
| --- | --- | --- | --- |
| Ag–O | 4 | 2.586 (2.25 to 2.94) | 2.527 (2.16 to 3.18) |
| K–O | 1 | 2.761 (2.76) | 2.721 (2.72) |
| V–O | 16 | 1.719 (1.60 to 1.80) | 1.722 (1.57 to 1.88) |

No surface stress is taken from this slab, since a held atom is under more than 0.5 eV/Å or has lost a neighbour.

By Tersoff and Hamann's rule, an STM's current follows the density of the states between the Fermi level and the bias, at the tip. The tip is set to follow the density that those states have on average 2.5 Å above the outermost atom, or 8 times their largest near 5 Å if that is more. From VASP's partial densities the program returned:

| States | Window on the slab's zero (eV) | Levels in it | Density followed (e/Å³) | Lowest and highest tip (Å) | Corrugation (Å) |
| --- | --- | --- | --- | --- | --- |
| filled | −3.09 to −2.58 | 15 | 6.27e−06 | −1.20 and 2.07 | at least 3.27 |
| empty | −1.29 to −0.78 | 30 | 2.55e−05 | −0.74 and 1.94 | at least 2.68 |

The tip is kept between −2.0 and 5 Å. An image that rests on few levels depends on the k-mesh. A crystal with a gap would have to be doped, or be a thin film on a conductor, to be imaged.

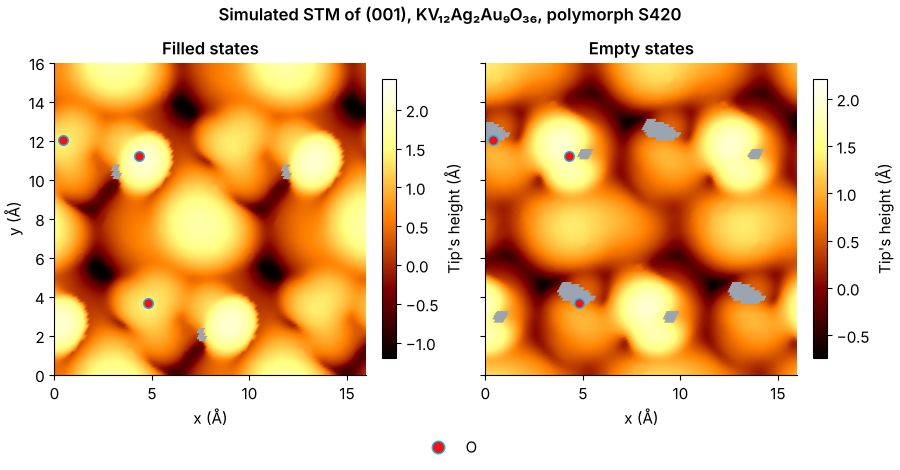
The (001) slab's upper side in a simulated constant-current STM, from its filled and empty states within 0.5 eV of the gap. Heights are from the outermost atom, and the atoms within 1.2 Å of that are marked in the left half. In the grey areas the tip came within 1.5 Å of an atom, or within 0.15 Å of its lowest allowed height, before it reached that current, and gaps of under about 1 Å between such areas are grey too.

### What the slabs give

| Face | DFT (J/m²) | PET-MAD (J/m²) | Ratio | 2γ in DFT (meV/Å²) |
| --- | --- | --- | --- | --- |
| (111) | 0.486 | 0.456 | 1.06 | 60.6 |
| (001) | 0.678 | 0.627 | 1.08 | 84.6 |

The errors of (111) in J/m² are 0.001 for further relaxation, 0.024 for the thickness and 0.000 for the mesh, which combine as √(0.001² + 0.024² + 0.000²) = 0.024. The errors of (001) in J/m² are 0.001 for further relaxation, 0.068 for the thickness and 0.000 for the mesh, which combine as √(0.001² + 0.068² + 0.000²) = 0.068. The mesh's was found on (001), and is taken for every face. The error bars cover further relaxation, the thickness and the mesh. They don't cover the functional's own error.

The least work that parts the crystal along (111) is that of making two faces, 2γ = 0.971 J/m². A real crack takes more.

### Result

Of the 2 faces calculated in r²SCAN+rVV10, the lowest is (111) at 0.49 ± 0.02 J/m², with O outermost. Its cut breaks 5 Au–O bonds, 3 K–O bonds and 3 Ag–O bonds in each surface cell. Making two such faces takes 2γ = 0.97 J/m², or 61 meV/Å². Next comes (001) at 0.68 ± 0.07 J/m². PET-MAD gives 0.46 and 0.63 for these. The error bars cover further relaxation, the thickness and the mesh. They don't cover the functional's own error. In PET-MAD the 11 faces run from 0.46 to 1.05 J/m².

By PET-MAD's energies the equilibrium crystal has the most area on (111) (29% of its area), (1 0 −1) (21%) and (001) (15%), with a mean of 0.57 J/m².

### Limits

The faces are clean, in vacuum and at 0 K, and have the crystal's own composition. A rearrangement that one shake missed, a reconstruction in a larger cell, another termination or adsorbed molecules could lower them. The two sides of (111) differ, so its energy is their mean. The two sides of (001) differ, so its energy is their mean. In PET-MAD an atom moves over 2 Å on (010), (1 1 −1), (0 1 −1), (011) and (012), which may be a reaction. DFT didn't check that, and the ranking depends on it. Spin–orbit coupling is left out, though it is strong in Au.

Further known sources of error: the slab's atoms that were held still.

## Band edges against the vacuum of KV₁₂Ag₂Au₉O₃₆, polymorph S420

### Set-up

The slabs are cut from polymorph S420, as DFT relaxed it. The slabs are those of the surface energies, with the same indices.

A crystal's levels have no zero of their own, so a slab ties them to the vacuum. A thin slab's own levels are moved by its faces and by confinement, so the crystal's edges are carried into it instead, by the potential at the cores of the atoms in its middle. The ionisation energy runs from the valence top to the vacuum, and the electron affinity from the conduction bottom. Both depend on the face, through its dipole.

### The crystal

In r²SCAN+rVV10 on a 3×3×2 mesh, VASP printed the potential at each atom's core, and the levels at the k-points of the two edges:

```
 average (electrostatic) potential at core
       1-121.8460       2-121.5594       3-121.0149       4-121.6622       5-121.1772
       6-121.5209       7-121.5002       8-121.6713       9-121.8369      10-121.6220
      11-121.3980      12-122.0749      13-121.4693      14-121.5957      15-122.1121
      16-121.5022      17-121.5799      18-121.7118      19-121.6606      20-121.4125
      21-121.4674      22-121.4310      23-121.6614      24-121.0355      25-121.6798
      26-121.2832      27-122.0040      28-121.8502      29-121.7366      30-121.7323
      31-121.8005      32-121.7745      33-121.7476      34-121.9885      35-121.8150
      36-121.9169      37 -82.1168      38-105.0488      39-105.1860      40-104.9093
      41-104.7574      42-104.9850      43-104.7567      44-104.9609      45-105.1259
      46-105.0143      47-105.2692      48-105.2273      49-105.2911      50 -94.9024
      51 -95.0472      52 -96.2871      53 -96.0854      54 -96.1993      55 -96.0155
      56 -95.9040      57 -96.1067      58 -95.9679      59 -96.0565      60 -96.0799

 k-point     5 :      -0.3333    0.3333    0.0000
  band No.  band energies     occupation 
    293       2.2719      2.00000
    294       2.3711      2.00000
    295       2.6834      2.00000
    296       4.0804      0.00000
    297       4.1378      0.00000
    298       4.2643      0.00000

 k-point     2 :       0.3333    0.0000    0.0000
  band No.  band energies     occupation 
    293       2.2674      2.00000
    294       2.5040      2.00000
    295       2.6338      2.00000
    296       4.0585      0.00000
    297       4.1778      0.00000
    298       4.2948      0.00000
```

The highest filled level is 2.683 eV and the lowest empty one 4.059, on the crystal's own zero. The band structure of this state, which has more k-points and is given with its DFT results, found its top 0.000 eV above the mesh's, so at 2.683 eV, and a gap of 1.374.

### The (111) face

The slab has 120 atoms in 2 repeats of the crystal, and as cut is 16.1 Å thick. No thicker one was run in DFT.

This is VASP's electrostatic energy of an electron, averaged over planes, on the slab's own zero. Each pair is a height above the slab's middle in Å and the energy in eV.

```
−15.32 4.539; −14.82 4.539; −14.32 4.539; −13.82 4.540; −13.32 4.540; −12.82 4.540; −12.32 4.541; −11.82 4.541; −11.32 4.541; −10.82 4.541; −10.32 4.541; −9.82 4.537; −9.32 4.512; −8.82 4.349; −8.32 3.234; −7.82 2.251; −7.32 2.175; −6.82 −0.143; −6.32 −5.151; −5.82 −5.098; −5.32 −4.094; −4.82 −6.739; −4.32 −5.896; −3.82 −3.702; −3.32 −3.990; −2.82 −4.665; −2.32 −6.810; −1.82 −7.392; −1.32 −8.636; −0.82 −6.595; −0.32 −1.288; 0.18 −0.137; 0.68 −4.702; 1.18 −8.655; 1.68 −6.635; 2.18 −6.635; 2.68 −5.853; 3.18 −5.044; 3.68 −2.826; 4.18 −6.165; 4.68 −7.197; 5.18 −6.185; 5.68 −5.455; 6.18 −6.274; 6.68 −2.031; 7.18 1.299; 7.68 2.545; 8.18 1.909; 8.68 3.778; 9.18 4.351; 9.68 4.430; 10.18 4.443; 10.68 4.446; 11.18 4.448; 11.68 4.449; 12.18 4.449; 12.68 4.450; 13.18 4.450; 13.68 4.450; 14.18 4.450; 14.68 4.450; 15.18 4.450
```

The vacuum level, read 1.5 Å from the cell's edge, is 4.539 eV below the slab and 4.450 above it. It changes by 0.001 eV over the next 0.7 Å inward.

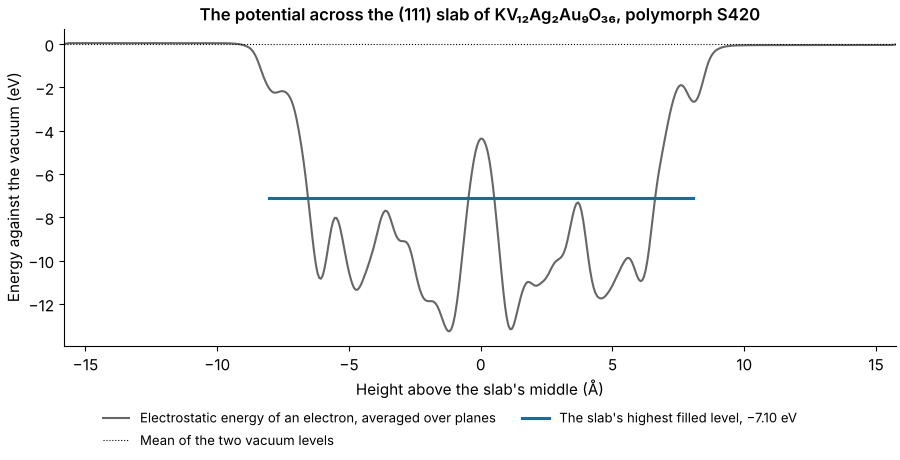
The potential across the (111) slab in r²SCAN+rVV10, with the slab's own highest filled level.

VASP printed the potential at each atom's core, and the levels at the k-points of the slab's highest filled one and its lowest empty one:

```
 average (electrostatic) potential at core
       1-125.8038       2-125.8237       3-125.9351       4-126.4805       5-126.4877
       6-126.4047       7-126.4038       8-126.2791       9-126.3843      10-126.3753
      11-126.4843      12-126.4552      13-126.3207      14-126.6526      15-126.8935
      16-126.5512      17-126.5523      18-126.4037      19-126.7165      20-126.3565
      21-127.4122      22-127.0831      23-127.4185      24-127.0037      25-126.8036
      26-127.3002      27-127.2529      28-126.8773      29-126.9005      30-127.3425
      31-127.1067      32-127.0465      33-127.2310      34-127.1297      35-127.3811
      36-126.9712      37-127.0400      38-126.8271      39-127.0041      40-127.4659
      41-127.4537      42-127.1308      43-127.2967      44-127.4170      45-127.0843
      46-127.2122      47-127.7784      48-126.8351      49-126.8019      50-127.2997
      51-127.6346      52-127.2420      53-127.0903      54-127.0692      55-126.9291
      56-127.1038      57-127.2678      58-127.2623      59-127.1657      60-126.9398
      61-127.2144      62-126.7922      63-126.5747      64-126.8667      65-126.8170
      66-127.1839      67-127.0626      68-126.7640      69-126.8976      70-126.4885
      71-126.2474      72-126.0766      73 -88.0215      74 -87.9476      75-109.5084
      76-109.6145      77-109.6797      78-110.0317      79-110.1615      80-109.9795
      81-110.0249      82-110.6138      83-110.5641      84-110.3826      85-110.4484
      86-110.5476      87-110.6144      88-110.8885      89-110.3961      90-110.5349
      91-110.8295      92-110.4848      93-110.4354      94-110.7247      95-110.4890
      96-110.2130      97-109.8136      98-110.0221      99-100.4344     100-100.3762
     101-100.5020     102-100.7407     103-100.8660     104-100.5683     105-101.5214
     106-101.6828     107-101.3165     108-101.8604     109-101.2613     110-101.4322
     111-101.4614     112-101.5351     113-101.5417     114-101.6872     115-102.0911
     116-101.7893     117-101.8780     118-100.7593     119-101.5270     120-101.3249

 k-point     2 :       0.3333    0.0000    0.0000
  band No.  band energies     occupation 
    588      -2.9324      2.00000
    589      -2.9025      2.00000
    590      -2.6082      2.00000
    591      -1.4883      0.00000
    592      -1.3843      0.00000
    593      -1.3268      0.00000

 k-point     4 :       0.3333    0.5000    0.0000
  band No.  band energies     occupation 
    588      -2.9838      2.00000
    589      -2.8557      2.00000
    590      -2.6642      2.00000
    591      -1.5101      0.00000
    592      -1.4075      0.00000
    593      -1.3442      0.00000
```

The potential at each atom's core, in eV, is compared with that at the same site of the crystal. The atoms marked as inner give the shift between the two zeros, and the others show how far the face's influence reaches.

| Atom | Height (Å) | In the slab | In the crystal | Shift | Inner |
| --- | --- | --- | --- | --- | --- |
| O 1 | −8.15 | −125.804 | −121.661 | −4.142 |  |
| O 2 | −7.96 | −125.824 | −121.815 | −4.009 |  |
| O 3 | −7.59 | −125.935 | −121.398 | −4.537 |  |
| V 75 | −6.58 | −109.508 | −105.126 | −4.382 |  |
| V 76 | −6.42 | −109.615 | −105.291 | −4.323 |  |
| K 73 | −6.26 | −88.022 | −82.117 | −5.905 |  |
| O 8 | −6.20 | −126.279 | −121.917 | −4.362 |  |
| V 77 | −6.19 | −109.680 | −104.757 | −4.922 |  |
| O 4 | −6.16 | −126.481 | −121.837 | −4.644 |  |
| O 6 | −6.14 | −126.405 | −121.500 | −4.904 |  |
| O 5 | −6.02 | −126.488 | −121.800 | −4.687 |  |
| O 7 | −5.99 | −126.404 | −121.748 | −4.656 |  |
| O 10 | −5.90 | −126.375 | −121.661 | −4.715 |  |
| O 9 | −5.89 | −126.384 | −121.467 | −4.917 |  |
| O 11 | −5.49 | −126.484 | −122.075 | −4.409 |  |
| V 78 | −5.16 | −110.032 | −104.909 | −5.122 |  |
| O 12 | −5.03 | −126.455 | −121.035 | −5.420 |  |
| V 79 | −5.00 | −110.162 | −105.227 | −4.934 |  |
| V 80 | −4.94 | −109.980 | −104.961 | −5.019 |  |
| O 13 | −4.75 | −126.321 | −121.177 | −5.144 |  |
| Au 103 | −4.66 | −100.866 | −95.968 | −4.898 |  |
| Au 105 | −4.63 | −101.521 | −96.287 | −5.234 |  |
| Au 104 | −4.43 | −100.568 | −96.016 | −4.553 |  |
| O 17 | −4.42 | −126.552 | −121.580 | −4.972 |  |
| Au 106 | −4.28 | −101.683 | −96.199 | −5.484 |  |
| O 14 | −4.07 | −126.653 | −121.737 | −4.916 |  |
| Ag 99 | −4.06 | −100.434 | −94.902 | −5.532 |  |
| O 15 | −3.94 | −126.894 | −121.989 | −4.905 |  |
| O 16 | −3.81 | −126.551 | −121.622 | −4.929 |  |
| O 18 | −3.60 | −126.404 | −121.431 | −4.973 |  |
| O 19 | −3.34 | −126.716 | −121.412 | −5.304 |  |
| O 20 | −3.31 | −126.356 | −121.015 | −5.342 |  |
| O 21 | −3.20 | −127.412 | −122.112 | −5.300 |  |
| O 22 | −3.17 | −127.083 | −121.775 | −5.309 | yes |
| O 23 | −3.10 | −127.418 | −122.004 | −5.414 | yes |
| O 24 | −3.02 | −127.004 | −121.671 | −5.332 | yes |
| Au 107 | −2.64 | −101.317 | −96.080 | −5.237 | yes |
| Au 108 | −2.64 | −101.860 | −96.107 | −5.754 | yes |
| V 81 | −2.32 | −110.025 | −104.757 | −5.268 | yes |
| V 82 | −2.21 | −110.614 | −105.269 | −5.345 | yes |
| Au 109 | −2.16 | −101.261 | −95.904 | −5.357 | yes |
| V 83 | −2.06 | −110.564 | −105.186 | −5.378 | yes |
| Au 110 | −2.03 | −101.432 | −96.056 | −5.376 | yes |
| Au 111 | −1.85 | −101.461 | −96.085 | −5.376 | yes |
| O 25 | −1.73 | −126.804 | −121.469 | −5.334 | yes |
| O 26 | −1.46 | −127.300 | −121.680 | −5.620 | yes |
| O 27 | −1.45 | −127.253 | −121.846 | −5.407 | yes |
| O 28 | −1.31 | −126.877 | −121.502 | −5.375 | yes |
| Ag 100 | −1.30 | −100.376 | −95.047 | −5.329 | yes |
| O 29 | −1.26 | −126.900 | −121.521 | −5.380 | yes |
| O 30 | −1.17 | −127.343 | −121.850 | −5.492 | yes |
| O 31 | −1.16 | −127.107 | −121.712 | −5.395 | yes |
| O 32 | −1.04 | −127.046 | −121.662 | −5.384 | yes |
| O 33 | −1.03 | −127.231 | −121.732 | −5.499 | yes |
| O 34 | −0.93 | −127.130 | −121.661 | −5.468 | yes |
| V 84 | −0.87 | −110.383 | −104.985 | −5.398 | yes |
| O 35 | −0.81 | −127.381 | −121.815 | −5.566 | yes |
| V 85 | −0.72 | −110.448 | −105.049 | −5.400 | yes |
| V 86 | −0.71 | −110.548 | −105.014 | −5.533 | yes |
| O 36 | −0.64 | −126.971 | −121.398 | −5.573 | yes |
| V 87 | 0.74 | −110.614 | −105.126 | −5.489 | yes |
| O 37 | 0.76 | −127.040 | −121.596 | −5.444 | yes |
| V 88 | 0.79 | −110.888 | −105.291 | −5.597 | yes |
| O 38 | 0.90 | −126.827 | −121.283 | −5.544 | yes |
| O 39 | 0.93 | −127.004 | −121.559 | −5.445 | yes |
| O 40 | 0.94 | −127.466 | −121.837 | −5.629 | yes |
| V 89 | 0.99 | −110.396 | −104.757 | −5.639 | yes |
| O 41 | 1.15 | −127.454 | −121.800 | −5.653 | yes |
| O 42 | 1.17 | −127.131 | −121.500 | −5.631 | yes |
| O 43 | 1.18 | −127.297 | −121.748 | −5.549 | yes |
| O 44 | 1.26 | −127.417 | −121.917 | −5.500 | yes |
| K 74 | 1.29 | −87.948 | −82.117 | −5.831 | yes |
| O 45 | 1.36 | −127.084 | −121.467 | −5.617 | yes |
| O 46 | 1.37 | −127.212 | −121.661 | −5.552 | yes |
| O 47 | 1.72 | −127.778 | −122.075 | −5.704 | yes |
| O 48 | 1.88 | −126.835 | −121.035 | −5.800 | yes |
| Au 112 | 1.97 | −101.535 | −95.968 | −5.567 | yes |
| V 90 | 2.13 | −110.535 | −104.909 | −5.626 | yes |
| Au 113 | 2.14 | −101.542 | −96.016 | −5.526 | yes |
| V 91 | 2.20 | −110.829 | −105.227 | −5.602 | yes |
| V 92 | 2.42 | −110.485 | −104.961 | −5.524 | yes |
| Au 114 | 2.60 | −101.687 | −96.287 | −5.400 | yes |
| O 49 | 2.80 | −126.802 | −121.177 | −5.625 | yes |
| Au 115 | 2.89 | −102.091 | −96.199 | −5.892 | yes |
| Ag 101 | 3.10 | −100.502 | −94.902 | −5.600 | yes |
| O 50 | 3.11 | −127.300 | −121.737 | −5.563 | yes |
| O 52 | 3.24 | −127.242 | −121.622 | −5.620 |  |
| O 51 | 3.27 | −127.635 | −121.989 | −5.646 |  |
| O 53 | 3.34 | −127.090 | −121.580 | −5.510 |  |
| O 54 | 3.45 | −127.069 | −121.431 | −5.638 |  |
| O 59 | 3.96 | −127.166 | −122.004 | −5.162 |  |
| O 57 | 3.97 | −127.268 | −122.112 | −5.156 |  |
| O 56 | 4.13 | −127.104 | −121.015 | −6.089 |  |
| O 55 | 4.26 | −126.929 | −121.412 | −5.517 |  |
| O 60 | 4.35 | −126.940 | −121.671 | −5.269 |  |
| Au 119 | 4.46 | −101.527 | −96.056 | −5.471 |  |
| O 58 | 4.47 | −127.262 | −121.775 | −5.488 |  |
| Au 117 | 4.48 | −101.878 | −96.107 | −5.771 |  |
| Au 118 | 4.58 | −100.759 | −95.904 | −4.855 |  |
| Au 116 | 4.63 | −101.789 | −96.080 | −5.709 |  |
| Au 120 | 5.07 | −101.325 | −96.085 | −5.239 |  |
| V 95 | 5.13 | −110.489 | −105.186 | −5.303 |  |
| V 94 | 5.14 | −110.725 | −105.269 | −5.456 |  |
| V 93 | 5.19 | −110.435 | −104.757 | −5.679 |  |
| O 61 | 5.61 | −127.214 | −121.469 | −5.745 |  |
| O 62 | 5.70 | −126.792 | −121.680 | −5.112 |  |
| Ag 102 | 5.74 | −100.741 | −95.047 | −5.694 |  |
| O 66 | 5.97 | −127.184 | −121.850 | −5.334 |  |
| O 68 | 6.08 | −126.764 | −121.662 | −5.102 |  |
| O 63 | 6.11 | −126.575 | −121.846 | −4.729 |  |
| O 69 | 6.15 | −126.898 | −121.732 | −5.165 |  |
| O 64 | 6.16 | −126.867 | −121.502 | −5.364 |  |
| O 65 | 6.22 | −126.817 | −121.521 | −5.296 |  |
| O 67 | 6.30 | −127.063 | −121.712 | −5.351 |  |
| V 98 | 6.48 | −110.022 | −105.014 | −5.008 |  |
| V 96 | 6.60 | −110.213 | −104.985 | −5.228 |  |
| V 97 | 6.70 | −109.814 | −105.049 | −4.765 |  |
| O 71 | 8.03 | −126.247 | −121.283 | −4.964 |  |
| O 70 | 8.12 | −126.489 | −121.596 | −4.893 |  |
| O 72 | 8.27 | −126.077 | −121.559 | −4.517 |  |

The 53 inner atoms' mean shift is −5.507 eV, with a scatter of 0.109 about a slope that, if it went on, would drop 0.41 eV from the middle to a side.

No band edges are taken from this face, since its two sides differ, and its middle holds a field of about 0.05 V/Å, in a slab 16 Å thick. Its own highest filled level lies 7.15 and 7.06 eV under the vacuum below and above.

### The (001) face

The slab has 60 atoms in 1 repeat of the crystal, and as cut is 12.3 Å thick. No thicker one was run in DFT.

This is VASP's electrostatic energy of an electron, averaged over planes, on the slab's own zero. Each pair is a height above the slab's middle in Å and the energy in eV.

```
−13.44 3.928; −12.94 3.928; −12.44 3.928; −11.94 3.929; −11.44 3.930; −10.94 3.931; −10.44 3.932; −9.94 3.933; −9.44 3.933; −8.94 3.932; −8.44 3.920; −7.94 3.847; −7.44 3.322; −6.94 1.887; −6.44 0.659; −5.94 −1.337; −5.44 −5.309; −4.94 −7.537; −4.44 −5.597; −3.94 −5.215; −3.44 −6.586; −2.94 −5.523; −2.44 −3.893; −1.94 −4.339; −1.44 −6.812; −0.94 −7.188; −0.44 −3.417; 0.06 −3.978; 0.56 −6.479; 1.06 −5.790; 1.56 −4.643; 2.06 −3.364; 2.56 −5.143; 3.06 −6.449; 3.56 −5.990; 4.06 −5.120; 4.56 −7.285; 5.06 −6.519; 5.56 −1.406; 6.06 1.525; 6.56 2.930; 7.06 3.500; 7.56 4.516; 8.06 4.658; 8.56 4.679; 9.06 4.684; 9.56 4.685; 10.06 4.686; 10.56 4.686; 11.06 4.687; 11.56 4.687; 12.06 4.687; 12.56 4.687; 13.06 4.686; 13.56 4.686
```

The vacuum level, read 1.5 Å from the cell's edge, is 3.928 eV below the slab and 4.687 above it. It changes by 0.001 eV over the next 0.7 Å inward.

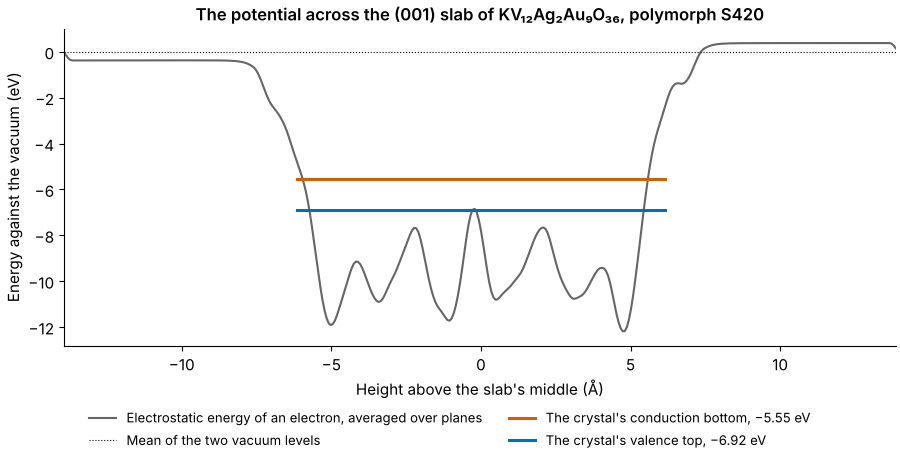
The potential across the (001) slab in r²SCAN+rVV10, with the crystal's band edges placed on it. The step at the cell's edge is the dipole correction.

VASP printed the potential at each atom's core, and the levels at the k-points of the slab's highest filled one and its lowest empty one:

```
 average (electrostatic) potential at core
       1-126.6036       2-125.6257       3-126.3974       4-126.6314       5-127.3782
       6-125.5712       7-126.8740       8-126.5337       9-126.7961      10-127.2895
      11-127.0144      12-126.9498      13-126.3627      14-127.1894      15-126.7498
      16-127.0810      17-126.7381      18-127.3872      19-126.9899      20-127.1337
      21-126.8187      22-126.8524      23-127.2899      24-126.9060      25-126.7336
      26-127.0430      27-126.9547      28-126.5817      29-126.7210      30-126.8181
      31-126.5254      32-127.2305      33-126.7099      34-126.2211      35-125.9817
      36-126.2575      37 -87.1539      38-109.3117      39-110.2118      40-110.3267
      41-110.4741      42-110.6142      43-110.0922      44-110.5059      45-110.3348
      46-110.1254      47-110.3483      48-109.6942      49-109.9049      50-100.5401
      51-100.5774      52-101.5164      53-101.2894      54-101.4965      55-101.3657
      56-101.4147      57-101.9053      58-101.4841      59-100.3947      60-100.8699

 k-point     5 :      -0.3333    0.3333    0.0000
  band No.  band energies     occupation 
    293      -3.0292      2.00000
    294      -2.9037      2.00000
    295      -2.5890      2.00000
    296      -1.2596      0.00000
    297      -1.1225      0.00000
    298      -1.0315      0.00000

 k-point     4 :       0.3333    0.3333    0.0000
  band No.  band energies     occupation 
    293      -3.0243      2.00000
    294      -2.9055      2.00000
    295      -2.5977      2.00000
    296      -1.2786      0.00000
    297      -1.1361      0.00000
    298      -1.0542      0.00000
```

The potential at each atom's core, in eV, is compared with that at the same site of the crystal. The atoms marked as inner give the shift between the two zeros, and the others show how far the face's influence reaches.

| Atom | Height (Å) | In the slab | In the crystal | Shift | Inner |
| --- | --- | --- | --- | --- | --- |
| O 2 | −6.98 | −125.626 | −121.398 | −4.228 |  |
| O 1 | −6.35 | −126.604 | −122.112 | −4.492 |  |
| Ag 50 | −5.73 | −100.540 | −94.902 | −5.638 |  |
| V 38 | −5.41 | −109.312 | −104.757 | −4.554 |  |
| O 3 | −5.25 | −126.397 | −121.850 | −4.547 |  |
| O 4 | −5.02 | −126.631 | −121.500 | −5.131 |  |
| V 39 | −4.99 | −110.212 | −105.269 | −4.943 |  |
| Ag 51 | −4.87 | −100.577 | −95.047 | −5.530 |  |
| O 6 | −4.82 | −125.571 | −121.035 | −4.536 |  |
| O 5 | −4.59 | −127.378 | −121.775 | −5.604 |  |
| O 7 | −4.36 | −126.874 | −121.469 | −5.405 |  |
| O 8 | −4.17 | −126.534 | −121.177 | −5.356 |  |
| O 9 | −3.70 | −126.796 | −121.712 | −5.084 |  |
| V 40 | −3.65 | −110.327 | −104.909 | −5.417 |  |
| K 37 | −3.61 | −87.154 | −82.117 | −5.037 |  |
| V 41 | −3.10 | −110.474 | −104.985 | −5.489 |  |
| Au 52 | −3.07 | −101.516 | −96.056 | −5.460 |  |
| O 10 | −3.05 | −127.290 | −121.837 | −5.453 |  |
| O 11 | −2.61 | −127.014 | −121.596 | −5.419 |  |
| O 12 | −2.48 | −126.950 | −121.622 | −5.328 |  |
| O 13 | −2.19 | −126.363 | −121.015 | −5.348 | yes |
| O 14 | −1.79 | −127.189 | −121.815 | −5.374 | yes |
| O 15 | −1.71 | −126.750 | −121.502 | −5.248 | yes |
| V 42 | −1.50 | −110.614 | −105.291 | −5.323 | yes |
| Au 53 | −1.20 | −101.289 | −95.968 | −5.322 | yes |
| V 43 | −1.10 | −110.092 | −104.757 | −5.336 | yes |
| Au 54 | −1.08 | −101.496 | −96.080 | −5.417 | yes |
| O 16 | −0.92 | −127.081 | −121.800 | −5.281 | yes |
| O 17 | −0.76 | −126.738 | −121.412 | −5.326 | yes |
| O 18 | −0.39 | −127.387 | −122.075 | −5.312 | yes |
| O 19 | 0.11 | −126.990 | −121.737 | −5.253 | yes |
| O 20 | 0.31 | −127.134 | −121.846 | −5.288 | yes |
| O 21 | 0.47 | −126.819 | −121.521 | −5.298 | yes |
| V 44 | 0.53 | −110.506 | −105.227 | −5.279 | yes |
| Au 55 | 0.66 | −101.366 | −95.904 | −5.462 | yes |
| Au 56 | 0.98 | −101.415 | −96.199 | −5.215 | yes |
| O 22 | 1.19 | −126.852 | −121.748 | −5.105 | yes |
| V 45 | 1.30 | −110.335 | −105.049 | −5.286 | yes |
| O 23 | 1.67 | −127.290 | −121.989 | −5.301 | yes |
| O 24 | 1.68 | −126.906 | −121.559 | −5.347 | yes |
| O 25 | 2.05 | −126.734 | −121.661 | −5.072 | yes |
| O 26 | 2.36 | −127.043 | −122.004 | −5.039 |  |
| V 46 | 2.60 | −110.125 | −105.126 | −4.999 |  |
| O 27 | 2.76 | −126.955 | −121.662 | −5.293 |  |
| Au 57 | 2.98 | −101.905 | −96.107 | −5.799 |  |
| Au 58 | 3.18 | −101.484 | −96.016 | −5.469 |  |
| O 28 | 3.31 | −126.582 | −121.661 | −4.921 |  |
| V 47 | 3.49 | −110.348 | −105.186 | −5.162 |  |
| O 29 | 3.75 | −126.721 | −121.917 | −4.804 |  |
| O 30 | 4.08 | −126.818 | −121.671 | −5.147 |  |
| Au 59 | 4.28 | −100.395 | −96.287 | −4.108 |  |
| O 31 | 4.55 | −126.525 | −121.680 | −4.846 |  |
| O 32 | 4.77 | −127.231 | −121.580 | −5.651 |  |
| Au 60 | 4.79 | −100.870 | −96.085 | −4.784 |  |
| O 33 | 4.84 | −126.710 | −121.732 | −4.978 |  |
| V 48 | 4.92 | −109.694 | −104.961 | −4.733 |  |
| V 49 | 5.26 | −109.905 | −105.014 | −4.891 |  |
| O 34 | 5.29 | −126.221 | −121.467 | −4.754 |  |
| O 35 | 6.02 | −125.982 | −121.431 | −4.551 |  |
| O 36 | 6.82 | −126.257 | −121.283 | −4.974 |  |

The 21 inner atoms' mean shift is −5.295 eV, with a scatter of 0.077 about a slope that, if it went on, would drop 0.19 eV from the middle to a side.

So the crystal's valence top lies at 2.683 + (−5.295) = −2.612 eV on the slab's zero. The ionisation energy is 4.308 − (−2.612) = 6.920 eV, as the mean of 6.54 below and 7.30 above. The electron affinity is that less the gap, 6.920 − 1.374 = 5.546 eV.

To test the mesh, the slab's starting geometry is run on 3×3×1 and on 4×4×1. The cores' potentials and the planar averages, on each in turn:

```
 average (electrostatic) potential at core
       1-126.6477       2-125.6595       3-126.4286       4-126.6414       5-127.4106
       6-125.6145       7-127.0006       8-126.5070       9-126.8549      10-127.2927
      11-127.1159      12-126.9241      13-126.4276      14-127.1815      15-126.8359
      16-127.1017      17-126.7857      18-127.4046      19-127.0238      20-127.1665
      21-126.8610      22-126.8575      23-127.3677      24-126.9658      25-126.7947
      26-127.0732      27-126.9610      28-126.5961      29-126.7734      30-126.8167
      31-126.5417      32-127.2372      33-126.6995      34-126.2478      35-125.9949
      36-126.2519      37 -87.1921      38-109.3518      39-110.2495      40-110.3163
      41-110.5793      42-110.6306      43-110.1464      44-110.5420      45-110.3685
      46-110.1598      47-110.3476      48-109.6804      49-109.9063      50-100.5192
      51-100.6233      52-101.5190      53-101.3121      54-101.5278      55-101.3958
      56-101.4388      57-101.9961      58-101.5312      59-100.4058      60-100.8294

−12.44 3.912; −10.94 3.915; −9.44 3.924; −7.94 3.852; −6.44 0.813; −4.94 −7.711; −3.44 −6.526; −1.94 −4.341; −0.44 −3.450; 1.06 −5.826; 2.56 −5.192; 4.06 −5.535; 5.56 −1.193; 7.06 3.476; 8.56 4.726; 10.06 4.739; 11.56 4.745; 13.06 4.747

 average (electrostatic) potential at core
       1-126.6469       2-125.6569       3-126.4281       4-126.6424       5-127.4111
       6-125.6122       7-127.0026       8-126.5083       9-126.8565      10-127.2954
      11-127.1182      12-126.9258      13-126.4305      14-127.1844      15-126.8388
      16-127.1052      17-126.7889      18-127.4076      19-127.0272      20-127.1698
      21-126.8645      22-126.8614      23-127.3713      24-126.9694      25-126.7986
      26-127.0773      27-126.9651      28-126.6010      29-126.7773      30-126.8211
      31-126.5474      32-127.2427      33-126.7048      34-126.2539      35-126.0006
      36-126.2577      37 -87.1945      38-109.3487      39-110.2488      40-110.3177
      41-110.5817      42-110.6338      43-110.1496      44-110.5458      45-110.3721
      46-110.1639      47-110.3520      48-109.6864      49-109.9127      50-100.5185
      51-100.6242      52-101.5214      53-101.3155      54-101.5310      55-101.3997
      56-101.4426      57-102.0006      58-101.5357      59-100.4103      60-100.8349

−12.44 3.952; −10.94 3.953; −9.44 3.955; −7.94 3.868; −6.44 0.816; −4.94 −7.713; −3.44 −6.528; −1.94 −4.343; −0.44 −3.453; 1.06 −5.828; 2.56 −5.194; 4.06 −5.537; 5.56 −1.197; 7.06 3.467; 8.56 4.706; 10.06 4.711; 11.56 4.712; 13.06 4.713
```

The vacuum level less the inner cores' mean is 4.329 − (−118.959) = 123.288 eV on the first, and 4.332 − (−118.962) = 123.294 on the second.

At each point of the relaxation the driver returned the mean vacuum level and the held cores' mean potential, in eV.

| Point | Vacuum | Cores | Difference |
| --- | --- | --- | --- |
| 1 | 4.330 | −118.959 | 123.289 |
| 2 | 4.308 | −118.921 | 123.229 |

For both energies the error in eV is 0.077 for the inner cores' scatter, 0.189 for the field inside, 0.060 for the last step of the relaxation and 0.006 for the mesh, which combine as √(0.077² + 0.189² + 0.060² + 0.006²) = 0.213. The slab's highest filled level lies 0.02 eV above the crystal's valence top. Within the atoms' spheres it is 64% Au d, 17% O p and 8% Au s, with 15% on the 32% of the atoms that lie within 2.5 Å of the outermost. The slab's lowest empty level lies 0.04 eV below the crystal's conduction bottom. Within the atoms' spheres it is 58% V d, 14% Au d and 11% O p, with 18% on the 32% of the atoms that lie within 2.5 Å of the outermost.

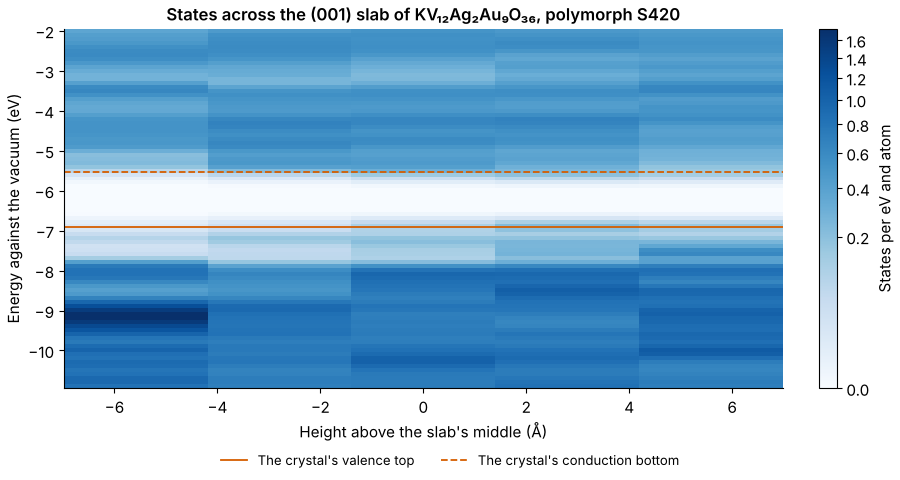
The density of states in slices across the (001) slab in r²SCAN+rVV10, counting only what lies within the atoms' spheres, with each atom shared between its two nearest slices. It comes from a 3×3×1 mesh with each level broadened by a Gaussian of 0.1 eV, so edges are blurred and a wide band can show false dips. The colour scale is stretched at its low end, so that faint states show.

These are the states per eV and atom near the edges, by slices of height in Å. Energies are in eV from the crystal's valence top.

| Energy | −7.0 to −4.2 | −4.2 to −1.4 | −1.4 to 1.4 | 1.4 to 4.2 | 4.2 to 7.0 |
| --- | --- | --- | --- | --- | --- |
| −2.38 | 1.561 | 0.810 | 0.736 | 0.625 | 0.938 |
| −2.18 | 1.718 | 0.853 | 0.703 | 0.725 | 1.021 |
| −1.98 | 1.267 | 0.915 | 0.811 | 0.811 | 0.847 |
| −1.78 | 0.668 | 0.632 | 0.697 | 0.894 | 0.853 |
| −1.58 | 0.415 | 0.499 | 0.781 | 1.052 | 0.957 |
| −1.38 | 0.619 | 0.546 | 0.845 | 0.866 | 0.634 |
| −1.18 | 0.832 | 0.643 | 0.949 | 0.940 | 0.830 |
| −0.98 | 0.754 | 0.392 | 0.528 | 0.615 | 0.705 |
| −0.78 | 0.129 | 0.070 | 0.107 | 0.208 | 0.395 |
| −0.58 | 0.034 | 0.062 | 0.123 | 0.263 | 0.563 |
| −0.38 | 0.064 | 0.141 | 0.208 | 0.257 | 0.259 |
| −0.18 | 0.052 | 0.098 | 0.105 | 0.121 | 0.095 |
| 0.02 | 0.013 | 0.038 | 0.110 | 0.227 | 0.158 |
| 0.22 | 0.001 | 0.004 | 0.010 | 0.021 | 0.014 |
| 0.42 | 0.000 | 0.000 | 0.000 | 0.000 | 0.000 |
| 0.62 | 0.000 | 0.000 | 0.000 | 0.000 | 0.000 |
| 0.82 | 0.000 | 0.000 | 0.000 | 0.000 | 0.000 |
| 1.02 | 0.000 | 0.000 | 0.000 | 0.001 | 0.001 |
| 1.22 | 0.004 | 0.016 | 0.047 | 0.079 | 0.053 |
| 1.42 | 0.083 | 0.228 | 0.303 | 0.254 | 0.160 |
| 1.62 | 0.231 | 0.479 | 0.457 | 0.362 | 0.231 |
| 1.82 | 0.209 | 0.432 | 0.414 | 0.380 | 0.286 |
| 2.02 | 0.450 | 0.603 | 0.497 | 0.442 | 0.355 |
| 2.22 | 0.479 | 0.587 | 0.593 | 0.546 | 0.434 |
| 2.42 | 0.524 | 0.581 | 0.519 | 0.548 | 0.399 |
| 2.62 | 0.524 | 0.674 | 0.638 | 0.660 | 0.514 |
| 2.82 | 0.420 | 0.524 | 0.555 | 0.568 | 0.535 |
| 3.02 | 0.341 | 0.465 | 0.457 | 0.432 | 0.512 |
| 3.22 | 0.421 | 0.516 | 0.521 | 0.495 | 0.446 |
| 3.42 | 0.625 | 0.512 | 0.545 | 0.568 | 0.635 |
| 3.62 | 0.417 | 0.265 | 0.303 | 0.418 | 0.528 |
| 3.82 | 0.279 | 0.313 | 0.239 | 0.311 | 0.383 |

### The hybrid's correction

A semilocal functional usually puts a crystal's filled levels too high and its gap too narrow. The effect of the hybrid HSE06 is found on a thin slab of 60 atoms cut on (111) and relaxed in PET-MAD, and on the crystal. Each is run in both functionals at one geometry, cutoff (500 eV) and mesh, so that those errors cancel. The slab gives the move of the valence top against the vacuum, and the crystal the change of the gap.

The thin slab in r²SCAN+rVV10, with its cycles, its levels at the two edges and its planar average:

```
       N       E                     dE             d eps       ncg     rms          rms(c)
DAV:   1    -0.989173493054E+03   -0.98917E+03   -0.13835E+01  1305   0.244E+01    0.112E+01
DAV:   2    -0.988633950007E+03    0.53954E+00   -0.13582E+00  1365   0.137E+01    0.998E+00
DAV:   3    -0.988629173073E+03    0.47769E-02   -0.27182E-01  1425   0.323E+00    0.843E+00
DAV:   4    -0.988622519355E+03    0.66537E-02   -0.28960E-01  1410   0.396E+00    0.231E+00
DAV:   5    -0.988622979565E+03   -0.46021E-03   -0.92238E-02  1365   0.185E+00    0.849E-01
DAV:   6    -0.988612979203E+03    0.10000E-01   -0.18776E-02  1290   0.141E+00    0.412E-01
DAV:   7    -0.988612214998E+03    0.76420E-03   -0.15427E-02  1380   0.596E-01    0.228E-01
DAV:   8    -0.988612368864E+03   -0.15387E-03   -0.15448E-03  1305   0.263E-01    0.158E-01
DAV:   9    -0.988612292333E+03    0.76531E-04   -0.70385E-04  1320   0.145E-01    0.113E-01
DAV:  10    -0.988612490435E+03   -0.19810E-03   -0.21237E-04   960   0.899E-02    0.478E-02
DAV:  11    -0.988612538664E+03   -0.48229E-04   -0.69549E-05   720   0.555E-02    0.294E-02
DAV:  12    -0.988612604621E+03   -0.65957E-04   -0.31544E-05   585   0.422E-02    0.263E-02
DAV:  13    -0.988612880310E+03   -0.27569E-03   -0.25942E-05   615   0.611E-02    0.172E-02
DAV:  14    -0.988613114309E+03   -0.23400E-03   -0.17774E-04   855   0.360E-02    0.124E-02
DAV:  15    -0.988613186821E+03   -0.72512E-04   -0.18232E-05   585   0.339E-02    0.104E-02
DAV:  16    -0.988613367154E+03   -0.18033E-03   -0.13595E-05   585   0.287E-02    0.856E-03
DAV:  17    -0.988613575608E+03   -0.20845E-03   -0.49859E-05   675   0.314E-02    0.661E-03
DAV:  18    -0.988613693139E+03   -0.11753E-03   -0.35802E-05   645   0.338E-02    0.756E-03
DAV:  19    -0.988613743692E+03   -0.50553E-04   -0.14441E-05   570   0.289E-02    0.682E-03
DAV:  20    -0.988613758182E+03   -0.14491E-04   -0.11779E-05   540   0.265E-02
   1 F= -.98861376E+03 E0= -.98861376E+03  d E =-.872655E-57

 k-point     1 :       0.0000    0.0000    0.0000
  band No.  band energies     occupation 
    293      -4.7421      2.00000
    294      -4.6935      2.00000
    295      -4.0648      2.00000
    296      -2.9416      0.00000
    297      -2.8912      0.00000
    298      -2.6182      0.00000

−11.76 2.963; −11.26 2.963; −10.76 2.963; −10.26 2.963; −9.76 2.962; −9.26 2.962; −8.76 2.962; −8.26 2.962; −7.76 2.962; −7.26 2.962; −6.76 2.961; −6.26 2.959; −5.76 2.940; −5.26 2.817; −4.76 1.908; −4.26 0.435; −3.76 0.701; −3.26 −1.924; −2.76 −6.218; −2.26 −6.916; −1.76 −8.173; −1.26 −7.017; −0.76 −6.416; −0.26 −5.731; 0.24 −5.259; 0.74 −6.357; 1.24 −7.337; 1.74 −9.610; 2.24 −7.190; 2.74 −7.026; 3.24 −3.468; 3.74 0.305; 4.24 0.488; 4.74 0.918; 5.24 2.550; 5.74 2.798; 6.24 2.835; 6.74 2.842; 7.24 2.844; 7.74 2.845; 8.24 2.846; 8.74 2.847; 9.24 2.847; 9.74 2.848; 10.24 2.848; 10.74 2.848; 11.24 2.848; 11.74 2.848
```

The crystal in r²SCAN+rVV10:

```
       N       E                     dE             d eps       ncg     rms          rms(c)
DAV:   1    -0.998780069254E+03   -0.99878E+03   -0.14829E+01  5100   0.323E+01    0.138E+01
DAV:   2    -0.999978106663E+03   -0.11980E+01   -0.13068E+01  5040   0.472E+01    0.205E+01
DAV:   3    -0.996116641647E+03    0.38615E+01   -0.43052E+00  5085   0.303E+01    0.695E+00
DAV:   4    -0.996314121470E+03   -0.19748E+00   -0.90573E-01  5460   0.763E+00    0.350E+00
DAV:   5    -0.996244866546E+03    0.69255E-01   -0.39138E-01  5205   0.705E+00    0.201E+00
DAV:   6    -0.996191929566E+03    0.52937E-01   -0.97414E-02  5280   0.404E+00    0.691E-01
DAV:   7    -0.996192143718E+03   -0.21415E-03   -0.42698E-02  5415   0.121E+00    0.384E-01
DAV:   8    -0.996192664524E+03   -0.52081E-03   -0.70336E-03  5280   0.718E-01    0.281E-01
DAV:   9    -0.996192595083E+03    0.69441E-04   -0.13082E-03  5400   0.318E-01    0.200E-01
DAV:  10    -0.996192489456E+03    0.10563E-03   -0.65605E-04  4905   0.173E-01    0.847E-02
DAV:  11    -0.996192527022E+03   -0.37566E-04   -0.34346E-04  4440   0.106E-01    0.317E-02
DAV:  12    -0.996192526053E+03    0.96927E-06   -0.61090E-05  2730   0.748E-02
   1 F= -.99619253E+03 E0= -.99619253E+03  d E =-.669115E-58

 k-point     3 :       0.0000    0.5000    0.0000
  band No.  band energies     occupation 
    293       2.2485      2.00000
    294       2.3790      2.00000
    295       2.6396      2.00000
    296       4.0960      0.00000
    297       4.1418      0.00000
    298       4.2946      0.00000

 k-point     2 :       0.5000    0.0000    0.0000
  band No.  band energies     occupation 
    293       2.2775      2.00000
    294       2.5437      2.00000
    295       2.6121      2.00000
    296       4.0508      0.00000
    297       4.1635      0.00000
    298       4.3203      0.00000
```

The thin slab in HSE06, with its cycles, its levels at the two edges and its planar average:

```
       N       E                     dE             d eps       ncg     rms          rms(c)
DAV:   1    -0.518248541860E+03   -0.51825E+03   -0.19772E+01  1320   0.483E+01    0.131E+01
DAV:   2    -0.515182230534E+03    0.30663E+01   -0.44160E+00  1290   0.220E+01    0.570E+00
DAV:   3    -0.515793998364E+03   -0.61177E+00   -0.33063E+00  1380   0.154E+01    0.609E+00
DAV:   4    -0.515582113339E+03    0.21189E+00   -0.44421E-01  1320   0.565E+00    0.476E+00
DAV:   5    -0.515791702527E+03   -0.20959E+00   -0.20938E+00  1320   0.123E+01    0.444E+00
DAV:   6    -0.515598744069E+03    0.19296E+00   -0.39476E-01  1290   0.505E+00    0.334E+00
DAV:   7    -0.515460092025E+03    0.13865E+00   -0.12936E-01  1380   0.295E+00    0.150E+00
DAV:   8    -0.515542181212E+03   -0.82089E-01   -0.56333E-01  1380   0.483E+00    0.216E+00
DAV:   9    -0.515477492670E+03    0.64689E-01   -0.12519E-01  1170   0.346E+00    0.583E-01
DAV:  10    -0.515492672030E+03   -0.15179E-01   -0.51077E-02  1380   0.980E-01    0.239E-01
DAV:  11    -0.515497651843E+03   -0.49798E-02   -0.11391E-02  1410   0.588E-01    0.415E-01
DAV:  12    -0.515495138863E+03    0.25130E-02   -0.19109E-03  1170   0.469E-01    0.249E-01
DAV:  13    -0.515495257248E+03   -0.11838E-03   -0.69436E-04  1380   0.165E-01    0.178E-01
DAV:  14    -0.515495096963E+03    0.16029E-03   -0.98314E-04  1380   0.227E-01    0.690E-02
DAV:  15    -0.515495282906E+03   -0.18594E-03   -0.33085E-04  1290   0.104E-01    0.395E-02
DAV:  16    -0.515495453844E+03   -0.17094E-03   -0.34966E-04  1230   0.104E-01    0.907E-02
DAV:  17    -0.515495461681E+03   -0.78371E-05   -0.10297E-04  1080   0.555E-02    0.101E-01
DAV:  18    -0.515495494531E+03   -0.32850E-04   -0.21659E-05   810   0.291E-02    0.107E-01
DAV:  19    -0.515495393352E+03    0.10118E-03   -0.16436E-05   750   0.579E-02    0.801E-02
DAV:  20    -0.515495383877E+03    0.94752E-05   -0.53337E-05   990   0.442E-02    0.521E-02
DAV:  21    -0.515495400788E+03   -0.16912E-04   -0.22594E-05   720   0.330E-02    0.358E-02
DAV:  22    -0.515495418575E+03   -0.17787E-04   -0.10011E-05   630   0.176E-02    0.301E-02
DAV:  23    -0.515495426723E+03   -0.81481E-05   -0.44714E-06   540   0.163E-02    0.279E-02
DAV:  24    -0.515495432481E+03   -0.57577E-05   -0.28898E-05   810   0.189E-02
   1 F= -.51549543E+03 E0= -.51549543E+03  d E =-.475951E-21

 k-point     1 :       0.0000    0.0000    0.0000
  band No.  band energies     occupation 
    293      -5.3115      2.00000
    294      -5.2066      2.00000
    295      -4.4434      2.00000
    296      -2.5670      0.00000
    297      -2.5076      0.00000
    298      -2.2113      0.00000

−11.76 2.985; −11.26 2.985; −10.76 2.985; −10.26 2.985; −9.76 2.985; −9.26 2.986; −8.76 2.986; −8.26 2.986; −7.76 2.986; −7.26 2.986; −6.76 2.987; −6.26 2.984; −5.76 2.966; −5.26 2.842; −4.76 1.930; −4.26 0.452; −3.76 0.711; −3.26 −1.940; −2.76 −6.253; −2.26 −6.946; −1.76 −8.202; −1.26 −7.015; −0.76 −6.377; −0.26 −5.697; 0.24 −5.234; 0.74 −6.335; 1.24 −7.337; 1.74 −9.642; 2.24 −7.231; 2.74 −7.083; 3.24 −3.526; 3.74 0.275; 4.24 0.469; 4.74 0.905; 5.24 2.541; 5.74 2.791; 6.24 2.828; 6.74 2.834; 7.24 2.835; 7.74 2.835; 8.24 2.835; 8.74 2.835; 9.24 2.835; 9.74 2.835; 10.24 2.835; 10.74 2.835; 11.24 2.835; 11.74 2.835
```

The crystal in HSE06:

```
       N       E                     dE             d eps       ncg     rms          rms(c)
DAV:   1    -0.521080721312E+03   -0.52108E+03   -0.18817E+01  5325   0.478E+01    0.129E+01
DAV:   2    -0.517889409972E+03    0.31913E+01   -0.44010E+00  5220   0.230E+01    0.562E+00
DAV:   3    -0.518558024792E+03   -0.66861E+00   -0.27058E+00  5520   0.142E+01    0.602E+00
DAV:   4    -0.518268924036E+03    0.28910E+00   -0.50872E-01  5175   0.761E+00    0.423E+00
DAV:   5    -0.518427348304E+03   -0.15842E+00   -0.10161E+00  5415   0.790E+00    0.339E+00
DAV:   6    -0.518243134280E+03    0.18421E+00   -0.30297E-01  5160   0.649E+00    0.124E+00
DAV:   7    -0.518263507345E+03   -0.20373E-01   -0.68323E-02  5280   0.206E+00    0.674E-01
DAV:   8    -0.518289226709E+03   -0.25719E-01   -0.11333E-01  5340   0.172E+00    0.133E+00
DAV:   9    -0.518263848118E+03    0.25379E-01   -0.44363E-02  5340   0.204E+00    0.285E-01
DAV:  10    -0.518270183064E+03   -0.63349E-02   -0.16875E-02  5520   0.609E-01    0.207E-01
DAV:  11    -0.518270439467E+03   -0.25640E-03   -0.17757E-03  5430   0.241E-01    0.213E-01
DAV:  12    -0.518269791234E+03    0.64823E-03   -0.82622E-04  5340   0.312E-01    0.102E-01
DAV:  13    -0.518269972482E+03   -0.18125E-03   -0.12604E-03  5055   0.145E-01    0.101E-01
DAV:  14    -0.518270273760E+03   -0.30128E-03   -0.49399E-04  4740   0.121E-01    0.159E-01
DAV:  15    -0.518269923891E+03    0.34987E-03   -0.11680E-04  4125   0.125E-01    0.111E-01
DAV:  16    -0.518269810860E+03    0.11303E-03   -0.34875E-04  4905   0.129E-01    0.316E-02
DAV:  17    -0.518269877812E+03   -0.66952E-04   -0.86833E-05  4455   0.611E-02    0.187E-02
DAV:  18    -0.518269881402E+03   -0.35898E-05   -0.55447E-06  2175   0.240E-02
   1 F= -.51826988E+03 E0= -.51826988E+03  d E =-.169491E-23

 k-point     3 :       0.0000    0.5000    0.0000
  band No.  band energies     occupation 
    293       1.7522      2.00000
    294       2.0313      2.00000
    295       2.3452      2.00000
    296       4.5215      0.00000
    297       4.5872      0.00000
    298       4.7347      0.00000

 k-point     2 :       0.5000    0.0000    0.0000
  band No.  band energies     occupation 
    293       1.7153      2.00000
    294       2.2177      2.00000
    295       2.3011      2.00000
    296       4.4816      0.00000
    297       4.5975      0.00000
    298       4.7669      0.00000
```

| eV | r²SCAN+rVV10 | HSE06 |
| --- | --- | --- |
| Slab (1×1×1): vacuum level | 2.905 | 2.910 |
| Slab: highest filled level | −4.065 | −4.443 |
| Slab: their difference | 6.970 | 7.353 |
| Crystal (2×2×1): highest filled level | 2.640 | 2.345 |
| Crystal: lowest empty level | 4.051 | 4.482 |
| Crystal: gap on that mesh | 1.411 | 2.137 |

HSE06 changes the ionisation energy by 7.353 − 6.970 = +0.383 eV, and the gap by +0.726 eV, to 2.10. The electron affinity therefore changes by −0.343 eV. These changes are applied to every face, which assumes that the thin slab's levels respond as the crystal's do. As a test, the thin slab's own gap goes from 1.123 to 1.876 eV, a change that differs from the crystal's by 0.027 eV. That is taken as the error of the shift, though it tests the gap and not the valence top alone.

### The alignment

| Face | Ionisation energy, r²SCAN+rVV10 (eV) | Electron affinity (eV) | Ionisation energy, shifted by HSE06 (eV) | Electron affinity (eV) |
| --- | --- | --- | --- | --- |
| (001) | 6.92 | 5.55 | 7.30 | 5.20 |

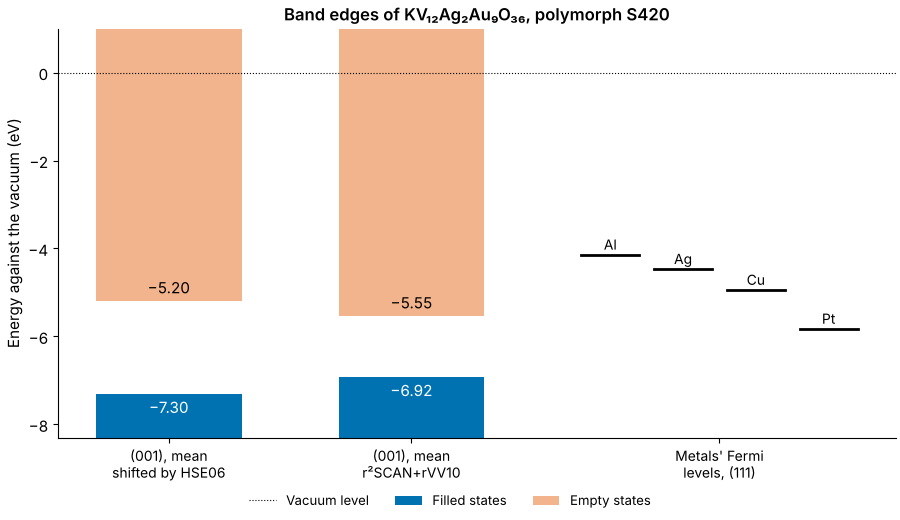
The band edges against the vacuum, face by face, beside the Fermi levels of metals as calculated in r²SCAN+rVV10. A mean is that of a slab's two unlike sides.

In r²SCAN+rVV10 the (001) slab has no state as much as 0.15 eV inside the crystal's gap, on its k-mesh.

By the Schottky–Mott rule a metal of work function Φ has a barrier of Φ less the affinity for electrons, and of the ionisation energy less Φ for holes. A negative barrier means that carriers spill in. Real interfaces have states of their own, which draw the barriers toward a common value. The metals' work functions come from (111) slabs, calculated in r²SCAN+rVV10 by the same method. For each, the Fermi level and the planar average were:

```
Al, 9 layers, 20×20×1 mesh

 E-fermi :   4.0038     XC(G=0):  -7.6679     alpha+bet : -9.9940

−14.64 8.146; −13.14 8.146; −11.64 8.032; −10.14 3.371; −8.64 −3.695; −7.14 −11.490; −5.64 3.044; −4.14 −6.661; −2.64 −9.401; −1.14 3.188; 0.36 −9.142; 1.86 −6.858; 3.36 3.047; 4.86 −11.383; 6.36 −4.547; 7.86 2.814; 9.36 −13.411; 10.86 7.278; 12.36 8.130; 13.86 8.147; 15.36 8.145
```

So Al has 8.146 − (4.004) = 4.14 eV.

```
Ag, 9 layers, 20×20×1 mesh

 E-fermi :   3.0705     XC(G=0):  -8.9833     alpha+bet : -6.3007

−15.12 7.538; −13.62 7.537; −12.12 7.489; −10.62 5.384; −9.12 −10.134; −7.62 −4.396; −6.12 2.654; −4.62 −13.264; −3.12 0.235; −1.62 −0.237; −0.12 −13.071; 1.38 2.918; 2.88 −5.026; 4.38 −9.917; 5.88 3.656; 7.38 −9.875; 8.88 −4.741; 10.38 3.585; 11.88 7.450; 13.38 7.536; 14.88 7.538
```

So Ag has 7.538 − (3.070) = 4.47 eV.

```
Cu, 10 layers, 22×22×1 mesh

 E-fermi :   1.7365     XC(G=0):  -9.4817     alpha+bet : -7.3724

−14.81 6.679; −13.31 6.674; −11.81 6.627; −10.31 4.255; −8.81 −5.879; −7.31 −8.695; −5.81 −1.137; −4.31 0.255; −2.81 −7.567; −1.31 −7.301; 0.19 0.661; 1.69 −1.623; 3.19 −9.003; 4.69 −5.147; 6.19 1.355; 7.69 −3.765; 9.19 −9.046; 10.69 5.743; 12.19 6.656; 13.69 6.675; 15.19 6.680
```

So Cu has 6.679 − (1.736) = 4.94 eV.

```
Pt, 9 layers, 20×20×1 mesh

 E-fermi :   4.3449     XC(G=0): -10.1580     alpha+bet : -9.2344

−14.69 10.172; −13.19 10.170; −11.69 10.127; −10.19 6.765; −8.69 −10.223; −7.19 −10.721; −5.69 3.965; −4.19 −12.144; −2.69 −10.215; −1.19 3.995; 0.31 −12.902; 1.81 −9.117; 3.31 3.831; 4.81 −13.684; 6.31 −8.427; 7.81 4.113; 9.31 −14.334; 10.81 9.616; 12.31 10.164; 13.81 10.171; 15.31 10.172
```

So Pt has 10.172 − (4.345) = 5.83 eV.

The barriers are those on (001), as the mean of its two sides, in the HSE06-shifted levels, whose ionisation energy is 7.30 eV and affinity 5.20 eV.

| Metal | Φ on (111) (eV) | Barrier for electrons (eV) | Barrier for holes (eV) |
| --- | --- | --- | --- |
| Al | 4.14 | −1.06 | 3.16 |
| Ag | 4.47 | −0.73 | 2.83 |
| Cu | 4.94 | −0.26 | 2.36 |
| Pt | 5.83 | 0.62 | 1.48 |

### Wall times

VASP, r²SCAN+rVV10: the crystal of 60 atoms on a 3×3×2 mesh took 99 minutes on a machine with 16 CPU cores. VASP, HSE06 and r²SCAN+rVV10 together: the crystal of 60 atoms on a 2×2×1 mesh took 135 minutes on a machine with 60 CPU cores. VASP, HSE06 and r²SCAN+rVV10 together: the thin slab of 60 atoms on a 1×1×1 mesh took 68 minutes on half of a machine with 60 CPU cores.

### Result

On (001), the lowest of the faces that give band edges in DFT, the ionisation energy is 7.30 ± 0.21 eV and the electron affinity 5.20 ± 0.21 eV in the HSE06-shifted levels, with a gap of 2.10 eV. These are the means of its two unlike sides. The error in eV is 0.077 for the inner cores' scatter, 0.189 for the field inside, 0.060 for the last step of the relaxation, 0.006 for the mesh and 0.027 for the hybrid's shift, which combine as √(0.077² + 0.189² + 0.060² + 0.006² + 0.027²) = 0.215, and leaves out the functional's own. In r²SCAN+rVV10 they are 6.92 and 5.55 eV, which shows how much the functional matters.

By the Schottky–Mott rule, which ignores the interface's own states, the barrier for electrons from Al is none, and that for holes from Pt is 1.48 eV. Water's redox levels weren't simulated, so nothing is claimed about splitting it.

### Limits

The faces are clean and in vacuum. Water, adsorbates or another termination add dipoles, which would move these levels. Spin–orbit coupling is left out, and would move an edge that lies on a heavy element. (111) gives no band edges, since its two sides differ, and its middle holds a field of about 0.05 V/Å, in a slab 16 Å thick. The (001) slab's highest filled level is 64% Au d, so spin–orbit coupling could move that edge, and the gap and barriers that rest on it.

HSE06's shift comes from a thin slab of (111), a face whose full slab holds an electric field, so it is less sure on the other faces than the ± says.

## Adsorption of small molecules on KV₁₂Ag₂Au₉O₃₆, polymorph S420

### Set-up

The slabs are cut from polymorph S420, as DFT relaxed it. Its indices are those of the surface energies.

The adsorption energy is E = E_both − E_slab − E_molecule, which is negative where the molecule binds. It bears on how the crystal takes to air, and on its use as a sensor or a catalyst.

The face is (001), on its best cut. It is the upper side of the (001) slab, whose other side differs and isn't searched. It is in a slab of 60 atoms whose surface cell is 8.77 by 9.45 Å at 62.5°, with one molecule in it. The sites are searched in PET-MAD, an open machine-learned potential trained on r²SCAN, with the D3 dispersion correction added. In each try the molecule is turned at random, lowered at a random place until it touches, and relaxed together with 16 of the slab's atoms. Those over 4 Å under the top are held. Water is also started split, as OH and H. A molecule counts as split if its own bonds have changed. After each try the molecule is taken away and the face relaxed again. If that lies over 0.05 eV under the clean face, the molecule has also set off a change of the face, and E_slab is the changed face's energy. A try doesn't count if it gains over 6 eV, if it only swaps an H with the slab, or if the molecule or a piece of it ends over 4.5 Å from the slab.

### The search

PET-MAD returned −459.9548 eV for the clean slab, and the following for the molecules alone.

| Molecule | Energy (eV) | Bonds (Å) |
| --- | --- | --- |
| H₂O | −15.3019 | O–H 0.96, O–H 0.96 |
| CO₂ | −24.7570 | C–O 1.16, C–O 1.16 |
| CO | −16.0395 | O–C 1.13 |
| NH₃ | −20.7768 | N–H 1.01, N–H 1.01, N–H 1.01 |

#### H₂O

The contacts are the shortest distance from each of the molecule's elements to the slab, and name the molecule's atom first. The height is its mean above the face's outermost atom.

| Started | Ended | Energy (eV) | E_slab (eV) | Adsorption energy (eV) | Its bonds (Å) | Closest contacts (Å) | Height (Å) | Face's largest move (Å) | Counts |
| --- | --- | --- | --- | --- | --- | --- | --- | --- | --- |
| whole | whole | −476.3388 | −459.9548 | −1.082 | O–H 0.96, O–H 1.00 | H–O 1.65, O–Au 2.10 | 0.04 | 0.94 | yes |
| whole | whole | −476.3068 | −459.9548 | −1.050 | O–H 0.97, O–H 0.99 | H–O 1.81, O–Au 2.18 | −0.68 | 0.76 | yes |
| whole | whole | −476.3067 | −459.9548 | −1.050 | O–H 0.97, O–H 0.99 | H–O 1.80, O–Au 2.18 | −0.68 | 0.76 | yes |
| whole | whole | −476.3059 | −459.9548 | −1.049 | O–H 0.97, O–H 0.98 | H–O 1.91, O–Au 2.18 | −0.76 | 0.80 | yes |
| whole | whole | −476.2720 | −459.9548 | −1.015 | O–H 0.96, O–H 0.99 | H–O 1.74, O–Au 2.18 | −0.30 | 0.70 | yes |
| split | split | −476.1066 | −459.9548 | −0.850 | O–H 0.96 | H–O 0.96, O–V 1.77 | 0.65 | 2.53 | yes |
| split | whole | −475.9631 | −459.9548 | −0.706 | O–H 0.96, O–H 1.07 | H–O 1.38, O–Au 2.04 | 0.09 | 1.09 | yes |
| split | whole | −475.9630 | −459.9548 | −0.706 | O–H 0.96, O–H 1.07 | H–O 1.38, O–Au 2.04 | 0.08 | 1.07 | yes |
| whole | whole | −475.8914 | −459.9548 | −0.635 | O–H 0.96, O–H 0.98 | H–O 1.86, O–V 2.18 | 0.24 | 0.53 | yes |
| whole | whole | −475.8417 | −459.9548 | −0.585 | O–H 0.97, O–H 0.97 | H–O 1.98, O–V 2.19 | −0.96 | 0.29 | yes |
| whole | whole | −475.7473 | −459.9548 | −0.491 | O–H 0.96, O–H 0.97 | H–O 2.02, O–Au 2.70 | 0.34 | 0.17 | yes |
| whole | whole | −475.7469 | −459.9548 | −0.490 | O–H 0.96, O–H 0.97 | H–O 2.02, O–Au 2.67 | 0.30 | 0.18 | yes |
| whole | whole | −475.7464 | −459.9548 | −0.490 | O–H 0.96, O–H 0.97 | H–O 2.02, O–Au 2.65 | 0.28 | 0.18 | yes |
| whole | whole | −475.7464 | −459.9548 | −0.490 | O–H 0.96, O–H 0.97 | H–O 2.05, O–Au 2.67 | 0.31 | 0.16 | yes |
| whole | whole | −475.5246 | −459.9548 | −0.268 | O–H 0.96, O–H 0.96 | H–O 2.25, O–Au 2.76 | 0.56 | 0.07 | yes |
| whole | whole | −475.4974 | −459.9548 | −0.241 | O–H 0.96, O–H 0.96 | H–O 2.37, O–O 3.32 | 2.94 | 0.07 | yes |
| whole | whole | −475.4874 | −459.9548 | −0.231 | O–H 0.96, O–H 0.96 | H–O 2.20, O–O 3.15 | 1.85 | 0.06 | yes |
| split | split | −475.4328 | −459.9548 | −0.176 | O–H 0.96 | H–O 1.00, O–V 1.95 | −1.26 | 2.26 | yes |
| split | split | −475.3950 | −459.9548 | −0.138 | O–H 0.96 | H–O 0.96, O–Au 1.98 | −0.47 | 0.89 | yes |
| split | split | −474.8359 | −459.9548 | 0.421 | O–H 0.97 | H–O 0.97, O–Au 1.93 | 0.02 | 1.15 | yes |
| split | split | −474.6239 | −459.9548 | 0.633 | O–H 0.97 | H–Au 1.56, O–Au 1.96 | −1.16 | 0.99 | yes |
| split | split | −474.0842 | −459.9548 | 1.173 | O–H 0.96 | H–Au 1.65, O–V 1.80 | −1.00 | 1.81 | yes |
| split | split | −473.8436 | −459.9548 | 1.413 | O–H 0.96 | H–Au 1.66, O–V 1.99 | −1.18 | 0.81 | yes |
| split | split | −472.6141 | −459.9548 | 2.643 | O–H 1.01 | H–O 0.97, O–O 1.46 | −1.67 | 0.30 | yes |
| split | split | −472.5499 | −459.9548 | 2.707 | O–H 0.98 | O–O 1.45, H–Au 1.55 | −0.49 | 1.01 | yes |
| split | split | −472.2873 | −459.9548 | 2.969 | O–H 0.98 | H–O 0.97, O–O 1.43 | 0.05 | 0.38 | yes |
| split | split | −471.8346 | −459.9548 | 3.422 | O–H 0.97 | H–O 0.98, O–O 1.44 | −1.04 | 0.25 | yes |
| split | split | −471.2418 | −459.9548 | 4.015 | O–H 0.99 | O–O 1.48, H–Au 1.57 | −1.80 | 0.45 | yes |

#### CO₂

| Started | Ended | Energy (eV) | E_slab (eV) | Adsorption energy (eV) | Its bonds (Å) | Closest contacts (Å) | Height (Å) | Face's largest move (Å) | Counts |
| --- | --- | --- | --- | --- | --- | --- | --- | --- | --- |
| whole | whole | −485.1676 | −459.9548 | −0.456 | C–O 1.15, C–O 1.17 | O–Au 2.65, C–O 2.93 | 0.57 | 0.14 | yes |
| whole | whole | −485.1645 | −459.9548 | −0.453 | C–O 1.15, C–O 1.17 | O–Au 2.66, C–O 3.11 | 0.57 | 0.13 | yes |
| whole | whole | −485.1279 | −459.9548 | −0.416 | C–O 1.15, C–O 1.17 | O–Au 2.60, C–O 3.34 | 0.84 | 0.18 | yes, though still falling |
| whole | whole | −485.1146 | −459.9548 | −0.403 | C–O 1.16, C–O 1.16 | O–Au 2.75, C–Au 3.23 | −0.08 | 0.14 | yes |
| whole | whole | −485.1115 | −459.9548 | −0.400 | C–O 1.16, C–O 1.16 | O–Au 2.98, C–O 3.11 | 0.09 | 0.09 | yes |
| whole | whole | −485.1062 | −459.9548 | −0.394 | C–O 1.16, C–O 1.16 | O–Au 3.00, C–O 3.02 | 0.19 | 0.10 | yes |
| whole | whole | −485.0699 | −459.9548 | −0.358 | C–O 1.16, C–O 1.16 | C–O 2.83, O–O 3.04 | 0.81 | 0.10 | yes |
| whole | whole | −485.0690 | −459.9548 | −0.357 | C–O 1.16, C–O 1.16 | C–O 2.83, O–O 3.01 | 1.45 | 0.11 | yes |
| whole | whole | −485.0426 | −459.9548 | −0.331 | C–O 1.16, C–O 1.16 | C–O 2.96, O–O 3.09 | 1.32 | 0.08 | yes |
| whole | whole | −485.0404 | −459.9548 | −0.329 | C–O 1.16, C–O 1.16 | C–O 2.92, O–O 3.09 | 1.29 | 0.08 | yes |
| whole | whole | −485.0083 | −459.9548 | −0.296 | C–O 1.16, C–O 1.16 | C–O 2.91, O–O 3.08 | 1.88 | 0.04 | yes |
| whole | whole | −485.0069 | −459.9548 | −0.295 | C–O 1.16, C–O 1.16 | C–O 2.99, O–O 3.04 | 1.77 | 0.05 | yes |
| whole | whole | −484.9842 | −459.9548 | −0.272 | C–O 1.16, C–O 1.16 | C–O 3.20, O–O 3.34 | 3.14 | 0.05 | yes |
| whole | whole | −484.9499 | −459.9548 | −0.238 | C–O 1.16, C–O 1.16 | O–Au 3.10, C–O 3.11 | 1.10 | 0.07 | yes |

#### CO

| Started | Ended | Energy (eV) | E_slab (eV) | Adsorption energy (eV) | Its bonds (Å) | Closest contacts (Å) | Height (Å) | Face's largest move (Å) | Counts |
| --- | --- | --- | --- | --- | --- | --- | --- | --- | --- |
| whole | whole | −477.8109 | −459.9548 | −1.817 | O–C 1.12 | C–Au 1.87, O–Au 3.00 | 0.21 | 1.15 | yes |
| whole | whole | −477.8103 | −459.9548 | −1.816 | O–C 1.12 | C–Au 1.87, O–Au 3.00 | 0.19 | 1.13 | yes |
| whole | whole | −477.7399 | −459.9548 | −1.746 | O–C 1.12 | C–Au 1.87, O–Au 3.00 | 0.27 | 1.59 | yes |
| whole | whole | −476.2595 | −459.9548 | −0.265 | O–C 1.13 | C–Au 2.33, O–Au 3.13 | 0.73 | 0.13 | yes |
| whole | whole | −476.2413 | −459.9548 | −0.247 | O–C 1.13 | C–O 2.97, O–Au 3.06 | 0.10 | 0.07 | yes |
| whole | whole | −476.2400 | −459.9548 | −0.246 | O–C 1.13 | C–O 2.93, O–Au 3.04 | 0.13 | 0.06 | yes |
| whole | whole | −476.1856 | −459.9548 | −0.191 | O–C 1.13 | C–Au 2.79, O–O 3.38 | 0.30 | 0.06 | yes |
| whole | whole | −476.1752 | −459.9548 | −0.181 | O–C 1.13 | C–O 3.25, O–O 3.67 | 1.61 | 0.08 | yes |
| whole | whole | −476.1579 | −459.9548 | −0.164 | O–C 1.13 | C–O 3.42, O–O 3.44 | 1.73 | 0.10 | yes |
| whole | whole | −476.1449 | −459.9548 | −0.151 | O–C 1.13 | C–O 3.36, O–O 3.67 | 2.37 | 0.03 | yes |
| whole | whole | −476.1406 | −459.9548 | −0.146 | O–C 1.13 | C–O 3.48, O–O 3.70 | 3.46 | 0.04 | yes |
| whole | whole | −476.1344 | −459.9548 | −0.140 | O–C 1.13 | C–O 3.19, O–O 3.47 | 2.56 | 0.09 | yes |
| whole | whole | −476.1219 | −459.9548 | −0.128 | O–C 1.13 | C–O 3.25, O–O 3.35 | 1.96 | 0.05 | yes |
| whole | whole | −476.1152 | −459.9548 | −0.121 | O–C 1.13 | C–O 3.33, O–Au 3.37 | 1.18 | 0.08 | yes |

#### NH₃

| Started | Ended | Energy (eV) | E_slab (eV) | Adsorption energy (eV) | Its bonds (Å) | Closest contacts (Å) | Height (Å) | Face's largest move (Å) | Counts |
| --- | --- | --- | --- | --- | --- | --- | --- | --- | --- |
| whole | whole | −482.4810 | −459.9548 | −1.749 | N–H 1.01, N–H 1.01, N–H 1.02 | H–O 2.00, N–Au 2.11 | −0.36 | 0.85 | yes |
| whole | whole | −482.4803 | −459.9548 | −1.749 | N–H 1.01, N–H 1.01, N–H 1.02 | H–O 2.01, N–Au 2.11 | −0.36 | 0.85 | yes |
| whole | whole | −482.4787 | −459.9548 | −1.747 | N–H 1.01, N–H 1.01, N–H 1.03 | H–O 1.99, N–Au 2.11 | −0.32 | 0.84 | yes |
| whole | whole | −482.2984 | −459.9548 | −1.567 | N–H 1.01, N–H 1.02, N–H 1.04 | H–O 1.75, N–Au 2.04 | 0.22 | 1.17 | yes |
| whole | whole | −482.2979 | −459.9548 | −1.566 | N–H 1.01, N–H 1.02, N–H 1.04 | H–O 1.75, N–Au 2.04 | 0.22 | 1.17 | yes |
| whole | whole | −482.0114 | −459.9548 | −1.280 | N–H 1.02, N–H 1.02, N–H 1.02 | H–O 1.97, N–Au 2.03 | 0.39 | 1.34 | yes, though still falling |
| whole | whole | −481.6498 | −459.9548 | −0.918 | N–H 1.01, N–H 1.02, N–H 1.02 | H–O 2.06, N–V 2.16 | −0.65 | 0.38 | yes |
| whole | whole | −481.6290 | −459.9548 | −0.897 | N–H 1.01, N–H 1.02, N–H 1.02 | H–O 2.04, N–V 2.18 | 0.17 | 0.64 | yes |
| whole | whole | −481.6268 | −459.9548 | −0.895 | N–H 1.01, N–H 1.02, N–H 1.02 | H–O 2.04, N–V 2.18 | 0.21 | 0.64 | yes |
| whole | whole | −481.4030 | −459.9548 | −0.671 | N–H 1.01, N–H 1.01, N–H 1.02 | H–O 2.34, N–Au 2.41 | 0.13 | 0.28 | yes |
| whole | whole | −481.2812 | −459.9548 | −0.550 | N–H 1.01, N–H 1.01, N–H 1.01 | H–O 2.53, N–Au 2.60 | −0.70 | 0.19 | yes |
| whole | whole | −481.0019 | −459.9548 | −0.270 | N–H 1.01, N–H 1.01, N–H 1.01 | H–O 2.52, N–O 3.39 | 1.59 | 0.09 | yes |
| whole | whole | −480.9532 | −459.9548 | −0.222 | N–H 1.01, N–H 1.01, N–H 1.01 | H–O 2.86, N–O 3.67 | 1.90 | 0.06 | yes |
| whole | whole | −480.9436 | −459.9548 | −0.212 | N–H 1.01, N–H 1.01, N–H 1.01 | H–O 3.00, N–O 3.76 | 3.53 | 0.03 | yes |

For the most strongly bound try, CO, E = −477.8109 − (−459.9548) − (−16.0395) = −1.817 eV. The whole search took 6 minutes on a machine with 60 CPU cores.

### The check in DFT

These lowest tries are run as they are in r²SCAN+rVV10, with a dipole correction, a 600 eV cutoff and a 3×2×1 mesh. Forces remain, since DFT relaxes nothing here and the held atoms never moved. For the clean slab VASP printed:

```
       N       E                     dE             d eps       ncg     rms          rms(c)
DAV:   1    -0.991715486848E+03   -0.99172E+03   -0.14180E+01  5056   0.346E+01    0.127E+01
DAV:   2    -0.991827478810E+03   -0.11199E+00   -0.93495E+00  5248   0.418E+01    0.148E+01
DAV:   3    -0.990143036485E+03    0.16844E+01   -0.26249E+00  4640   0.253E+01    0.742E+00
DAV:   4    -0.990259591867E+03   -0.11656E+00   -0.58596E-01  5392   0.727E+00    0.431E+00
DAV:   5    -0.990305670243E+03   -0.46078E-01   -0.60806E-01  5288   0.101E+01    0.276E+00
DAV:   6    -0.990186013029E+03    0.11966E+00   -0.17969E-01  4896   0.599E+00    0.532E-01
DAV:   7    -0.990193576582E+03   -0.75636E-02   -0.63733E-02  5456   0.143E+00    0.464E-01
DAV:   8    -0.990193708836E+03   -0.13225E-03   -0.12069E-02  5128   0.103E+00    0.315E-01
DAV:   9    -0.990193732459E+03   -0.23623E-04   -0.24927E-03  4680   0.531E-01    0.182E-01
DAV:  10    -0.990193844293E+03   -0.11183E-03   -0.11261E-03  4384   0.323E-01    0.569E-02
DAV:  11    -0.990193921770E+03   -0.77476E-04   -0.51685E-04  3504   0.213E-01    0.396E-02
DAV:  12    -0.990193929386E+03   -0.76163E-05   -0.78087E-05  2176   0.117E-01
   1 F= -.99019393E+03 E0= -.99019393E+03  d E =-.156518E-82

  FREE ENERGIE OF THE ION-ELECTRON SYSTEM (eV)
  ---------------------------------------------------
  free  energy   TOTEN  =      -990.19392939 eV

  energy  without entropy=     -990.19392939  energy(sigma->0) =     -990.19392939

 dipolmoment           0.000000      0.000000      0.310205 electrons x Angstroem
```

With CO:

```
       N       E                     dE             d eps       ncg     rms          rms(c)
DAV:   1    -0.100954949106E+04   -0.10095E+04   -0.14189E+01  5096   0.297E+01    0.129E+01
DAV:   2    -0.100967943854E+04   -0.12995E+00   -0.73337E+00  5344   0.364E+01    0.131E+01
DAV:   3    -0.100842958994E+04    0.12498E+01   -0.23709E+00  4800   0.230E+01    0.648E+00
DAV:   4    -0.100857485064E+04   -0.14526E+00   -0.76772E-01  5472   0.770E+00    0.291E+00
DAV:   5    -0.100846976379E+04    0.10509E+00   -0.44544E-01  5216   0.839E+00    0.119E+00
DAV:   6    -0.100845851310E+04    0.11251E-01   -0.87008E-02  5480   0.304E+00    0.508E-01
DAV:   7    -0.100845949557E+04   -0.98247E-03   -0.19905E-02  5312   0.113E+00    0.390E-01
DAV:   8    -0.100845988447E+04   -0.38890E-03   -0.58590E-03  4936   0.793E-01    0.253E-01
DAV:   9    -0.100845996273E+04   -0.78257E-04   -0.18498E-03  4640   0.452E-01    0.915E-02
DAV:  10    -0.100846002416E+04   -0.61426E-04   -0.83285E-04  4312   0.295E-01    0.602E-02
DAV:  11    -0.100846001796E+04    0.61983E-05   -0.21380E-04  2704   0.175E-01
   1 F= -.10084600E+04 E0= -.10084600E+04  d E =-.106949E-14

  FREE ENERGIE OF THE ION-ELECTRON SYSTEM (eV)
  ---------------------------------------------------
  free  energy   TOTEN  =     -1008.46001796 eV

  energy  without entropy=    -1008.46001796  energy(sigma->0) =    -1008.46001796

 dipolmoment           0.000000      0.000000     -0.008159 electrons x Angstroem

 POSITION                                       TOTAL-FORCE (eV/Angst)
 -----------------------------------------------------------------------------------
      4.50526      7.87772     20.92243        -0.270747     -0.210610     -0.599053
      3.51553      4.39824      7.90039         0.189917      0.086084     -0.022930
      8.87996      4.92160      7.26744         0.007639      0.000276      0.000473
      3.87821      6.85128      9.01996        -0.022168     -0.056218     -0.030141
      8.82117      2.85229      9.22302        -0.095793      0.134169     -0.055921
     10.39152      5.33220      9.67400        -0.065041     -0.007852     -0.088131
      7.52899      5.42973      9.46473        -0.027191     -0.031173     -0.023323
      5.44494      1.81277      9.90902         0.006892      0.143838      0.075042
      2.23600      1.43574     10.07195        -0.136666     -0.036896      0.159055
      4.41088      4.42555     10.54747         0.109877     -0.121404      0.006403
      8.61363      0.80021     11.21689         0.019609     -0.033442     -0.033198
      6.81538      3.29016     11.63935         0.040893     -0.008202      0.011044
      9.94651      3.33076     11.76782        -0.066509     -0.132423     -0.133161
      8.03372      7.91409     12.07124         0.020250     -0.124096      0.012449
     10.69368      8.23748     12.46870        -0.185938     -0.096756      0.102006
      4.42641      2.21858     12.55316         0.143323      0.258391     -0.693602
      4.43362      7.23776     13.33537        -0.101277      0.100474     -0.107102
      2.03505      1.05125     13.50069         0.023458      0.028618      0.035246
      7.89181      1.49295     13.86684         0.126754     -0.010547     -0.052863
      6.87871      6.20819     14.37367         0.074605      0.030433      0.018642
      9.97379      6.11843     14.56553         0.054551      0.126443     -0.209414
      4.43271      0.26843     14.72939        -0.211239      0.039291      0.120509
      4.46081      5.26662     15.44753        -0.185541     -0.330592      0.629906
      5.45352      7.84444     15.93227         0.044149      0.151468      0.042189
     11.23023      8.02064     15.93678         0.210802     -0.054790     -0.061030
      2.13591      3.92561     16.31191         0.147828      0.123623      0.310507
      7.60302      4.32403     16.62257        -0.092513     -0.109510     -0.140847
      9.02762      6.73225     17.03716         0.019860      0.032964     -0.062181
      4.49827      3.23044     17.61470         0.005326      0.079144     -0.082595
      3.26553      5.72633     17.96479         0.036254      0.291707      0.245703
      6.63342      6.21840     18.36025        -0.141782      0.018508      0.055116
      9.74646      1.89771     19.08882         0.115971     -0.131775      0.029318
      6.86286      2.21135     19.03295        -0.153219     -0.006339      0.057462
      8.80254      4.60242     19.05666        -0.041482      0.017006      0.013702
      4.12639      1.18822     19.61301        -0.097573     -0.176022      0.078656
      4.86796      3.65604     20.31811        -0.062137      0.065870     -0.010050
      8.48387      2.90727     21.18881         0.056487     -0.026325     -0.018473
      0.46189      0.01251     21.86711         0.220733      0.231499      0.489629
      6.06255      7.10794     10.61530        -0.040463      0.017726      0.029211
      8.82037      4.67146      8.83667         0.077536     -0.043428      0.100735
      3.41159      5.27463      9.27645        -0.068370      0.092024      0.020952
      9.61450      2.17250     10.60338         0.214582      0.032378      0.105022
      5.24918      2.93067     11.14152        -0.025833      0.012319      0.136210
      7.93337      0.27941     12.76353         0.091548     -0.152342      0.508330
      3.67279      0.71126     13.16376        -0.019075      0.186219      0.048692
      5.30857      6.66921     14.79136        -0.087821     -0.208538      0.045566
      9.70326      7.40940     15.55517         0.431129     -0.561005     -0.181097
      3.60667      4.52503     16.86653        -0.023553      0.244455     -0.913790
      8.02507      5.46510     17.75367         0.065933     -0.066553     -0.000632
      5.02999      2.54027     19.20217         0.170847      0.107349     -0.017606
      8.48915      2.90699     19.61162        -0.078072      0.119390      0.000945
      3.56531      2.34818      8.62273        -0.142322     -0.168830     -0.199382
      6.93607      0.25147      9.39181         0.052477      0.039075     -0.012032
     10.39352      6.70572     11.19045         0.067947      0.091403      0.131592
      6.92250      4.68978     13.06162        -0.088826      0.173812     -0.001807
      9.91986      4.72625     13.17770        -0.024554     -0.330108     -0.043679
      2.06316      2.49261     14.91648        -0.107156     -0.042851      0.061510
      7.90361      2.91392     15.23996        -0.296879      0.157425      0.296308
      1.03669      0.76173     17.44358         0.030016      0.021520     -0.120035
      6.92082      0.93420     17.43657        -0.023257      0.048309     -0.075374
      3.94008      6.93734     19.40404         0.032244     -0.182999     -0.071457
      7.47658      7.94942     19.05154         0.073565      0.158417      0.082779
 -----------------------------------------------------------------------------------
    total drift:                               -0.016127      0.001145      0.029026
```

For CO alone:

```
  FREE ENERGIE OF THE ION-ELECTRON SYSTEM (eV)
  ---------------------------------------------------
  free  energy   TOTEN  =       -16.20059487 eV

  energy  without entropy=      -16.20059487  energy(sigma->0) =      -16.20059487
```

So E = −1008.4600 − (−990.1939) − (−16.2006) = −2.065 eV, against PET-MAD's −1.817. The largest force on the molecule's atoms is 0.69 eV/Å.

With H₂O:

```
       N       E                     dE             d eps       ncg     rms          rms(c)
DAV:   1    -0.100807062104E+04   -0.10081E+04   -0.14766E+01  5144   0.319E+01    0.130E+01
DAV:   2    -0.100838447040E+04   -0.31385E+00   -0.98765E+00  5280   0.421E+01    0.156E+01
DAV:   3    -0.100643233646E+04    0.19521E+01   -0.29043E+00  4808   0.255E+01    0.711E+00
DAV:   4    -0.100662204610E+04   -0.18971E+00   -0.87914E-01  5544   0.811E+00    0.331E+00
DAV:   5    -0.100652044171E+04    0.10160E+00   -0.57496E-01  5216   0.985E+00    0.164E+00
DAV:   6    -0.100648727426E+04    0.33167E-01   -0.10658E-01  5224   0.405E+00    0.521E-01
DAV:   7    -0.100648965192E+04   -0.23777E-02   -0.29680E-02  5392   0.131E+00    0.385E-01
DAV:   8    -0.100648987713E+04   -0.22520E-03   -0.75694E-03  4984   0.931E-01    0.287E-01
DAV:   9    -0.100649006608E+04   -0.18895E-03   -0.20288E-03  4720   0.463E-01    0.144E-01
DAV:  10    -0.100649019783E+04   -0.13175E-03   -0.98584E-04  4600   0.295E-01    0.758E-02
DAV:  11    -0.100649015400E+04    0.43831E-04   -0.30938E-04  2976   0.217E-01
   1 F= -.10064902E+04 E0= -.10064902E+04  d E =-.134111E-92

  FREE ENERGIE OF THE ION-ELECTRON SYSTEM (eV)
  ---------------------------------------------------
  free  energy   TOTEN  =     -1006.49015400 eV

  energy  without entropy=    -1006.49015400  energy(sigma->0) =    -1006.49015400

 dipolmoment           0.000000      0.000000     -0.261386 electrons x Angstroem

 POSITION                                       TOTAL-FORCE (eV/Angst)
 -----------------------------------------------------------------------------------
      4.27784      7.91002     21.64215        -0.028204     -0.003221      0.121335
      8.79341      0.93656     20.92927         0.002664     -0.062144     -0.018701
      3.51553      4.39824      7.90039         0.189157      0.088356     -0.019857
      8.87996      4.92160      7.26744         0.008069      0.000032      0.000879
      3.87821      6.85128      9.01996        -0.023092     -0.058735     -0.029847
      8.82117      2.85229      9.22302        -0.094705      0.134109     -0.054402
     10.39152      5.33220      9.67400        -0.065010     -0.008164     -0.087567
      7.52899      5.42973      9.46473        -0.027259     -0.031305     -0.023148
      5.44494      1.81277      9.90902         0.007057      0.145108      0.076623
      2.23600      1.43574     10.07195        -0.138114     -0.036017      0.159858
      4.41088      4.42555     10.54747         0.109508     -0.121849      0.005609
      8.61363      0.80021     11.21689         0.019170     -0.032881     -0.032514
      6.81538      3.29016     11.63935         0.038601     -0.009141      0.010450
      9.94651      3.33076     11.76782        -0.066078     -0.131201     -0.131720
      8.03372      7.91409     12.07124         0.020573     -0.124345      0.013886
     10.69368      8.23748     12.46870        -0.184855     -0.095824      0.104226
      4.42641      2.21858     12.55316         0.142100      0.257026     -0.692691
      4.43362      7.23776     13.33537        -0.116612      0.127614     -0.117236
      2.03505      1.05125     13.50069         0.032430      0.013003      0.004438
      7.89181      1.49295     13.86684         0.124335     -0.009556     -0.048636
      6.87871      6.20819     14.37367         0.115349      0.023959      0.020534
      9.97379      6.11843     14.56553         0.046010      0.137843     -0.208558
      4.43271      0.26843     14.72939        -0.202690      0.028750      0.135131
      4.46081      5.26662     15.44753        -0.098346     -0.268310      0.499004
      5.45352      7.84444     15.93227         0.029325     -0.105195     -0.308919
     11.23023      8.02064     15.93678         0.179156     -0.152464     -0.173865
      2.13591      3.92561     16.31191        -0.009908      0.110902      0.253579
      7.60302      4.32403     16.62257         0.033923      0.072249      0.207760
      9.02762      6.73225     17.03716        -0.043231     -0.104768      0.119361
      4.51076      3.24241     17.63411         0.011189      0.013004     -0.077746
      3.27291      5.74445     17.93566        -0.024567      0.229775      0.222416
      6.54779      6.32915     18.18074        -0.202628      0.017770      0.000753
      9.68881      2.27042     18.69922         0.110826     -0.012328      0.005587
      6.83539      2.20989     19.01974        -0.216790      0.003407      0.079144
      8.52372      4.73593     19.22431         0.010051      0.024692      0.044890
      4.03675      1.23051     19.60815        -0.090992     -0.186920      0.119483
      4.88739      3.65385     20.34737        -0.075977      0.096918      0.039660
      8.61157      2.57110     21.09273         0.003970     -0.012978     -0.030191
      4.53220      8.33083     20.81666         0.020504     -0.035585     -0.096360
      6.06255      7.10794     10.61530        -0.041638      0.017895      0.030578
      8.82037      4.67146      8.83667         0.080435     -0.046962      0.103652
      3.41159      5.27463      9.27645        -0.065686      0.090550      0.020568
      9.61450      2.17250     10.60338         0.213194      0.030264      0.104023
      5.24918      2.93067     11.14152        -0.025389      0.013741      0.135227
      7.93337      0.27941     12.76353         0.098747     -0.178951      0.492974
      3.67279      0.71126     13.16376        -0.029010      0.191624      0.034372
      5.30857      6.66921     14.79136        -0.167000     -0.320782      0.070534
      9.70326      7.40940     15.55517         0.461463     -0.553723     -0.246458
      3.60667      4.52503     16.86653         0.052730      0.680223     -0.786055
      7.95143      5.51746     17.73623         0.035141     -0.152650     -0.021737
      5.00177      2.54953     19.21410         0.197395      0.048816     -0.059732
      8.43226      2.97847     19.53900        -0.008065      0.055913     -0.084479
      3.56531      2.34818      8.62273        -0.143834     -0.167714     -0.201320
      6.93607      0.25147      9.39181         0.055542      0.039869     -0.016488
     10.39352      6.70572     11.19045         0.067966      0.091446      0.124469
      6.92250      4.68978     13.06162        -0.092301      0.174954     -0.006369
      9.91986      4.72625     13.17770        -0.019204     -0.332191     -0.043371
      2.06316      2.49261     14.91648        -0.052994      0.013408      0.027293
      7.90361      2.91392     15.23996        -0.300141      0.151184      0.306895
      1.03114      0.89987     17.27000         0.014255      0.018944      0.007914
      6.89772      0.90942     17.44780        -0.011917      0.057142     -0.062968
      3.86791      7.15380     19.21407         0.035016     -0.035355     -0.087554
      7.37104      8.03588     18.95417         0.100387      0.190766      0.065382
 -----------------------------------------------------------------------------------
    total drift:                               -0.015239      0.003956      0.019534
```

For H₂O alone:

```
  FREE ENERGIE OF THE ION-ELECTRON SYSTEM (eV)
  ---------------------------------------------------
  free  energy   TOTEN  =       -15.06444121 eV

  energy  without entropy=      -15.06444121  energy(sigma->0) =      -15.06444121
```

So E = −1006.4902 − (−990.1939) − (−15.0644) = −1.232 eV, against PET-MAD's −1.082. The largest force on the molecule's atoms is 0.12 eV/Å.

With H₂O, split:

```
       N       E                     dE             d eps       ncg     rms          rms(c)
DAV:   1    -0.100839059475E+04   -0.10084E+04   -0.15579E+01  5152   0.340E+01    0.132E+01
DAV:   2    -0.100875959883E+04   -0.36900E+00   -0.11881E+01  5240   0.466E+01    0.170E+01
DAV:   3    -0.100631087625E+04    0.24487E+01   -0.34458E+00  4744   0.285E+01    0.730E+00
DAV:   4    -0.100651826846E+04   -0.20739E+00   -0.91416E-01  5448   0.859E+00    0.401E+00
DAV:   5    -0.100641974493E+04    0.98524E-01   -0.64149E-01  5304   0.106E+01    0.184E+00
DAV:   6    -0.100637314592E+04    0.46599E-01   -0.13053E-01  5080   0.466E+00    0.520E-01
DAV:   7    -0.100637633173E+04   -0.31858E-02   -0.36642E-02  5464   0.150E+00    0.420E-01
DAV:   8    -0.100637639515E+04   -0.63419E-04   -0.92439E-03  4912   0.100E+00    0.285E-01
DAV:   9    -0.100637675308E+04   -0.35793E-03   -0.25477E-03  4832   0.469E-01    0.153E-01
DAV:  10    -0.100637694568E+04   -0.19260E-03   -0.11120E-03  4384   0.317E-01    0.761E-02
DAV:  11    -0.100637692167E+04    0.24002E-04   -0.34124E-04  2808   0.230E-01
   1 F= -.10063769E+04 E0= -.10063769E+04  d E =-.141510E-21

  FREE ENERGIE OF THE ION-ELECTRON SYSTEM (eV)
  ---------------------------------------------------
  free  energy   TOTEN  =     -1006.37692167 eV

  energy  without entropy=    -1006.37692167  energy(sigma->0) =    -1006.37692167

 dipolmoment           0.000000      0.000000     -0.209723 electrons x Angstroem

 POSITION                                       TOTAL-FORCE (eV/Angst)
 -----------------------------------------------------------------------------------
      9.68043      3.07847     21.66443         0.096669      0.069439      0.064682
      8.54722      5.10901     20.00274        -0.027611     -0.010722      0.126834
      3.51553      4.39824      7.90039         0.189250      0.090132     -0.016387
      8.87996      4.92160      7.26744         0.008184      0.000464      0.000873
      3.87821      6.85128      9.01996        -0.023643     -0.061260     -0.029242
      8.82117      2.85229      9.22302        -0.094589      0.135427     -0.054186
     10.39152      5.33220      9.67400        -0.063662     -0.008392     -0.088270
      7.52899      5.42973      9.46473        -0.027938     -0.030577     -0.022735
      5.44494      1.81277      9.90902         0.007593      0.142825      0.073742
      2.23600      1.43574     10.07195        -0.138404     -0.035675      0.159195
      4.41088      4.42555     10.54747         0.108563     -0.119760      0.004536
      8.61363      0.80021     11.21689         0.019834     -0.032207     -0.034838
      6.81538      3.29016     11.63935         0.043370     -0.006410      0.012655
      9.94651      3.33076     11.76782        -0.066316     -0.130931     -0.134033
      8.03372      7.91409     12.07124         0.020558     -0.120356      0.017517
     10.69368      8.23748     12.46870        -0.187746     -0.095407      0.101698
      4.42641      2.21858     12.55316         0.142261      0.256430     -0.692430
      4.43362      7.23776     13.33537        -0.109128      0.120789     -0.113691
      2.03505      1.05125     13.50069         0.033387      0.008295      0.004521
      7.89181      1.49295     13.86684         0.127257     -0.009223     -0.048559
      6.87871      6.20819     14.37367         0.099506      0.023934      0.021580
      9.97379      6.11843     14.56553         0.050819      0.131401     -0.201018
      4.43271      0.26843     14.72939        -0.206838      0.030674      0.141150
      4.46081      5.26662     15.44753        -0.093166     -0.191854      0.510070
      5.45352      7.84444     15.93227         0.079348     -0.046691     -0.252158
     11.23023      8.02064     15.93678         0.101156      0.005935     -0.149232
      2.13591      3.92561     16.31191        -0.043405      0.079409      0.235292
      7.60302      4.32403     16.62257         0.009561     -0.051403      0.079491
      9.02762      6.73225     17.03716        -0.089242     -0.036105      0.038703
      4.51574      3.23413     17.63130         0.031161     -0.018916     -0.058562
      3.27518      5.70023     17.97596         0.023542      0.205328      0.171827
      6.59366      6.29018     18.27521        -0.131050      0.071427      0.012024
      9.81134      2.21715     18.80303         0.047784     -0.070116     -0.087940
      6.89105      2.27823     19.02219        -0.219874     -0.054776      0.016777
      8.68236      4.67012     19.15418         0.083686      0.108140     -0.062858
      4.12304      1.20370     19.60841        -0.111483     -0.229004      0.061567
      4.86218      3.64064     20.35141        -0.040821      0.102842      0.063653
      8.49047      0.44528     20.31802        -0.054288     -0.119141      0.031743
      8.77924      2.97124     21.34221        -0.109503     -0.111386     -0.079167
      6.06255      7.10794     10.61530        -0.042358      0.018626      0.030191
      8.82037      4.67146      8.83667         0.080366     -0.045578      0.103294
      3.41159      5.27463      9.27645        -0.063928      0.092640      0.013445
      9.61450      2.17250     10.60338         0.214501      0.030172      0.105156
      5.24918      2.93067     11.14152        -0.031181      0.014138      0.136674
      7.93337      0.27941     12.76353         0.096824     -0.183288      0.490368
      3.67279      0.71126     13.16376        -0.034515      0.188445      0.031798
      5.30857      6.66921     14.79136        -0.153050     -0.309907      0.048975
      9.70326      7.40940     15.55517         0.476025     -0.556074     -0.266717
      3.60667      4.52503     16.86653         0.096253      0.401571     -0.618250
      7.97436      5.49441     17.73847         0.004946     -0.106355     -0.067748
      5.04165      2.55789     19.20943         0.161783      0.118601     -0.114443
      8.52169      2.04993     19.85293         0.079486      0.101639      0.045005
      3.56531      2.34818      8.62273        -0.144640     -0.168758     -0.199335
      6.93607      0.25147      9.39181         0.054540      0.041381     -0.014300
     10.39352      6.70572     11.19045         0.070434      0.091465      0.125870
      6.92250      4.68978     13.06162        -0.090461      0.170766     -0.004139
      9.91986      4.72625     13.17770        -0.018675     -0.336190     -0.040282
      2.06316      2.49261     14.91648        -0.046730      0.023534      0.046304
      7.90361      2.91392     15.23996        -0.306009      0.183222      0.301679
      1.11637      0.88701     17.29765        -0.074085      0.074518      0.040167
      6.92188      0.98533     17.40220         0.039845      0.056192     -0.024853
     12.50335      7.27978     19.09364         0.034163     -0.078034     -0.040144
      7.43659      8.00158     19.01228         0.111686      0.184698      0.046461
 -----------------------------------------------------------------------------------
    total drift:                               -0.015575     -0.009177      0.031674
```

So E = −1006.3769 − (−990.1939) − (−15.0644) = −1.119 eV, against PET-MAD's −0.850. The largest force on the molecule's atoms is 0.18 eV/Å.

With CO₂:

```
       N       E                     dE             d eps       ncg     rms          rms(c)
DAV:   1    -0.101753794177E+04   -0.10175E+04   -0.15036E+01  5208   0.339E+01    0.132E+01
DAV:   2    -0.101780135692E+04   -0.26342E+00   -0.10261E+01  5400   0.441E+01    0.162E+01
DAV:   3    -0.101570417523E+04    0.20972E+01   -0.28366E+00  4824   0.266E+01    0.744E+00
DAV:   4    -0.101587801659E+04   -0.17384E+00   -0.72780E-01  5488   0.800E+00    0.395E+00
DAV:   5    -0.101582384321E+04    0.54173E-01   -0.63245E-01  5416   0.104E+01    0.215E+00
DAV:   6    -0.101575651175E+04    0.67331E-01   -0.14122E-01  5136   0.518E+00    0.539E-01
DAV:   7    -0.101576059745E+04   -0.40857E-02   -0.40142E-02  5528   0.144E+00    0.444E-01
DAV:   8    -0.101576075457E+04   -0.15712E-03   -0.10139E-02  5112   0.102E+00    0.307E-01
DAV:   9    -0.101576101991E+04   -0.26534E-03   -0.26106E-03  4968   0.527E-01    0.149E-01
DAV:  10    -0.101576113111E+04   -0.11120E-03   -0.12704E-03  4536   0.342E-01    0.731E-02
DAV:  11    -0.101576111499E+04    0.16115E-04   -0.45418E-04  3360   0.229E-01
   1 F= -.10157611E+04 E0= -.10157611E+04  d E =-.303879E-78

  FREE ENERGIE OF THE ION-ELECTRON SYSTEM (eV)
  ---------------------------------------------------
  free  energy   TOTEN  =     -1015.76111499 eV

  energy  without entropy=    -1015.76111499  energy(sigma->0) =    -1015.76111499

 dipolmoment           0.000000      0.000000      0.181366 electrons x Angstroem

 POSITION                                       TOTAL-FORCE (eV/Angst)
 -----------------------------------------------------------------------------------
      0.85160      0.09967     21.68250         0.134060      0.032775      0.075725
      3.51553      4.39824      7.90039         0.189459      0.086634     -0.022798
      8.87996      4.92160      7.26744         0.007652     -0.000378      0.001387
      3.87821      6.85128      9.01996        -0.021774     -0.057426     -0.030526
      8.82117      2.85229      9.22302        -0.093238      0.133273     -0.053414
     10.39152      5.33220      9.67400        -0.067195     -0.009521     -0.086918
      7.52899      5.42973      9.46473        -0.026421     -0.032040     -0.024988
      5.44494      1.81277      9.90902         0.006241      0.143707      0.074724
      2.23600      1.43574     10.07195        -0.139822     -0.036043      0.159813
      4.41088      4.42555     10.54747         0.108836     -0.121190      0.003175
      8.61363      0.80021     11.21689         0.025203     -0.026062     -0.039168
      6.81538      3.29016     11.63935         0.032376     -0.011160      0.005440
      9.94651      3.33076     11.76782        -0.064524     -0.125809     -0.113042
      8.03372      7.91409     12.07124         0.019686     -0.117450      0.016129
     10.69368      8.23748     12.46870        -0.186840     -0.095893      0.100813
      4.42641      2.21858     12.55316         0.130216      0.252658     -0.683006
      4.43362      7.23776     13.33537        -0.112270      0.126030     -0.117606
      2.03505      1.05125     13.50069        -0.006984      0.011349      0.018604
      7.89181      1.49295     13.86684         0.130688     -0.025731     -0.059873
      6.87871      6.20819     14.37367         0.084693      0.034554      0.013891
      9.97379      6.11843     14.56553         0.048218      0.125123     -0.222226
      4.43271      0.26843     14.72939        -0.230784      0.051897      0.102424
      4.46081      5.26662     15.44753         0.062291      0.225781      0.328254
      5.45352      7.84444     15.93227         0.154503      0.282127     -0.231035
     11.23023      8.02064     15.93678         0.194249     -0.040427     -0.148389
      2.13591      3.92561     16.31191        -0.321770     -0.133888      0.012605
      7.60302      4.32403     16.62257        -0.060247     -0.019919     -0.027547
      9.02762      6.73225     17.03716         0.010441      0.068327     -0.042316
      4.54445      3.22179     17.57862         0.062963     -0.032169     -0.011466
      3.22840      5.61314     18.03108         0.056364      0.349640      0.091826
      6.56661      6.30757     18.26460        -0.032284     -0.055957      0.016240
      9.85930      2.20638     18.79298         0.058136      0.088281      0.141666
      6.89894      2.19842     19.03259        -0.220061      0.082171      0.095281
      8.63092      4.70591     19.13438         0.002538      0.012720      0.053087
      4.07467      1.24690     19.59228        -0.095195     -0.224568      0.067505
      4.93867      3.68360     20.27861        -0.092537      0.086175      0.053513
      8.70965      2.83060     21.11033         0.037505     -0.029502      0.067767
      1.77807      0.34187     22.32576         0.134885      0.061397      0.078330
      4.28475      8.21733     21.03532        -0.265289     -0.068980     -0.190340
      6.06255      7.10794     10.61530        -0.042865      0.016931      0.030210
      8.82037      4.67146      8.83667         0.079530     -0.042925      0.102998
      3.41159      5.27463      9.27645        -0.068210      0.092322      0.024022
      9.61450      2.17250     10.60338         0.207250      0.023706      0.096291
      5.24918      2.93067     11.14152        -0.017125      0.018041      0.136153
      7.93337      0.27941     12.76353         0.092916     -0.176147      0.508187
      3.67279      0.71126     13.16376         0.027320      0.166003      0.045127
      5.30857      6.66921     14.79136        -0.185632     -0.535301     -0.090765
      9.70326      7.40940     15.55517         0.374622     -0.650225     -0.149377
      3.60667      4.52503     16.86653         0.180619     -0.019532     -0.272849
      7.96980      5.50311     17.74039        -0.000500     -0.032128     -0.020907
      5.05115      2.55566     19.17818         0.222149      0.086552     -0.105553
      8.52749      2.95049     19.55030         0.025514     -0.024111     -0.172209
      3.56531      2.34818      8.62273        -0.143243     -0.166080     -0.198416
      6.93607      0.25147      9.39181         0.056906      0.039732     -0.012716
     10.39352      6.70572     11.19045         0.076861      0.096009      0.122764
      6.92250      4.68978     13.06162        -0.093420      0.168259      0.006923
      9.91986      4.72625     13.17770        -0.015056     -0.322923     -0.042248
      2.06316      2.49261     14.91648         0.001780      0.096459      0.049495
      7.90361      2.91392     15.23996        -0.333786      0.200571      0.324302
      1.14537      0.98802     17.22744        -0.090499     -0.081953     -0.012081
      6.92494      0.93751     17.43432         0.014394      0.047417     -0.043363
      4.26525      7.38745     18.52186        -0.083075     -0.136560      0.117193
      7.40401      8.03427     18.99631         0.059583      0.145378      0.083278
 -----------------------------------------------------------------------------------
    total drift:                               -0.013253      0.003920      0.064679
```

For CO₂ alone:

```
  FREE ENERGIE OF THE ION-ELECTRON SYSTEM (eV)
  ---------------------------------------------------
  free  energy   TOTEN  =       -25.19075556 eV

  energy  without entropy=      -25.19075556  energy(sigma->0) =      -25.19075556
```

So E = −1015.7611 − (−990.1939) − (−25.1908) = −0.376 eV, against PET-MAD's −0.456. The largest force on the molecule's atoms is 0.33 eV/Å.

### Result

| Molecule | PET-MAD (eV) | DFT at that geometry, where checked (eV) | Closest contacts (Å) |
| --- | --- | --- | --- |
| CO | −1.82 | −2.07 | C–Au 1.87, O–Au 3.00 |
| NH₃ | −1.75 |  | H–O 2.00, N–Au 2.11 |
| H₂O | −1.08 | −1.23 | H–O 1.65, O–Au 2.10 |
| H₂O, split | −0.85 | −1.12 | H–O 0.96, O–V 1.77 |
| CO₂ | −0.46 | −0.38 | O–Au 2.65, C–O 2.93 |

DFT differs from PET-MAD by −0.25, −0.15, −0.27 and +0.08 eV. The largest in size, 0.27 eV, is taken as PET-MAD's error bar for the molecules that were checked.

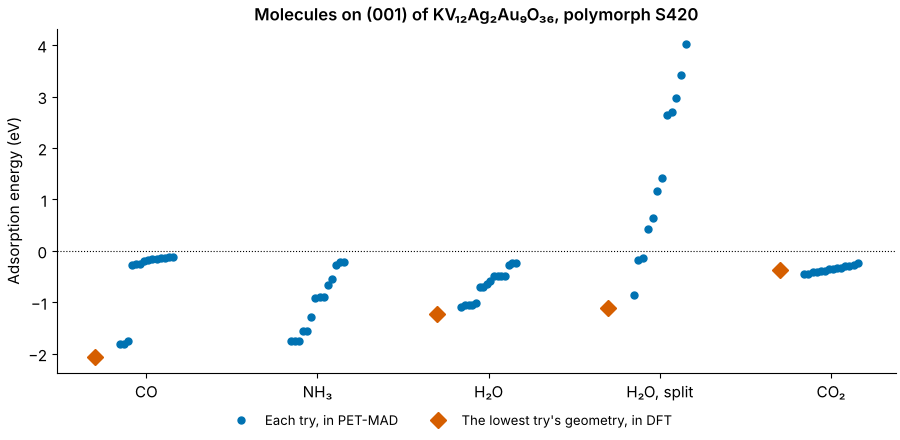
The adsorption energy at the end of each try that counts. Below zero the molecule is bound.

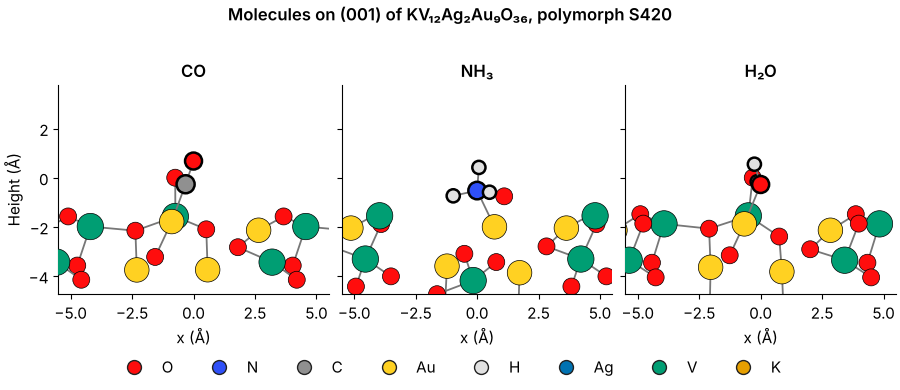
The geometries of the most strongly bound molecules in PET-MAD, seen along y, with a slice of the slab 7.2 Å deep. The molecule's atoms have heavy outlines and are drawn in front, and heights are from the face's outermost atom, which can lie outside the slice.

### Limits

These are static energies at 0 K for one molecule in each cell, with no zero-point energy or entropy. No barrier to splitting was calculated, and a search from random starts can miss the lowest site. Molecules with a spin, such as O₂, were left out, as PET-MAD has none. CO₂ was only started straight, and its lowest try stayed nearly so. Bent and bonded to the face, it might bind far more strongly. Under CO an atom of the face moves 1.1 Å. Under H₂O, split, an atom of the face moves 2.5 Å. Spin–orbit coupling is left out, though it is strong in Au.
